# Simulated properties of Li4Fe2SnBr14, polymorph F1 (part 2 of 2)

The nominal charges in Li4Fe2SnBr14 are Li +1, Fe +3, Sn +4 and Br -1. A structure search gave the polymorphs and their orderings their names. “The learned potential” is the interatomic potential of that search. PET-MAD and PET-OMat are open learned potentials, and are named wherever they're used. These logs supplement a report on the compound, whose other calculations supply the inputs that aren't derived here.

S1, one ordering of polymorph F1, as relaxed in r²SCAN+rVV10 with no U, in fractional coordinates:
P-1; a 6.525, b 7.298, c 11.808, α 91.4, β 106.0, γ 90.0
Li 2i 0.643 0.788 0.786
Li 2i 0.075 0.647 0.647
Fe 2i 0.791 0.082 0.081
Sn 1h 0.500 0.500 0.500
Br 2i 0.425 0.230 0.998
Br 2i 0.029 0.622 0.864
Br 2i 0.860 0.101 0.869
Br 2i 0.444 0.468 0.711
Br 2i 0.265 0.969 0.725
Br 2i 0.860 0.325 0.570
Br 2i 0.699 0.813 0.569
Li has 6 Br at 2.67–2.74 Å; Fe has 6 Br at 2.45–2.69 Å; Sn has 6 Br at 2.61–2.63 Å.
By those neighbours, the Li polyhedra share edges with one another and form chains; the Fe polyhedra share edges with one another and form chains; no two Sn share an anion. All the bonds between cations and anions together form sheets.

F1-1, one ordering of polymorph F1, as relaxed in r²SCAN+rVV10 with no U, in fractional coordinates:
P-1; a 6.524, b 7.293, c 11.806, α 88.6, β 74.0, γ 90.0
Li 2i 0.574 0.146 0.353
Li 2i 0.144 0.288 0.213
Fe 2i 0.291 0.583 0.919
Sn 1b 0.000 0.000 0.500
Br 2i 0.199 0.313 0.431
Br 2i 0.361 0.601 0.131
Br 2i 0.235 0.531 0.725
Br 2i 0.639 0.176 0.570
Br 2i 0.055 0.032 0.711
Br 2i 0.471 0.879 0.864
Br 2i 0.075 0.270 0.998
Li has 6 Br at 2.67–2.74 Å; Fe has 6 Br at 2.44–2.69 Å; Sn has 6 Br at 2.61–2.63 Å.
By those neighbours, the Li polyhedra share edges with one another and form chains; the Fe polyhedra share edges with one another and form chains; no two Sn share an anion. All the bonds between cations and anions together form sheets.

A calculation below may use another cell or other axes, or relax the structure again.

## Surface energies, cleavage and equilibrium shape of Li₄Fe₂SnBr₁₄, polymorph F1

### Set-up

The slabs are cut from polymorph F1, in its state F1-1, as DFT relaxed it. All the spins start parallel, as in the lowest order that fits the crystal's cell. No other order or filling of the orbitals was tried in the slabs. U is 2.2 eV on Fe, as calculated for this crystal. The crystal's cell and atoms were relaxed without U, and are kept. Miller indices refer to the conventional P-1 cell with a = 6.524, b = 7.293 and c = 11.806 Å, α = 88.6°, β = 74.0° and γ = 90.0°.

A face's energy γ is what it costs to make a unit of its area, found from a slab with two faces: γ = (E_slab − N e_crystal)/2A, where the slab has N atoms and A is the area of one side. It sets which faces a crystal shows, where it cleaves, and how much small particles or thin films pay for their surface.

The many faces and cuts are ranked first in PET-OMat, an open machine-learned potential trained on PBE and PBE+U, with the D3 dispersion correction added. D3 alone treats Fe as Cu. The faces tried are the lattice's densest planes and those whose planes of atoms lie furthest apart. Each is cut between every two planes of atoms, through a plane whose atoms can be shared between the two sides, and along the path that breaks the weakest bonds, which needn't be flat. Every slab has the crystal's own composition. The lowest cuts are relaxed with their middle held, first in their own symmetry and then after a random shake of 0.1 Å.

### The ranking in PET-OMat

| Face | Spacing of lattice planes (Å) | Widest empty space between planes of atoms (Å) | Faces of its kind, with their opposites |
| --- | --- | --- | --- |
| (001) | 11.34 | 0.90 | 2 |
| (010) | 7.29 | 0.69 | 2 |
| (100) | 6.27 | 0.44 | 2 |
| (101) | 6.27 | 0.86 | 2 |
| (011) | 6.20 | 3.15 | 2 |
| (0 1 −1) | 6.07 | 0.47 | 2 |
| (1 0 −1) | 4.94 | 0.71 | 2 |
| (102) | 4.94 | 0.35 | 2 |
| (1 −1 0) | 4.77 | 0.53 | 2 |
| (111) | 4.77 | 0.61 | 2 |
| (2 −1 0) | 2.89 | 2.19 | 2 |
| (1 2 −1) | 2.91 | 2.12 | 2 |
| (104) | 2.90 | 2.11 | 2 |
| (0 2 −5) | 1.91 | 1.63 | 2 |

For the cuts that were relaxed the program returned the following, with energies in J/m². Each relaxation has at most 90 steps, and a shake is kept only if it gains over 0.02 J/m² and 4%. A result is rejected if an atom moves over 3 Å, atoms come too close, the slab swells by 2.4 Å or its surface energy falls below −0.03 J/m², which may also drop a real reconstruction. Broken bonds are counted for one surface cell, whose area is given. A bond's cutoff is put in the widest gap among that pair's distances in the crystal, between 1.15 and 1.4 times the shortest, which gives 3.12 Å for Fe–Br, 3.40 Å for Li–Br and 3.33 Å for Sn–Br.

| Face | Atoms | Area (Å²) | Like sides | Broken bonds | Largest move (Å) | As cut | Relaxed | Shaken |
| --- | --- | --- | --- | --- | --- | --- | --- | --- |
| (011) | 63 | 87.0 | yes | none | 0.02 | 0.102 | 0.102 | 0.102 |
| (001) | 84 | 95.2 | yes | 8 Fe–Br | 2.03 | 0.423 | 0.107 | 0.107 |
| (001) | 42 | 47.6 | yes | 4 Fe–Br | 2.03 | 0.423 | 0.107 | 0.107 |
| (001) | 84 | 95.2 | yes | 2 Li–Br, 8 Fe–Br | 2.10 | 0.524 | 0.107 | 0.107 |
| (010) | 42 | 74.0 | yes | 2 Li–Br, 4 Fe–Br | 1.98 | 0.439 | 0.114 | 0.115 |
| (1 −1 0) | 63 | 113.1 | yes | 6 Li–Br, 2 Fe–Br | 0.60 | 0.301 | 0.186 | 0.186 |
| (1 −1 0) | 63 | 113.1 | yes | 8 Li–Br, 2 Fe–Br | 2.97 | 0.337 | 0.194 | 0.194 |
| (010) | 42 | 74.0 | no | 4 Li–Br | 0.46 | 0.232 | 0.199 | 0.195 |
| (101) | 63 | 86.1 | yes | 8 Li–Br, 2 Fe–Br | 2.66 | 0.383 | 0.202 | 0.202 |
| (111) | 63 | 113.2 | yes | 2 Fe–Br, 6 Li–Br | 0.71 | 0.311 | 0.204 | 0.204 |
| (100) | 63 | 86.1 | yes | 2 Fe–Br, 6 Li–Br | 0.58 | 0.350 | 0.205 | 0.205 |
| (101) | 63 | 86.1 | yes | 2 Fe–Br, 6 Li–Br | 0.62 | 0.352 | 0.208 | 0.208 |
| (102) | 63 | 109.3 | yes | 8 Li–Br, 2 Fe–Br | 0.48 | 0.295 | 0.208 | 0.208 |
| (1 0 −1) | 63 | 109.2 | yes | 8 Li–Br, 2 Fe–Br | 0.47 | 0.299 | 0.214 | 0.214 |
| (001) | 42 | 47.6 | no | 4 Li–Br | 1.07 | 0.282 | 0.221 | 0.221 |
| (1 −1 0) | 63 | 113.1 | no | 1 Sn–Br, 6 Li–Br, 2 Fe–Br | 1.98 | 0.402 | 0.221 | 0.221 |
| (1 −1 0) | 63 | 113.1 | no | 2 Fe–Br, 5 Li–Br, 1 Sn–Br | 2.50 | 0.397 | 0.233 | 0.233 |
| (2 −1 0) | 84 | 186.9 | yes | 8 Li–Br, 4 Fe–Br, 2 Sn–Br | 0.80 | 0.393 | 0.238 | 0.238 |
| (1 −1 0) | 63 | 113.1 | no | 6 Li–Br, 1 Sn–Br, 2 Fe–Br | 0.95 | 0.409 | 0.239 | 0.239 |
| (0 1 −1) | 63 | 89.0 | yes | 8 Li–Br | 0.47 | 0.292 | 0.240 | 0.231 |
| (111) | 63 | 113.2 | no | 2 Fe–Br, 8 Li–Br | 0.51 | 0.344 | 0.243 | 0.243 |
| (1 0 −1) | 63 | 109.2 | yes | 10 Li–Br, 2 Fe–Br | 0.73 | 0.422 | 0.252 (cut to 15 steps, as more were rejected) | rejected |
| (2 −1 0) | 84 | 186.9 | no | 4 Fe–Br, 9 Li–Br, 2 Sn–Br | 1.48 | 0.435 | 0.253 | 0.253 |
| (102) | 63 | 109.3 | no | 2 Fe–Br, 7 Li–Br, 1 Sn–Br | 2.32 | 0.430 | 0.255 | 0.255 |
| (2 −1 0) | 84 | 186.9 | no | 9 Li–Br, 4 Fe–Br, 2 Sn–Br | 1.34 | 0.438 | 0.258 (cut to 40 steps, as more were rejected) | 0.257 |
| (010) | 42 | 74.0 | no | 3 Fe–Br, 3 Li–Br | 2.98 | 0.507 | 0.262 | 0.262 |
| (104) | 84 | 186.0 | yes | 8 Li–Br, 4 Fe–Br, 2 Sn–Br | 0.63 | 0.413 | 0.263 | 0.263 |
| (0 2 −5) | 105 | 283.3 | no | 18 Li–Br, 8 Fe–Br, 2 Sn–Br | 1.38 | 0.407 | 0.264 (cut to 40 steps, as more were rejected) | rejected |
| (104) | 84 | 186.0 | yes | 16 Li–Br, 2 Fe–Br | 0.69 | 0.374 | 0.264 | 0.264 |
| (1 2 −1) | 84 | 185.4 | yes | 16 Li–Br, 2 Fe–Br | 0.63 | 0.373 | 0.264 | 0.264 |
| (0 1 −1) | 63 | 89.0 | no | 8 Li–Br, 1 Fe–Br | 0.79 | 0.402 | 0.265 | 0.266 |
| (1 2 −1) | 84 | 185.4 | yes | 8 Li–Br, 4 Fe–Br, 2 Sn–Br | 0.58 | 0.416 | 0.266 | 0.266 |
| (102) | 63 | 109.3 | no | 8 Li–Br, 1 Sn–Br, 2 Fe–Br | 0.67 | 0.412 | 0.267 | 0.267 |
| (100) | 63 | 86.1 | no | 6 Li–Br, 3 Fe–Br | 1.17 | 0.535 | 0.268 | 0.268 |
| (100) | 63 | 86.1 | no | 5 Li–Br, 1 Sn–Br, 2 Fe–Br | 2.34 | 0.481 | 0.268 | 0.268 |
| (101) | 63 | 86.1 | no | 2 Fe–Br, 5 Li–Br, 1 Sn–Br | 2.31 | 0.477 | 0.273 | 0.273 |
| (1 2 −1) | 84 | 185.4 | yes | 2 Fe–Br, 12 Li–Br, 2 Sn–Br | 0.59 | 0.405 | 0.278 | 0.278 |
| (100) | 63 | 86.1 | no | 8 Li–Br, 2 Fe–Br | 0.84 | 0.414 | 0.280 | 0.280 |
| (1 0 −1) | 63 | 109.2 | no | 9 Li–Br, 2 Fe–Br, 1 Sn–Br | 2.85 | 0.525 | 0.285 (cut to 40 steps, as more were rejected) | rejected |
| (104) | 84 | 186.0 | yes | 2 Fe–Br, 12 Li–Br, 2 Sn–Br | 0.59 | 0.422 | 0.289 | 0.289 |
| (101) | 63 | 86.1 | no | 3 Fe–Br, 6 Li–Br | 1.37 | 0.545 | 0.293 | 0.293 |
| (102) | 63 | 109.3 | no | 8 Li–Br, 1 Sn–Br, 2 Fe–Br | 1.74 | 0.457 | 0.299 | 0.299 |
| (0 2 −5) | 105 | 283.3 | no | 28 Li–Br | 0.45 | 0.323 | 0.300 | 0.300 |
| (001) | 84 | 95.2 | no | 1 Fe–Br, 8 Li–Br | 1.96 | 0.441 | 0.305 | 0.305 |
| (111) | 63 | 113.2 | yes | 8 Li–Br, 4 Fe–Br | 2.17 | 0.583 | 0.315 | 0.315 |
| (0 1 −1) | 63 | 89.0 | no | 8 Li–Br, 1 Fe–Br | 1.19 | 0.463 | 0.323 | 0.323 |
| (1 −1 0) | 63 | 113.1 | yes | 6 Li–Br, 2 Sn–Br, 2 Fe–Br | 0.79 | 0.525 | 0.333 | 0.333 |
| (2 −1 0) | 84 | 186.9 | no | 12 Li–Br, 2 Sn–Br, 4 Fe–Br | 2.09 | 0.570 | 0.333 | 0.333 |
| (1 0 −1) | 63 | 109.2 | no | 2 Fe–Br, 7 Li–Br, 2 Sn–Br | 2.19 | 0.554 | 0.337 | 0.337 |
| (101) | 63 | 86.1 | no | 5 Li–Br, 2 Sn–Br, 2 Fe–Br | 2.03 | 0.626 | 0.344 | 0.344 |
| (0 1 −1) | 63 | 89.0 | no | 6 Li–Br, 2 Fe–Br, 1 Sn–Br | 0.79 | 0.580 | 0.350 | 0.340 |
| (0 2 −5) | 105 | 283.3 | yes | 8 Fe–Br, 16 Li–Br, 4 Sn–Br | 1.34 | 0.543 | 0.354 (cut to 40 steps, as more were rejected) | rejected |
| (111) | 63 | 113.2 | no | 2 Sn–Br, 8 Li–Br, 3 Fe–Br | 2.34 | 0.631 | 0.354 (cut to 40 steps, as more were rejected) | rejected |
| (010) | 42 | 74.0 | no | 4 Li–Br, 2 Sn–Br | 1.68 | 0.514 | 0.369 | 0.369 |
| (101) | 63 | 86.1 | yes | 6 Li–Br, 4 Fe–Br | 0.98 | 0.726 | 0.372 | 0.372 |
| (104) | 84 | 186.0 | no | 13 Li–Br, 3 Fe–Br, 3 Sn–Br | 2.20 | 0.652 | 0.390 | 0.388 |
| (1 2 −1) | 84 | 185.4 | no | 4 Fe–Br, 13 Li–Br, 3 Sn–Br | 2.58 | 0.761 | 0.393 | 0.392 |
| (0 1 −1) | 63 | 89.0 | yes | 2 Fe–Br, 8 Li–Br | 0.71 | 0.599 | 0.419 | 0.418 |
| (010) | 84 | 148.1 | yes | 6 Sn–Br, 12 Li–Br | 2.70 | 0.671 | 0.464 | rejected |

A face's best cut is its lowest, though a tie within 5% goes to one with like sides, and then to the one with fewest atoms. The whole ranking took 9 minutes on a machine with 16 CPU cores.

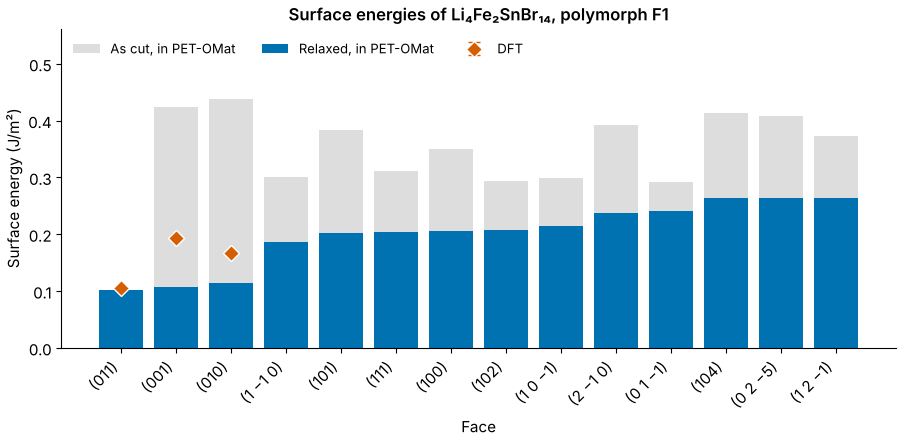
The energy of each face's best cut, before and after relaxing in PET-OMat, and in DFT for the faces that were run there, with their numerical errors where those are larger than the markers.

### The equilibrium shape

By Wulff's construction, the shape of least surface energy for its volume has each face at a distance from the centre in proportion to its γ. A face whose plane lies outside the others' doesn't appear. Where a slab's sides differ, both get their mean energy.

| Face | γ (J/m²) | Share of the area |
| --- | --- | --- |
| (011) | 0.102 | 21% |
| (001) | 0.107 | 32% |
| (010) | 0.114 | 22% |
| (1 −1 0) | 0.186 | 5% |
| (101) | 0.202 | 10% |
| (111) | 0.204 | 2% |
| (100) | 0.205 | 8% |
| (102) | 0.208 | none |
| (1 0 −1) | 0.214 | none |
| (2 −1 0) | 0.238 | none |
| (0 1 −1) | 0.240 | none |
| (104) | 0.263 | none |
| (0 2 −5) | 0.264 | none |
| (1 2 −1) | 0.264 | none |

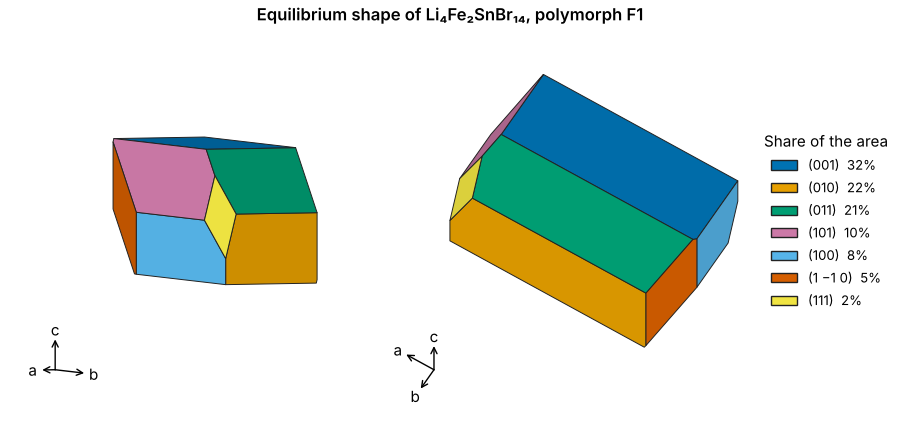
The equilibrium shape by Wulff's construction from PET-OMat's surface energies, seen from two directions. Faces that symmetry makes equal share a colour with their opposites, and the arrows are the cell's edges.

The mean over the area is Σ share × γ = 0.131 J/m², and the faces' spread about it is 31% of that. With the distances in units of γ, the shape has an area of 0.378 and a volume of 0.01653, so its shape factor A/V^(2/3) is 5.83, against (36π)^(1/3) = 4.84 for a sphere. The crystal has 25.70 Å³ an atom, so a particle whose volume is that of a cube of side L has a surface energy per atom of 8.19 meV/Å² × 5.83 × 25.70 Å³/L, which is 25 meV for 5 nm, 6 meV for 20 nm and 1 meV for 100 nm.

### Slabs in DFT

The faces (011), (010) and (001) are calculated in r²SCAN+rVV10+U, in VASP with a 600 eV cutoff. Each run starts from PET-OMat's slab. After each DFT point, the next geometry is the least of PET-OMat's energy with its slope corrected to DFT's forces, within 0.2 Å.

#### The (011) face

The slab has 63 atoms in 3 repeats of the crystal, and as cut is 15.5 Å thick between its outermost atoms, with 14.3 Å of vacuum. Its surface cell is 6.524 by 13.727 Å at 76.3°, with an area of 87.00 Å², and its k-mesh is 4×2×1. The cut breaks no bond of the crystal's first shells. For speed the projectors are applied in real space, here and in the crystal's run. A symmetry turns one side into the other, so the slab has no dipole. The 21 atoms nearest the middle are held.

The crystal itself is calculated first, in a cell with the same surface vectors and a 4×2×4 mesh, so that errors of the mesh cancel. VASP printed:

```
  FREE ENERGIE OF THE ION-ELECTRON SYSTEM (eV)
  ---------------------------------------------------
  free  energy   TOTEN  =      -275.38855148 eV

  energy  without entropy=     -275.38855148  energy(sigma->0) =     -275.38855148

 POSITION                                       TOTAL-FORCE (eV/Angst)
 -----------------------------------------------------------------------------------
      4.89548     10.45846      3.10647        -0.004841     -0.007862     -0.006864
      4.88247     14.37764      3.09791         0.004841      0.007862      0.006864
      1.63327      8.58910      3.09133         0.006016      0.036058     -0.000999
      4.88932      2.91191      3.11305        -0.006016     -0.036058      0.000999
      1.63145      4.66094      3.09448         0.006591      0.168795      0.022002
      4.89114      6.84008      3.10990        -0.006591     -0.168795     -0.022002
      2.70099     10.55786      1.58827         0.005177      0.006932     -0.011114
      7.07696     14.27823      4.61611        -0.005177     -0.006932      0.011114
      2.77744      6.60448      1.66480        -0.024754     -0.006150     -0.031708
      3.74515      4.89653      4.53958         0.024754      0.006150      0.031708
      0.63681      3.02123      4.61250        -0.035199     -0.067136      0.043831
      5.88579      8.47979      1.59188         0.035199      0.067136     -0.043831
      6.02765     12.41169      1.57710         0.005535     -0.004710     -0.000978
      9.20012     14.30045      1.59358        -0.000365     -0.012993     -0.007299
      7.10175     10.53564      4.61080         0.000365      0.012993      0.007299
      2.62936      3.01106      1.59347         0.044561     -0.070716     -0.048501
      3.89323      8.48995      4.61091        -0.044561      0.070716      0.048501
      7.00388      6.61283      4.54274         0.036530     -0.005089      0.034281
      6.04263      4.88819      1.66164        -0.036530      0.005089     -0.034281
      3.75030     12.42441      4.62728        -0.005535      0.004710      0.000978
      8.15094     12.41805      3.10219        -0.000000     -0.000000      0.000000
 -----------------------------------------------------------------------------------
    total drift:                               -0.000128     -0.000477      0.000883
```

Its 21 atoms have −275.3886 eV, or −13.11374 eV each, and its largest force is 0.170 eV/Å. Those leftover forces are taken off the slab's, and the work that they do is added back to its energy, so that only the face moves the atoms.

The slab's point 1:

```
       N       E                     dE             d eps       ncg     rms          rms(c)
DAV:   1    -0.825348863672E+03   -0.82535E+03   -0.10520E+01 11680   0.220E+01    0.805E+00
DAV:   2    -0.824994408573E+03    0.35446E+00   -0.22784E+00 14352   0.213E+01    0.411E+00
DAV:   3    -0.825012537218E+03   -0.18129E-01   -0.50031E-01 14576   0.526E+00    0.371E+00
DAV:   4    -0.825018342455E+03   -0.58052E-02   -0.62426E-02 14192   0.255E+00    0.327E+00
DAV:   5    -0.825019739948E+03   -0.13975E-02   -0.87408E-02 12400   0.183E+00    0.123E+00
DAV:   6    -0.825024054763E+03   -0.43148E-02   -0.33366E-02 13920   0.214E+00    0.425E-01
DAV:   7    -0.825024215785E+03   -0.16102E-03   -0.50084E-03 14408   0.495E-01    0.175E-01
DAV:   8    -0.825024400704E+03   -0.18492E-03   -0.20117E-03 13424   0.286E-01    0.794E-02
DAV:   9    -0.825024523193E+03   -0.12249E-03   -0.66291E-04 12752   0.151E-01    0.551E-02
DAV:  10    -0.825024805605E+03   -0.28241E-03   -0.10611E-04  7768   0.115E-01    0.280E-02
DAV:  11    -0.825025145413E+03   -0.33981E-03   -0.14043E-04  8152   0.734E-02    0.183E-02
DAV:  12    -0.825025616547E+03   -0.47113E-03   -0.25715E-04  9616   0.672E-02    0.165E-02
DAV:  13    -0.825025880428E+03   -0.26388E-03   -0.77369E-05  7584   0.583E-02    0.923E-03
DAV:  14    -0.825026257732E+03   -0.37730E-03   -0.31641E-04  9952   0.625E-02    0.113E-02
DAV:  15    -0.825026358331E+03   -0.10060E-03   -0.30774E-05  6376   0.480E-02    0.121E-02
DAV:  16    -0.825026408936E+03   -0.50605E-04   -0.44768E-05  6328   0.509E-02    0.658E-03
DAV:  17    -0.825026426284E+03   -0.17348E-04   -0.30492E-05  5912   0.530E-02
   1 F= -.82502643E+03 E0= -.82502643E+03  d E =-.652508E-12  mag=    30.0000

  FREE ENERGIE OF THE ION-ELECTRON SYSTEM (eV)
  ---------------------------------------------------
  free  energy   TOTEN  =      -825.02642628 eV

  energy  without entropy=     -825.02642628  energy(sigma->0) =     -825.02642628

 POSITION                                       TOTAL-FORCE (eV/Angst)
 -----------------------------------------------------------------------------------
      8.15594      8.58737      8.65961         0.005846      0.037955     -0.028461
      1.62983      1.04532      8.66586         0.005594     -0.014224     -0.038784
      4.89592     10.45584      8.67299        -0.003319     -0.007566     -0.032662
      4.88844      2.91428      8.68138         0.017346     -0.036698      0.002424
      8.15675     12.42277     14.85860        -0.005277      0.042602      0.006026
      1.62667      4.87622     14.86519         0.007564     -0.014538     -0.003210
      1.63968      0.95705     14.87375        -0.007564      0.014538      0.003210
      4.88888      6.74558     14.88033         0.005277     -0.042602     -0.006026
      4.90182      2.91899     21.05756        -0.017346      0.036698     -0.002424
      8.14971      8.71251     21.06595         0.003319      0.007566      0.032662
      1.63652      4.78795     21.07307        -0.005594      0.014224      0.038784
      4.88968     10.58099     21.07932        -0.005846     -0.037955      0.028461
      1.62892      4.66472      8.66614         0.025391      0.144835     -0.038298
      4.89255      6.83910      8.67794         0.001387     -0.163745     -0.062676
      8.15493      8.49461     14.86176         0.002111      0.172832      0.020821
      4.89069     10.67375     14.87717        -0.002111     -0.172832     -0.020821
      8.15307     12.32925     21.06099        -0.001387      0.163745      0.062676
      1.63743      1.16854     21.07279        -0.025391     -0.144835      0.038298
      6.02114     12.41380      7.14732         0.019071     -0.001459      0.019927
      2.69146     10.56166      7.13593        -0.007126     -0.024444      0.028594
      5.88096      8.46588      7.14033         0.042516      0.075063     -0.008729
      2.62743      3.02638      7.14452         0.033528     -0.048318     -0.006558
      5.95112      0.95547      7.14620        -0.014305     -0.005873      0.020490
      6.04098      4.88868      7.23070        -0.038574      0.008216      0.010067
      2.77640      6.61038      7.22437        -0.019308     -0.010461      0.023758
      3.74516      4.89787     10.10793         0.018389      0.010852      0.018165
      7.00754      6.61428     10.11527         0.016037     -0.005133      0.011852
      7.10426     10.53706     10.17732        -0.007697     -0.010828     -0.005861
      3.89677      8.48918     10.18008        -0.030293      0.067940      0.028639
      7.16339      3.02036     10.18275        -0.035588     -0.061523      0.025505
      3.82624      0.94220     10.18212        -0.007263      0.007565      0.007268
      3.74770     12.42209     10.18906        -0.002296     -0.006504      0.007857
      2.77185      2.91028     13.34438         0.005326     -0.003603      0.004288
      5.96911      1.05645     13.35554         0.005205      0.000761     -0.004174
      5.88534     12.31346     13.35916         0.032043      0.056539     -0.024249
      2.62892      6.84473     13.36075         0.032380     -0.051275     -0.033920
      5.94432      4.79904     13.36086        -0.004669     -0.006026     -0.004094
      6.04219      8.72186     13.42892        -0.033913      0.007232     -0.032864
      2.77700     10.43815     13.43208        -0.016727     -0.008473     -0.032946
      3.74471      8.73020     16.30685         0.016727      0.008473      0.032946
      7.00344     10.44650     16.31001         0.033913     -0.007232      0.032864
      3.84595      1.03423     16.37807         0.004669      0.006026      0.004094
      3.89278     12.32362     16.37819        -0.032380      0.051275      0.033920
      7.16028      6.85490     16.37977        -0.032043     -0.056539      0.024249
      3.82116      4.77682     16.38339        -0.005205     -0.000761      0.004174
      7.01842      2.92299     16.39455        -0.005326      0.003603     -0.004288
      2.77400      6.74626     19.54987         0.002296      0.006504     -0.007857
      5.96403      4.89106     19.55681         0.007263     -0.007565     -0.007268
      2.62688      2.81290     19.55618         0.035588      0.061523     -0.025505
      2.62493     10.67917     19.55886         0.030293     -0.067940     -0.028639
      5.94136      8.63129     19.56161         0.007697      0.010828      0.005861
      6.03809     12.55407     19.62366        -0.016037      0.005133     -0.011852
      6.04511      0.93540     19.63100        -0.018389     -0.010852     -0.018165
      3.74531     12.55798     22.51456         0.019308      0.010461     -0.023758
      3.74929      0.94459     22.50823         0.038574     -0.008216     -0.010067
      3.83914      4.87780     22.59274         0.014305      0.005873     -0.020490
      7.16284      2.80689     22.59441        -0.033528      0.048318      0.006558
      7.16467     10.70248     22.59860        -0.042516     -0.075063      0.008729
      3.83024      8.60669     22.60301         0.007126      0.024444     -0.028594
      7.02449      6.75455     22.59161        -0.019071      0.001459     -0.019927
      8.14940     12.41711      8.66559        -0.002656      0.013420     -0.099008
      4.89513      2.91663     14.86947         0.000000      0.000000      0.000000
      4.89623      6.75125     21.07334         0.002656     -0.013420      0.099008
 -----------------------------------------------------------------------------------
    total drift:                               -0.000071      0.000021      0.000298
```

The slab's point 2, which is its lowest:

```
       N       E                     dE             d eps       ncg     rms          rms(c)
DAV:   1    -0.819600255736E+03   -0.81960E+03   -0.20320E+02 12272   0.211E+02    0.640E+00
DAV:   2    -0.824467117803E+03   -0.48669E+01   -0.48688E+01 13840   0.276E+01    0.288E+00
DAV:   3    -0.824957057418E+03   -0.48994E+00   -0.41256E+00 14480   0.963E+00    0.167E+00
DAV:   4    -0.825011611316E+03   -0.54554E-01   -0.43673E-01 14528   0.296E+00    0.965E-01
DAV:   5    -0.825018971602E+03   -0.73603E-02   -0.71404E-02 14552   0.161E+00    0.548E-01
DAV:   6    -0.825020372178E+03   -0.14006E-02   -0.20736E-02 14384   0.814E-01    0.253E-01
DAV:   7    -0.825021922639E+03   -0.15505E-02   -0.65957E-03 14528   0.549E-01    0.110E-01
DAV:   8    -0.825021991434E+03   -0.68795E-04   -0.15909E-03 13872   0.258E-01    0.833E-02
DAV:   9    -0.825021958988E+03    0.32446E-04   -0.44855E-04 12608   0.137E-01    0.448E-02
DAV:  10    -0.825022064751E+03   -0.10576E-03   -0.20448E-04 11616   0.736E-02    0.239E-02
DAV:  11    -0.825022086085E+03   -0.21334E-04   -0.25004E-05  6568   0.799E-02    0.135E-02
DAV:  12    -0.825022099157E+03   -0.13072E-04   -0.15317E-05  5800   0.425E-02
   1 F= -.82502210E+03 E0= -.82502210E+03  d E =-.112971E-69  mag=    30.0000

  FREE ENERGIE OF THE ION-ELECTRON SYSTEM (eV)
  ---------------------------------------------------
  free  energy   TOTEN  =      -825.02209916 eV

  energy  without entropy=     -825.02209916  energy(sigma->0) =     -825.02209916

 POSITION                                       TOTAL-FORCE (eV/Angst)
 -----------------------------------------------------------------------------------
      8.15378      8.57871      8.63201         0.006473      0.027366      0.007018
      1.63654      1.01986      8.61001         0.004021      0.016959      0.026916
      4.89900     10.44739      8.63091        -0.025176      0.004835      0.006992
      4.92171      2.91000      8.68996        -0.022023     -0.029845     -0.012154
      8.15675     12.42277     14.85860        -0.005064      0.039440      0.006397
      1.62667      4.87622     14.86519         0.007217     -0.012422     -0.003368
      1.63968      0.95705     14.87375        -0.007217      0.012422      0.003368
      4.88888      6.74558     14.88033         0.005064     -0.039440     -0.006397
      4.86856      2.92326     21.04897         0.022023      0.029845      0.012154
      8.14662      8.72096     21.10802         0.025176     -0.004835     -0.006992
      1.62981      4.81341     21.12892        -0.004021     -0.016959     -0.026916
      4.89184     10.58964     21.10693        -0.006473     -0.027366     -0.007018
      1.64771      4.64860      8.62998        -0.014101      0.192287      0.070978
      4.90890      6.83785      8.66869        -0.039583     -0.173966     -0.027466
      8.15493      8.49461     14.86176        -0.000080      0.172027      0.019714
      4.89069     10.67375     14.87717         0.000080     -0.172027     -0.019714
      8.13673     12.33050     21.07024         0.039583      0.173966      0.027466
      1.61864      1.18467     21.10895         0.014101     -0.192287     -0.070978
      6.02476     12.40721      7.10731         0.011538     -0.015552     -0.007896
      2.68790     10.53792      7.11368         0.009678      0.015366     -0.014620
      5.88850      8.46133      7.12303         0.049665      0.065153     -0.045654
      2.64236      3.01685      7.12227         0.057022     -0.073259     -0.049404
      5.95044      0.95330      7.11800        -0.001180     -0.013536      0.000834
      6.04418      4.88112      7.22628        -0.039552      0.004750     -0.040931
      2.78230      6.60274      7.22430        -0.022230     -0.002167     -0.045933
      3.74455      4.89372     10.09409         0.036882      0.002849      0.029063
      7.00594      6.60774     10.09964         0.052715     -0.009845      0.034290
      7.09970     10.53128     10.14166         0.004198      0.014864      0.006905
      3.90351      8.48860     10.15852        -0.041661      0.079599      0.045892
      7.17800      3.01114     10.15627        -0.026655     -0.069395      0.035803
      3.82777      0.93205     10.14878        -0.008724     -0.017285     -0.007580
      3.74775     12.40968     10.15362        -0.002849      0.008875     -0.005254
      2.77185      2.91028     13.34438         0.006477     -0.005065     -0.000847
      5.96911      1.05645     13.35554         0.003878     -0.001595     -0.016220
      5.88534     12.31346     13.35916         0.033047      0.056423     -0.037658
      2.62892      6.84473     13.36075         0.033777     -0.051130     -0.043481
      5.94432      4.79904     13.36086        -0.003181     -0.009178     -0.013076
      6.04219      8.72186     13.42892        -0.033979      0.007947     -0.039174
      2.77700     10.43815     13.43208        -0.018296     -0.007500     -0.042111
      3.74471      8.73020     16.30685         0.018296      0.007500      0.042111
      7.00344     10.44650     16.31001         0.033979     -0.007947      0.039174
      3.84595      1.03423     16.37807         0.003181      0.009178      0.013076
      3.89278     12.32362     16.37819        -0.033777      0.051130      0.043481
      7.16028      6.85490     16.37977        -0.033047     -0.056423      0.037658
      3.82116      4.77682     16.38339        -0.003878      0.001595      0.016220
      7.01842      2.92299     16.39455        -0.006477      0.005065      0.000847
      2.77395      6.75867     19.58532         0.002849     -0.008875      0.005254
      5.96250      4.90122     19.59015         0.008724      0.017285      0.007580
      2.61227      2.82212     19.58266         0.026655      0.069395     -0.035803
      2.61820     10.67975     19.58041         0.041661     -0.079599     -0.045892
      5.94593      8.63708     19.59727        -0.004198     -0.014864     -0.006905
      6.03969     12.56061     19.63929        -0.052715      0.009845     -0.034290
      6.04571      0.93955     19.64484        -0.036882     -0.002849     -0.029063
      3.73940     12.56561     22.51464         0.022230      0.002167      0.045933
      3.74609      0.95215     22.51265         0.039552     -0.004750      0.040931
      3.83983      4.87997     22.62093         0.001180      0.013536     -0.000834
      7.14791      2.81642     22.61667        -0.057022      0.073259      0.049404
      7.15712     10.70703     22.61590        -0.049665     -0.065153      0.045654
      3.83380      8.63044     22.62525        -0.009678     -0.015366      0.014620
      7.02087      6.76114     22.63163        -0.011538      0.015552      0.007896
      8.15082     12.40913      8.62560         0.001252     -0.000913      0.021629
      4.89513      2.91663     14.86947         0.000000      0.000000     -0.000000
      4.89481      6.75922     21.11333        -0.001252      0.000913     -0.021629
 -----------------------------------------------------------------------------------
    total drift:                               -0.000095      0.000650      0.000113

 magnetization (x)

# of ion       s       p       d       f       tot
--------------------------------------------------
    1        0.000   0.000   0.000   0.000   0.001
    2        0.000   0.000   0.000   0.000   0.000
    3        0.000   0.000   0.000   0.000   0.000
    4        0.000   0.000   0.000   0.000   0.001
    5        0.000   0.000   0.000   0.000   0.001
    6        0.000   0.000   0.000   0.000   0.000
    7        0.000   0.000   0.000   0.000   0.000
    8        0.000   0.000   0.000   0.000   0.001
    9        0.000   0.000   0.000   0.000   0.001
   10        0.000   0.000   0.000   0.000   0.000
   11        0.000   0.000   0.000   0.000   0.000
   12        0.000   0.000   0.000   0.000   0.001
   13        0.018   0.015   3.983  -0.000   4.015
   14        0.018   0.015   3.983  -0.000   4.015
   15        0.018   0.015   3.982  -0.000   4.014
   16        0.018   0.015   3.982  -0.000   4.014
   17        0.018   0.015   3.983  -0.000   4.015
   18        0.018   0.015   3.983  -0.000   4.015
   19        0.000   0.003   0.000   0.000   0.003
   20        0.000   0.004   0.000   0.000   0.005
   21        0.004   0.140  -0.000   0.000   0.144
   22        0.004   0.145  -0.000   0.000   0.149
   23        0.000   0.004   0.000   0.000   0.005
   24        0.007   0.168  -0.000   0.000   0.175
   25        0.007   0.167  -0.000   0.000   0.174
   26        0.007   0.171  -0.000   0.000   0.178
   27        0.007   0.170  -0.000   0.000   0.177
   28        0.000   0.006   0.000   0.000   0.007
   29        0.005   0.145  -0.000   0.000   0.149
   30        0.004   0.140  -0.000   0.000   0.144
   31        0.000   0.005   0.000   0.000   0.006
   32        0.000   0.004   0.000   0.000   0.005
   33        0.000   0.004   0.000   0.000   0.005
   34        0.000   0.006   0.000   0.000   0.006
   35        0.004   0.141  -0.000   0.000   0.145
   36        0.005   0.145  -0.000   0.000   0.149
   37        0.000   0.007   0.000   0.000   0.007
   38        0.007   0.168  -0.000   0.000   0.175
   39        0.007   0.170  -0.000   0.000   0.177
   40        0.007   0.170  -0.000   0.000   0.177
   41        0.007   0.168  -0.000   0.000   0.175
   42        0.000   0.007   0.000   0.000   0.007
   43        0.005   0.145  -0.000   0.000   0.149
   44        0.004   0.141  -0.000   0.000   0.145
   45        0.000   0.006   0.000   0.000   0.006
   46        0.000   0.004   0.000   0.000   0.005
   47        0.000   0.004   0.000   0.000   0.005
   48        0.000   0.005   0.000   0.000   0.006
   49        0.004   0.140  -0.000   0.000   0.144
   50        0.005   0.145  -0.000   0.000   0.149
   51        0.000   0.006   0.000   0.000   0.007
   52        0.007   0.170  -0.000   0.000   0.177
   53        0.007   0.171  -0.000   0.000   0.178
   54        0.007   0.167  -0.000   0.000   0.174
   55        0.007   0.168  -0.000   0.000   0.175
   56        0.000   0.004   0.000   0.000   0.005
   57        0.004   0.145  -0.000   0.000   0.149
   58        0.004   0.140  -0.000   0.000   0.144
   59        0.000   0.004   0.000   0.000   0.005
   60        0.000   0.003   0.000   0.000   0.003
   61       -0.000   0.000   0.000   0.000   0.000
   62       -0.000   0.000   0.000   0.000   0.001
   63       -0.000   0.000   0.000   0.000   0.000
--------------------------------------------------
tot          0.255   3.917  23.892  -0.001  28.064
```

The whole job in r²SCAN+rVV10+U, with the crystal's run, took 152 minutes on a machine with 16 CPU cores. For each point the relaxation's driver returned the following. Its force is the largest on a free atom, after the crystal's are taken off.

| Point | Energy (eV) | Work added back (eV) | Largest force (eV/Å) | Surface energy (J/m²) | Expected further fall (J/m²) | Electronic cycles |
| --- | --- | --- | --- | --- | --- | --- |
| 1 | −825.0264 | 0.0021 | 0.100 | 0.1051 | 0.0010 | 17 |
| 2 | −825.0221 | −0.0068 | 0.059 | 0.1047 | 0.0008 | 12 |

At the lowest point, γ = (E_slab + W − N e_crystal)/2A = (−825.0221 + (−0.0068) − 63 × (−13.11374))/(2 × 87.00) = 0.00653 eV/Å², or 0.105 J/m². PET-OMat gave 0.102. The largest force on a held atom is 0.17 eV/Å. The relaxation ends here, since a further step is expected to gain under 0.004 J/m².

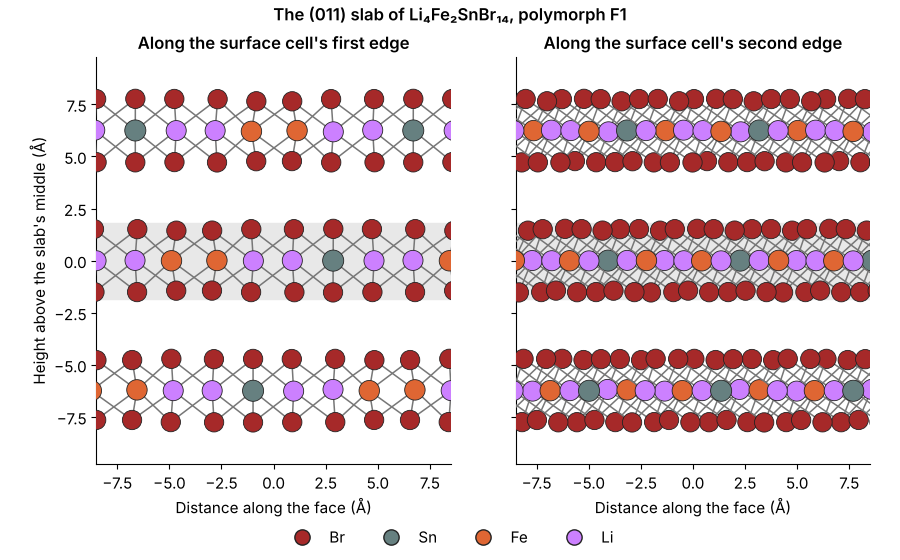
The (011) slab at its lowest point in DFT, seen edge on from two directions, with vacuum above and below. The grey band spans the atoms that were held where the crystal has them.

To test the thickness, the same cut is relaxed in PET-OMat with more repeats and a deeper skin of free atoms, in the cut's own symmetry. It returned:

| Atoms | Thickness (Å) | Energy (eV) | Crystal's energy per atom (eV) | γ (J/m²) |
| --- | --- | --- | --- | --- |
| 63 | 15.46 | −224.3135 | −3.578084 | 0.1018 |
| 84 | 21.66 | −299.4532 | −3.578084 | 0.1018 |
| 105 | 27.87 | −374.5929 | −3.578084 | 0.1018 |

Once relaxed it has Br outermost. The atom that moved most is Li 2, by 0.06 Å. The atoms are numbered in the order of VASP's output. In the table x and y lie in the face and z is the height above the slab's middle, all in Å. The move is from the atom's place in the crystal, and a positive outward move is away from the middle. Neighbours are counted out to the bonds' cutoffs.

| Atom | x | y | z | Move | Outward | Neighbours in the crystal, as cut and relaxed |
| --- | --- | --- | --- | --- | --- | --- |
| Li 1 | 8.154 | 8.579 | −6.237 | 0.025 | +0.022 | 6, 6, 6 |
| Li 2 | 1.637 | 1.020 | −6.259 | 0.056 | +0.051 | 6, 6, 6 |
| Li 3 | 4.899 | 10.447 | −6.239 | 0.040 | +0.038 | 6, 6, 6 |
| Li 4 | 4.922 | 2.910 | −6.180 | 0.035 | −0.014 | 6, 6, 6 |
| Li 5 | 8.157 | 12.423 | −0.011 | held |  | 6, 6, 6 |
| Li 6 | 1.627 | 4.876 | −0.004 | held |  | 6, 6, 6 |
| Li 7 | 1.640 | 0.957 | 0.004 | held |  | 6, 6, 6 |
| Li 8 | 4.889 | 6.746 | 0.011 | held |  | 6, 6, 6 |
| Li 9 | 4.869 | 2.923 | 6.180 | 0.035 | −0.014 | 6, 6, 6 |
| Li 10 | 8.147 | 8.721 | 6.239 | 0.040 | +0.038 | 6, 6, 6 |
| Li 11 | 1.630 | 4.813 | 6.259 | 0.056 | +0.051 | 6, 6, 6 |
| Li 12 | 4.892 | 10.590 | 6.237 | 0.025 | +0.022 | 6, 6, 6 |
| Fe 13 | 1.648 | 4.649 | −6.239 | 0.034 | +0.027 | 6, 6, 6 |
| Fe 14 | 4.909 | 6.838 | −6.201 | 0.018 | +0.004 | 6, 6, 6 |
| Fe 15 | 8.155 | 8.495 | −0.008 | held |  | 6, 6, 6 |
| Fe 16 | 4.891 | 10.674 | 0.008 | held |  | 6, 6, 6 |
| Fe 17 | 8.137 | 12.331 | 6.201 | 0.018 | +0.004 | 6, 6, 6 |
| Fe 18 | 1.619 | 1.185 | 6.239 | 0.034 | +0.027 | 6, 6, 6 |
| Br 19 | 6.025 | 12.407 | −7.762 | 0.033 | +0.033 | 3, 3, 3 |
| Br 20 | 2.688 | 10.538 | −7.756 | 0.044 | +0.037 | 3, 3, 3 |
| Br 21 | 5.888 | 8.461 | −7.746 | 0.037 | +0.032 | 3, 3, 3 |
| Br 22 | 2.642 | 3.017 | −7.747 | 0.037 | +0.034 | 3, 3, 3 |
| Br 23 | 5.950 | 0.953 | −7.751 | 0.041 | +0.038 | 3, 3, 3 |
| Br 24 | 6.044 | 4.881 | −7.643 | 0.007 | −0.002 | 3, 3, 3 |
| Br 25 | 2.782 | 6.603 | −7.645 | 0.006 | +0.003 | 3, 3, 3 |
| Br 26 | 3.745 | 4.894 | −4.775 | 0.009 | +0.008 | 3, 3, 3 |
| Br 27 | 7.006 | 6.608 | −4.770 | 0.008 | +0.006 | 3, 3, 3 |
| Br 28 | 7.100 | 10.531 | −4.728 | 0.032 | +0.032 | 3, 3, 3 |
| Br 29 | 3.904 | 8.489 | −4.711 | 0.018 | +0.015 | 3, 3, 3 |
| Br 30 | 7.178 | 3.011 | −4.713 | 0.028 | +0.019 | 3, 3, 3 |
| Br 31 | 3.828 | 0.932 | −4.721 | 0.033 | +0.030 | 3, 3, 3 |
| Br 32 | 3.748 | 12.410 | −4.716 | 0.039 | +0.037 | 3, 3, 3 |
| Br 33 | 2.772 | 2.910 | −1.525 | held |  | 3, 3, 3 |
| Br 34 | 5.969 | 1.056 | −1.514 | held |  | 3, 3, 3 |
| Br 35 | 5.885 | 12.313 | −1.510 | held |  | 3, 3, 3 |
| Br 36 | 2.629 | 6.845 | −1.509 | held |  | 3, 3, 3 |
| Br 37 | 5.944 | 4.799 | −1.509 | held |  | 3, 3, 3 |
| Br 38 | 6.042 | 8.722 | −1.441 | held |  | 3, 3, 3 |
| Br 39 | 2.777 | 10.438 | −1.437 | held |  | 3, 3, 3 |
| Br 40 | 3.745 | 8.730 | 1.437 | held |  | 3, 3, 3 |
| Br 41 | 7.003 | 10.447 | 1.441 | held |  | 3, 3, 3 |
| Br 42 | 3.846 | 1.034 | 1.509 | held |  | 3, 3, 3 |
| Br 43 | 3.893 | 12.324 | 1.509 | held |  | 3, 3, 3 |
| Br 44 | 7.160 | 6.855 | 1.510 | held |  | 3, 3, 3 |
| Br 45 | 3.821 | 4.777 | 1.514 | held |  | 3, 3, 3 |
| Br 46 | 7.018 | 2.923 | 1.525 | held |  | 3, 3, 3 |
| Br 47 | 2.774 | 6.759 | 4.716 | 0.039 | +0.037 | 3, 3, 3 |
| Br 48 | 5.963 | 4.901 | 4.721 | 0.033 | +0.030 | 3, 3, 3 |
| Br 49 | 2.612 | 2.822 | 4.713 | 0.028 | +0.019 | 3, 3, 3 |
| Br 50 | 2.618 | 10.680 | 4.711 | 0.018 | +0.015 | 3, 3, 3 |
| Br 51 | 5.946 | 8.637 | 4.728 | 0.032 | +0.032 | 3, 3, 3 |
| Br 52 | 6.040 | 12.561 | 4.770 | 0.008 | +0.006 | 3, 3, 3 |
| Br 53 | 6.046 | 0.940 | 4.775 | 0.009 | +0.008 | 3, 3, 3 |
| Br 54 | 3.739 | 12.566 | 7.645 | 0.006 | +0.003 | 3, 3, 3 |
| Br 55 | 3.746 | 0.952 | 7.643 | 0.007 | −0.002 | 3, 3, 3 |
| Br 56 | 3.840 | 4.880 | 7.751 | 0.041 | +0.038 | 3, 3, 3 |
| Br 57 | 7.148 | 2.816 | 7.747 | 0.037 | +0.034 | 3, 3, 3 |
| Br 58 | 7.157 | 10.707 | 7.746 | 0.037 | +0.032 | 3, 3, 3 |
| Br 59 | 3.834 | 8.630 | 7.756 | 0.044 | +0.037 | 3, 3, 3 |
| Br 60 | 7.021 | 6.761 | 7.762 | 0.033 | +0.033 | 3, 3, 3 |
| Sn 61 | 8.151 | 12.409 | −6.244 | 0.040 | +0.039 | 6, 6, 6 |
| Sn 62 | 4.895 | 2.917 | 0.000 | held |  | 6, 6, 6 |
| Sn 63 | 4.895 | 6.759 | 6.244 | 0.040 | +0.039 | 6, 6, 6 |

These are the cut slab's bonds that have an atom within 2 Å of the outermost ones, with the same pairs of atoms after relaxing.

| Bond | Count | Mean and range as cut (Å) | Relaxed (Å) |
| --- | --- | --- | --- |
| Fe–Br | 24 | 2.564 (2.44 to 2.69) | 2.564 (2.43 to 2.71) |
| Li–Br | 48 | 2.700 (2.67 to 2.74) | 2.703 (2.67 to 2.77) |
| Sn–Br | 12 | 2.624 (2.61 to 2.63) | 2.625 (2.61 to 2.63) |

The surface stress f is the face's pull on the crystal along it. VASP printed these stresses for the slab's lowest point and then for the crystal, where a negative one is tension. x and y are those of the coordinates above, in which the surface cell's edges are (6.524, 0.000) and (3.255, 13.335) Å.

```
  Direction    XX          YY          ZZ          XY          YZ          ZX
  in kB      -0.73484    -0.53473    -0.72257     0.04334     0.00432    -0.06517

  Direction    XX          YY          ZZ          XY          YZ          ZX
  in kB      -1.17945    -0.85855    -0.85354     0.08278     0.02736    -0.22204
```

With the slab's cell of 2587.2 Å³, and the 1619.3 Å³ that its atoms fill in the crystal, f = −0.01 (σ_slab V_slab − σ_crystal V_crystal)/2A in N/m. So f_xx = −0.01 × (−0.735 × 2587.2 − (−1.179) × 1619.3)/(2 × 87.00) = 0.00 N/m, and likewise f_yy = 0.00 and f_xy = 0.00. Its principal values are 0.00 and 0.00 N/m. A positive value means that the face would shrink, and each is the mean of the slab's two sides.

At point 1, one step from the lowest, the slab's stress was:

```
  Direction    XX          YY          ZZ          XY          YZ          ZX
  in kB      -0.98974    -0.61277    -1.13676     0.05795    -0.00848    -0.12909
```

That step changes a principal value by at most 0.04 N/m.

The error bar of this face's principal stresses, in N/m, is 0.037 for the last step and 0.001 for the mesh, as tested on (001), which combine as √(0.037² + 0.001²) = 0.037. It leaves out the thickness and the held atoms.

By Tersoff and Hamann's rule, an STM's current follows the density of the states between the Fermi level and the bias, at the tip. The tip is set to follow the density that those states have on average 2.5 Å above the outermost atom, or 8 times their largest near 5 Å if that is more. From VASP's partial densities the program returned:

| States | Window on the slab's zero (eV) | Levels in it | Density followed (e/Å³) | Lowest and highest tip (Å) | Corrugation (Å) |
| --- | --- | --- | --- | --- | --- |
| filled | −3.27 to −2.76 | 291 | 1.46e−04 | 1.60 and 2.91 | 1.31 |
| empty | −0.87 to −0.36 | 143 | 9.49e−05 | −1.57 and 2.65 | at least 4.22 |

The tip is kept between −2.0 and 5 Å. An image that rests on few levels depends on the k-mesh. A crystal with a gap would have to be doped, or be a thin film on a conductor, to be imaged.

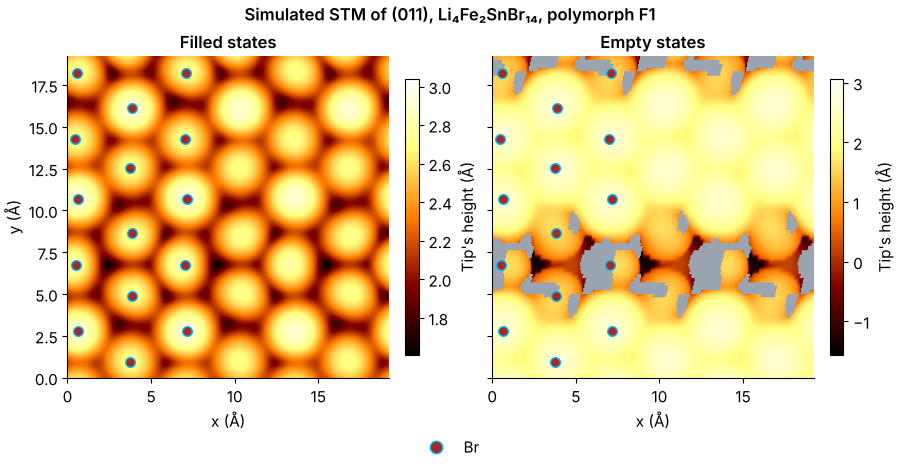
The (011) slab's upper side in a simulated constant-current STM, from its filled and empty states within 0.5 eV of the gap. Heights are from the outermost atom, and the atoms within 1.2 Å of that are marked in the left half. In the grey areas the tip came within 1.5 Å of an atom, or within 0.15 Å of its lowest allowed height, before it reached that current, and gaps of under about 1 Å between such areas are grey too.

#### The (010) face

The slab has 42 atoms in 2 repeats of the crystal, and as cut is 14.1 Å thick between its outermost atoms, with 14.3 Å of vacuum. Its surface cell is 6.524 by 11.806 Å at 74.0°, with an area of 74.03 Å², and its k-mesh is 4×2×1. The cut breaks 2 Li–Br bonds and 4 Fe–Br bonds in each surface cell. A symmetry turns one side into the other, so the slab has no dipole. The 16 atoms nearest the middle are held.

The crystal itself is calculated first, in a cell with the same surface vectors and a 4×2×3 mesh, so that errors of the mesh cancel. VASP printed:

```
  FREE ENERGIE OF THE ION-ELECTRON SYSTEM (eV)
  ---------------------------------------------------
  free  energy   TOTEN  =      -275.37373454 eV

  energy  without entropy=     -275.37373454  energy(sigma->0) =     -275.37373454

 POSITION                                       TOTAL-FORCE (eV/Angst)
 -----------------------------------------------------------------------------------
      4.89592      3.84845      4.59901        -0.005385      0.005305      0.004617
      4.88291      7.13463      6.73465         0.005385     -0.005305     -0.004617
      1.63372      2.29152      3.56425        -0.000894      0.036873      0.028955
      8.14556      8.87389      0.47844         0.000894     -0.036873     -0.028955
      4.88770     10.34850      1.41917         0.006223      0.130226      0.111719
      4.89158      0.81691      2.62352        -0.006223     -0.130226     -0.111719
      2.70143      4.76175      3.38217         0.002279      0.010171     -0.003662
      7.07785      6.40366      0.66052        -0.002279     -0.010171      0.003662
      2.77789      1.40976      1.28474        -0.023143      0.015074     -0.030164
      7.00139      9.75565      2.75795         0.023143     -0.015074      0.030164
      3.89305      8.14560      1.79369        -0.038931     -0.076595     -0.000625
      5.88623      3.01981      2.24901         0.038931      0.076595      0.000625
      6.02809      6.32006      4.38640         0.003841     -0.002061     -0.004638
      2.67664      7.89250      5.43288        -0.001715     -0.003197     -0.010666
      7.10219      3.09058      5.90077         0.001715      0.003197      0.010666
      5.88517      9.60541      6.55127         0.037810     -0.029273     -0.070748
      3.89367      1.37767      4.78238        -0.037810      0.029273      0.070748
      3.73621     11.19097      3.69898         0.031144     -0.021589      0.023221
      9.29888     11.32218      0.34371        -0.031144      0.021589     -0.023221
      3.75074      4.66302      6.94725        -0.003841      0.002061      0.004638
      1.62746      5.49154      5.66683         0.000000      0.000000     -0.000000
 -----------------------------------------------------------------------------------
    total drift:                               -0.000095      0.000263     -0.000256
```

Its 21 atoms have −275.3737 eV, or −13.11303 eV each, and its largest force is 0.172 eV/Å. Those leftover forces are taken off the slab's, and the work that they do is added back to its energy, so that only the face moves the atoms.

The slab's point 1:

```
       N       E                     dE             d eps       ncg     rms          rms(c)
DAV:   1    -0.549166227722E+03   -0.54917E+03   -0.73733E+00  8496   0.225E+01    0.599E+00
DAV:   2    -0.549101588630E+03    0.64639E-01   -0.12419E+00  9776   0.155E+01    0.386E+00
DAV:   3    -0.549112359794E+03   -0.10771E-01   -0.18889E-01  9784   0.367E+00    0.331E+00
DAV:   4    -0.549115363152E+03   -0.30034E-02   -0.13413E-01  8744   0.565E+00    0.154E+00
DAV:   5    -0.549120414549E+03   -0.50514E-02   -0.35355E-02  9440   0.201E+00    0.679E-01
DAV:   6    -0.549119784332E+03    0.63022E-03   -0.87898E-03  9416   0.108E+00    0.355E-01
DAV:   7    -0.549118965354E+03    0.81898E-03   -0.22354E-03  9496   0.305E-01    0.168E-01
DAV:   8    -0.549118690242E+03    0.27511E-03   -0.12905E-03  8872   0.409E-01    0.932E-02
DAV:   9    -0.549118548905E+03    0.14134E-03   -0.45913E-04  8624   0.170E-01    0.399E-02
DAV:  10    -0.549118517797E+03    0.31108E-04   -0.13239E-04  7128   0.108E-01    0.275E-02
DAV:  11    -0.549118509094E+03    0.87023E-05   -0.23119E-05  4288   0.716E-02
   1 F= -.54911851E+03 E0= -.54911851E+03  d E =-.384413E-53  mag=    20.0000

  FREE ENERGIE OF THE ION-ELECTRON SYSTEM (eV)
  ---------------------------------------------------
  free  energy   TOTEN  =      -549.11850909 eV

  energy  without entropy=     -549.11850909  energy(sigma->0) =     -549.11850909

 POSITION                                       TOTAL-FORCE (eV/Angst)
 -----------------------------------------------------------------------------------
      1.53556      2.18118      8.63263         0.033180     -0.043504     -0.071416
      4.88613      3.80517      9.48359        -0.023374      0.010967     -0.054307
      4.88291      7.13463     11.62564        -0.012230     -0.016536     -0.023778
      8.14512      8.69156     12.66040         0.009202     -0.035532     -0.041001
      1.63327      2.10919     15.74621        -0.009202      0.035532      0.041001
      4.89548      3.66612     16.78096         0.012230      0.016536      0.023778
      4.89226      6.99558     18.92302         0.023374     -0.010967      0.054307
      8.24284      8.61958     19.77397        -0.033180      0.043504      0.071416
      5.18879      0.75290      7.70211        -0.034739     -0.023869     -0.085959
      4.88726     10.16617     13.60113         0.016313      0.129203      0.068881
      4.89114      0.63459     14.80548        -0.016313     -0.129203     -0.068881
      4.58961     10.04785     20.70450         0.034739      0.023869      0.085959
      5.93908      2.91193      7.02540         0.085722      0.119304      0.017730
      7.21538     10.99619      6.12567        -0.028711     -0.015164     -0.030090
      2.66637      4.65637      8.27137         0.012463      0.016852      0.065492
      3.86736     11.02390      8.42148         0.094538     -0.020346      0.085069
      6.01589      6.26281      9.26148         0.023003      0.005780      0.046156
      3.85569      1.27502      9.61161        -0.101657      0.073525      0.193006
      2.66700      7.85827     10.26584         0.000505     -0.004104      0.034599
      7.06932      3.06773     10.83876        -0.000441      0.005854      0.031618
      5.88375      9.58803     11.43872         0.023525     -0.014491     -0.003945
      3.75074      4.66302     11.83824        -0.047767     -0.053365      0.001148
      9.29843     11.13985     12.52567        -0.031648      0.004415     -0.027484
      7.07741      6.22133     12.84248         0.002169     -0.015789     -0.005758
      2.77744      1.22743     13.46670        -0.019928      0.000990     -0.034123
      3.89261      7.96327     13.97564        -0.054049     -0.085686     -0.034028
      5.88579      2.83748     14.43096         0.054049      0.085686      0.034028
      7.00095      9.57332     14.93991         0.019928     -0.000990      0.034123
      2.70099      4.57942     15.56412        -0.002169      0.015789      0.005758
      3.73576     11.00864     15.88094         0.031648     -0.004415      0.027484
      6.02765      6.13773     16.56836         0.047767      0.053365     -0.001148
      3.89464      1.21272     16.96789        -0.023525      0.014491      0.003945
      2.70908      7.73302     17.56784         0.000441     -0.005854     -0.031618
      7.11140      2.94248     18.14076        -0.000505      0.004104     -0.034599
      5.92271      9.52573     18.79499         0.101657     -0.073525     -0.193006
      3.76250      4.53794     19.14512        -0.023003     -0.005780     -0.046156
      9.16683     11.12459     19.98512        -0.094538      0.020346     -0.085069
      7.11203      6.14438     20.13524        -0.012463     -0.016852     -0.065492
      5.81881     11.15231     22.28093         0.028711      0.015164      0.030090
      3.83931      7.88882     21.38120        -0.085722     -0.119304     -0.017730
      1.62031      5.47311     10.56028        -0.011902      0.011627     -0.146939
      1.63417      5.32765     17.84632         0.011902     -0.011627      0.146939
 -----------------------------------------------------------------------------------
    total drift:                                0.000077     -0.000044     -0.000023
```

The slab's point 2, which is its lowest:

```
       N       E                     dE             d eps       ncg     rms          rms(c)
DAV:   1    -0.520798592084E+03   -0.52080E+03   -0.76613E+02  8208   0.489E+02    0.275E+01
DAV:   2    -0.545871865832E+03   -0.25073E+02   -0.24494E+02  9408   0.634E+01    0.880E+00
DAV:   3    -0.548644061290E+03   -0.27722E+01   -0.23822E+01  9784   0.217E+01    0.716E+00
DAV:   4    -0.549035521390E+03   -0.39146E+00   -0.32649E+00  9760   0.703E+00    0.486E+00
DAV:   5    -0.549129499005E+03   -0.93978E-01   -0.63612E-01  9568   0.352E+00    0.239E+00
DAV:   6    -0.549145834320E+03   -0.16335E-01   -0.15892E-01  9672   0.179E+00    0.117E+00
DAV:   7    -0.549151950916E+03   -0.61166E-02   -0.41169E-02  9720   0.144E+00    0.401E-01
DAV:   8    -0.549154243939E+03   -0.22930E-02   -0.10874E-02  9312   0.554E-01    0.278E-01
DAV:   9    -0.549154386686E+03   -0.14275E-03   -0.34197E-03  9248   0.484E-01    0.131E-01
DAV:  10    -0.549154469466E+03   -0.82780E-04   -0.10945E-03  9160   0.176E-01    0.104E-01
DAV:  11    -0.549154496522E+03   -0.27057E-04   -0.19666E-04  8096   0.104E-01    0.846E-02
DAV:  12    -0.549154522698E+03   -0.26176E-04   -0.20503E-04  7672   0.105E-01    0.209E-02
DAV:  13    -0.549154580459E+03   -0.57760E-04   -0.64816E-05  5720   0.576E-02    0.145E-02
DAV:  14    -0.549154665892E+03   -0.85433E-04   -0.87130E-06  4048   0.583E-02    0.110E-02
DAV:  15    -0.549154783520E+03   -0.11763E-03   -0.82319E-05  5432   0.414E-02    0.800E-03
DAV:  16    -0.549154897199E+03   -0.11368E-03   -0.14504E-05  4096   0.504E-02    0.490E-03
DAV:  17    -0.549155028932E+03   -0.13173E-03   -0.71545E-05  5544   0.476E-02    0.838E-03
DAV:  18    -0.549155078985E+03   -0.50053E-04   -0.19328E-05  4016   0.471E-02    0.433E-03
DAV:  19    -0.549155134365E+03   -0.55381E-04   -0.10498E-05  3832   0.421E-02    0.237E-03
DAV:  20    -0.549155161344E+03   -0.26978E-04   -0.10919E-05  3912   0.396E-02    0.167E-03
DAV:  21    -0.549155178888E+03   -0.17545E-04   -0.85081E-06  3744   0.392E-02    0.114E-03
DAV:  22    -0.549155190291E+03   -0.11403E-04   -0.92284E-06  3808   0.355E-02
   1 F= -.54915519E+03 E0= -.54915519E+03  d E =-.364532E-44  mag=    20.0000

  FREE ENERGIE OF THE ION-ELECTRON SYSTEM (eV)
  ---------------------------------------------------
  free  energy   TOTEN  =      -549.15519029 eV

  energy  without entropy=     -549.15519029  energy(sigma->0) =     -549.15519029

 POSITION                                       TOTAL-FORCE (eV/Angst)
 -----------------------------------------------------------------------------------
      1.57690      2.15888      8.57843         0.002827      0.037675      0.029061
      4.89562      3.86784      9.45482        -0.000289      0.008675      0.036015
      4.88291      7.13463     11.62564         0.000344     -0.017073      0.009969
      8.14512      8.69156     12.66040         0.008625     -0.038100     -0.013609
      1.63327      2.10919     15.74621        -0.008625      0.038100      0.013609
      4.89548      3.66612     16.78096        -0.000344      0.017073     -0.009969
      4.88277      6.93291     18.95178         0.000289     -0.008675     -0.036015
      8.20150      8.64188     19.82817        -0.002827     -0.037675     -0.029061
      5.16167      0.83697      7.78769         0.012216     -0.102020     -0.067151
      4.88726     10.16617     13.60113        -0.006243      0.138795      0.130443
      4.89114      0.63459     14.80548         0.006243     -0.138795     -0.130443
      4.61672      9.96378     20.61892        -0.012216      0.102020      0.067151
      5.96904      2.96284      7.06157         0.031762      0.065613      0.000010
      7.15569     11.09711      6.21595         0.000535      0.024162      0.021155
      2.68574      4.70412      8.26668         0.000690      0.001987     -0.014252
      3.83190     11.07257      8.51169         0.000912     -0.003654      0.017638
      6.02609      6.31271      9.27461         0.006807     -0.006613     -0.015662
      3.83893      1.36461      9.70579        -0.028571      0.030536      0.049289
      2.67860      7.87791     10.29726        -0.006035     -0.011488     -0.025116
      7.07529      3.09017     10.81325         0.004312      0.007362     -0.000568
      5.88935      9.59963     11.45086         0.043678     -0.039976     -0.090753
      3.75074      4.66302     11.83824        -0.051354     -0.005089     -0.034499
      9.29843     11.13985     12.52567        -0.030084      0.014822     -0.022562
      7.07741      6.22133     12.84248         0.018739     -0.015519     -0.039792
      2.77744      1.22743     13.46670        -0.029260      0.013765     -0.027564
      3.89261      7.96327     13.97564        -0.047560     -0.077758     -0.015645
      5.88579      2.83748     14.43096         0.047560      0.077758      0.015645
      7.00095      9.57332     14.93991         0.029260     -0.013765      0.027564
      2.70099      4.57942     15.56412        -0.018739      0.015519      0.039792
      3.73576     11.00864     15.88094         0.030084     -0.014822      0.022562
      6.02765      6.13773     16.56836         0.051354      0.005089      0.034499
      3.88905      1.20112     16.95574        -0.043678      0.039976      0.090753
      2.70311      7.71058     17.59335        -0.004312     -0.007362      0.000568
      7.09979      2.92284     18.10934         0.006035      0.011488      0.025116
      5.93946      9.43615     18.70081         0.028571     -0.030536     -0.049289
      3.75230      4.48804     19.13199        -0.006807      0.006613      0.015662
      9.20230     11.07592     19.89491        -0.000912      0.003654     -0.017638
      7.09265      6.09663     20.13993        -0.000690     -0.001987      0.014252
      5.87850     11.05138     22.19065        -0.000535     -0.024162     -0.021155
      3.80936      7.83791     21.34504        -0.031762     -0.065613     -0.000010
      1.62697      5.48720     10.55045         0.002126      0.005980      0.039107
      1.62750      5.31355     17.85615        -0.002126     -0.005980     -0.039107
 -----------------------------------------------------------------------------------
    total drift:                                0.000063     -0.000136     -0.000046

 magnetization (x)

# of ion       s       p       d       f       tot
--------------------------------------------------
    1        0.000   0.000   0.000   0.000   0.000
    2        0.000   0.000   0.000   0.000   0.000
    3        0.000   0.000   0.000   0.000   0.000
    4        0.000   0.000   0.000   0.000   0.001
    5        0.000   0.000   0.000   0.000   0.001
    6        0.000   0.000   0.000   0.000   0.000
    7        0.000   0.000   0.000   0.000   0.000
    8        0.000   0.000   0.000   0.000   0.000
    9        0.021   0.045   3.898  -0.000   3.964
   10        0.018   0.014   3.982  -0.000   4.014
   11        0.018   0.014   3.982  -0.000   4.014
   12        0.021   0.045   3.898  -0.000   3.964
   13        0.004   0.131   0.000   0.000   0.135
   14        0.005   0.208  -0.000   0.000   0.213
   15        0.000   0.003   0.000   0.000   0.003
   16        0.004   0.156   0.000   0.000   0.161
   17        0.000   0.003   0.000   0.000   0.003
   18        0.005   0.128   0.001   0.000   0.133
   19        0.000   0.004   0.000   0.000   0.005
   20        0.000   0.004   0.000   0.000   0.004
   21        0.005   0.144  -0.000   0.000   0.149
   22        0.000   0.004   0.000   0.000   0.004
   23        0.007   0.169  -0.000   0.000   0.176
   24        0.000   0.006   0.000   0.000   0.006
   25        0.007   0.170  -0.000   0.000   0.177
   26        0.004   0.140  -0.000   0.000   0.144
   27        0.004   0.140  -0.000   0.000   0.144
   28        0.007   0.170  -0.000   0.000   0.177
   29        0.000   0.006   0.000   0.000   0.006
   30        0.007   0.169  -0.000   0.000   0.176
   31        0.000   0.004   0.000   0.000   0.004
   32        0.005   0.144  -0.000   0.000   0.149
   33        0.000   0.004   0.000   0.000   0.004
   34        0.000   0.004   0.000   0.000   0.005
   35        0.005   0.128   0.001   0.000   0.133
   36        0.000   0.003   0.000   0.000   0.003
   37        0.004   0.156   0.000   0.000   0.161
   38        0.000   0.003   0.000   0.000   0.003
   39        0.005   0.208  -0.000   0.000   0.213
   40        0.004   0.131   0.000   0.000   0.135
   41       -0.000   0.000   0.000   0.000   0.000
   42       -0.000   0.000   0.000   0.000   0.000
--------------------------------------------------
tot          0.164   2.661  15.761  -0.001  18.585
```

The whole job in r²SCAN+rVV10+U, with the crystal's run, took 149 minutes on a machine with 16 CPU cores. For each point the relaxation's driver returned the following. Its force is the largest on a free atom, after the crystal's are taken off.

| Point | Energy (eV) | Work added back (eV) | Largest force (eV/Å) | Surface energy (J/m²) | Expected further fall (J/m²) | Electronic cycles |
| --- | --- | --- | --- | --- | --- | --- |
| 1 | −549.1185 | −0.0360 | 0.149 | 0.1724 | 0.0049 | 11 |
| 2 | −549.1552 | −0.0424 | 0.040 | 0.1677 | 0.0004 | 22 |

At the lowest point, γ = (E_slab + W − N e_crystal)/2A = (−549.1552 + (−0.0424) − 42 × (−13.11303))/(2 × 74.03) = 0.01047 eV/Å², or 0.168 J/m². PET-OMat gave 0.114. The largest force on a held atom is 0.19 eV/Å. The relaxation ends here, since the forces on free atoms are under 0.04 eV/Å.

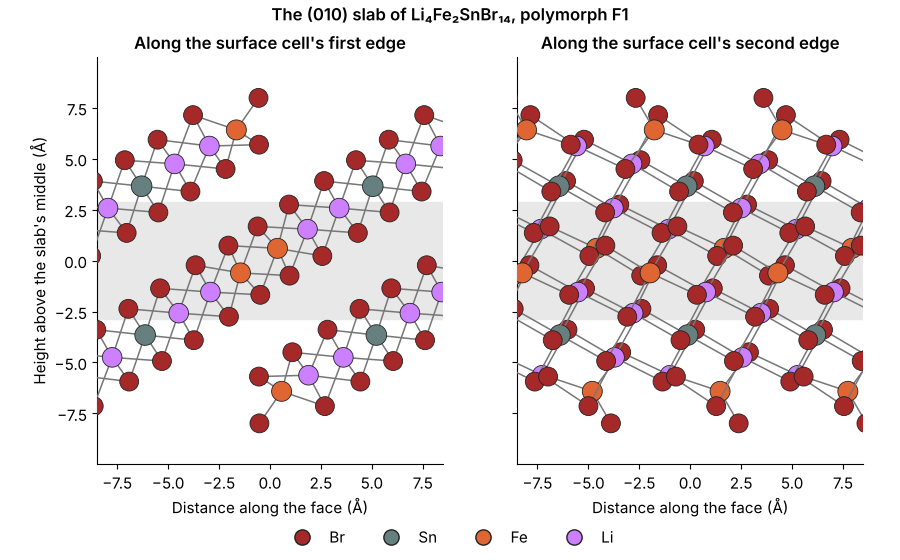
The (010) slab at its lowest point in DFT, seen edge on from two directions, with vacuum above and below. The grey band spans the atoms that were held where the crystal has them.

To test the thickness, the same cut is relaxed in PET-OMat with more repeats and a deeper skin of free atoms, in the cut's own symmetry. It returned:

| Atoms | Thickness (Å) | Energy (eV) | Crystal's energy per atom (eV) | γ (J/m²) |
| --- | --- | --- | --- | --- |
| 42 | 14.13 | −149.2243 | −3.578128 | 0.1144 |
| 63 | 21.42 | −224.3715 | −3.578128 | 0.1137 |
| 84 | 28.71 | −299.5175 | −3.578128 | 0.1131 |

Once relaxed it has Br outermost. The atom that moved most is Br 39, by 1.97 Å. The atoms are numbered in the order of VASP's output. In the table x and y lie in the face and z is the height above the slab's middle, all in Å. The move is from the atom's place in the crystal, and a positive outward move is away from the middle. Neighbours are counted out to the bonds' cutoffs.

| Atom | x | y | z | Move | Outward | Neighbours in the crystal, as cut and relaxed |
| --- | --- | --- | --- | --- | --- | --- |
| Li 1 | 1.577 | 2.159 | −5.625 | 0.190 | −0.123 | 6, 5, 5 |
| Li 2 | 4.896 | 3.868 | −4.748 | 0.040 | +0.035 | 6, 6, 6 |
| Li 3 | 4.883 | 7.135 | −2.578 | held |  | 6, 6, 6 |
| Li 4 | 8.145 | 8.692 | −1.543 | held |  | 6, 6, 6 |
| Li 5 | 1.633 | 2.109 | 1.543 | held |  | 6, 6, 6 |
| Li 6 | 4.895 | 3.666 | 2.578 | held |  | 6, 6, 6 |
| Li 7 | 4.883 | 6.933 | 4.748 | 0.040 | +0.035 | 6, 6, 6 |
| Li 8 | 8.201 | 8.642 | 5.625 | 0.190 | −0.123 | 6, 5, 5 |
| Fe 9 | 5.162 | 0.837 | −6.416 | 0.385 | −0.273 | 6, 4, 4 |
| Fe 10 | 4.887 | 10.166 | −0.602 | held |  | 6, 6, 6 |
| Fe 11 | 4.891 | 0.635 | 0.602 | held |  | 6, 6, 6 |
| Fe 12 | 4.617 | 9.964 | 6.416 | 0.385 | −0.273 | 6, 4, 4 |
| Br 13 | 5.969 | 2.963 | −7.142 | 0.127 | +0.078 | 3, 3, 3 |
| Br 14 | 7.156 | 11.097 | −7.987 | 1.969 | +1.433 | 3, 1, 1 |
| Br 15 | 2.686 | 4.704 | −5.937 | 0.060 | +0.006 | 3, 3, 3 |
| Br 16 | 3.832 | 11.073 | −5.692 | 0.171 | +0.078 | 3, 2, 2 |
| Br 17 | 6.026 | 6.313 | −4.929 | 0.008 | +0.003 | 3, 3, 3 |
| Br 18 | 3.839 | 1.365 | −4.498 | 0.065 | −0.032 | 3, 3, 3 |
| Br 19 | 2.679 | 7.878 | −3.906 | 0.030 | +0.027 | 3, 3, 3 |
| Br 20 | 7.075 | 3.090 | −3.390 | 0.034 | −0.021 | 3, 3, 3 |
| Br 21 | 5.889 | 9.600 | −2.752 | 0.011 | −0.009 | 3, 3, 3 |
| Br 22 | 3.751 | 4.663 | −2.365 | held |  | 3, 3, 3 |
| Br 23 | 9.298 | 11.140 | −1.678 | held |  | 3, 3, 3 |
| Br 24 | 7.077 | 6.221 | −1.361 | held |  | 3, 3, 3 |
| Br 25 | 2.777 | 1.227 | −0.737 | held |  | 3, 3, 3 |
| Br 26 | 3.893 | 7.963 | −0.228 | held |  | 3, 3, 3 |
| Br 27 | 5.886 | 2.837 | 0.228 | held |  | 3, 3, 3 |
| Br 28 | 7.001 | 9.573 | 0.737 | held |  | 3, 3, 3 |
| Br 29 | 2.701 | 4.579 | 1.361 | held |  | 3, 3, 3 |
| Br 30 | 3.736 | 11.009 | 1.678 | held |  | 3, 3, 3 |
| Br 31 | 6.028 | 6.138 | 2.365 | held |  | 3, 3, 3 |
| Br 32 | 3.889 | 1.201 | 2.752 | 0.011 | −0.009 | 3, 3, 3 |
| Br 33 | 2.703 | 7.711 | 3.390 | 0.034 | −0.021 | 3, 3, 3 |
| Br 34 | 7.100 | 2.923 | 3.906 | 0.030 | +0.027 | 3, 3, 3 |
| Br 35 | 5.939 | 9.436 | 4.498 | 0.065 | −0.032 | 3, 3, 3 |
| Br 36 | 3.752 | 4.488 | 4.929 | 0.008 | +0.003 | 3, 3, 3 |
| Br 37 | 9.202 | 11.076 | 5.692 | 0.171 | +0.078 | 3, 2, 2 |
| Br 38 | 7.093 | 6.097 | 5.937 | 0.060 | +0.006 | 3, 3, 3 |
| Br 39 | 2.623 | −0.296 | 7.987 | 1.969 | +1.433 | 3, 1, 1 |
| Br 40 | 3.809 | 7.838 | 7.142 | 0.127 | +0.078 | 3, 3, 3 |
| Sn 41 | 1.627 | 5.487 | −3.653 | 0.009 | +0.007 | 6, 6, 6 |
| Sn 42 | 1.627 | 5.314 | 3.653 | 0.009 | +0.007 | 6, 6, 6 |

These are the cut slab's bonds that have an atom within 2 Å of the outermost ones, with the same pairs of atoms after relaxing.

| Bond | Count | Mean and range as cut (Å) | Relaxed (Å) |
| --- | --- | --- | --- |
| Fe–Br | 8 | 2.531 (2.44 to 2.67) | 2.354 (2.29 to 2.39) |
| Li–Br | 4 | 2.703 (2.68 to 2.72) | 2.756 (2.74 to 2.77) |

The surface stress f is the face's pull on the crystal along it. VASP printed these stresses for the slab's lowest point and then for the crystal, where a negative one is tension. x and y are those of the coordinates above, in which the surface cell's edges are (6.524, 0.000) and (3.256, 11.348) Å.

```
  Direction    XX          YY          ZZ          XY          YZ          ZX
  in kB       0.13007    -1.20519    -0.81613     0.27792    -0.34301    -0.30029

  Direction    XX          YY          ZZ          XY          YZ          ZX
  in kB      -1.22967    -0.92294    -0.87604     0.17417    -0.04744    -0.08241
```

With the slab's cell of 2103.0 Å³, and the 1079.5 Å³ that its atoms fill in the crystal, f = −0.01 (σ_slab V_slab − σ_crystal V_crystal)/2A in N/m. So f_xx = −0.01 × (0.130 × 2103.0 − (−1.230) × 1079.5)/(2 × 74.03) = −0.11 N/m, and likewise f_yy = 0.10 and f_xy = −0.03. Its principal values are −0.11 and 0.11 N/m. A positive value means that the face would shrink, and each is the mean of the slab's two sides.

At point 1, one step from the lowest, the slab's stress was:

```
  Direction    XX          YY          ZZ          XY          YZ          ZX
  in kB       0.31897    -1.34206    -1.02719     0.25283    -0.83289    -0.57207
```

That step changes a principal value by at most 0.03 N/m.

The error bar of this face's principal stresses, in N/m, is 0.026 for the last step and 0.001 for the mesh, as tested on (001), which combine as √(0.026² + 0.001²) = 0.026. It leaves out the thickness and the held atoms.

By Tersoff and Hamann's rule, an STM's current follows the density of the states between the Fermi level and the bias, at the tip. The tip is set to follow the density that those states have on average 2.5 Å above the outermost atom, or 8 times their largest near 5 Å if that is more. From VASP's partial densities the program returned:

| States | Window on the slab's zero (eV) | Levels in it | Density followed (e/Å³) | Lowest and highest tip (Å) | Corrugation (Å) |
| --- | --- | --- | --- | --- | --- |
| filled | −4.17 to −3.66 | 193 | 6.92e−05 | −1.42 and 3.27 | 4.69 |

The tip is kept between −2.0 and 5 Å. An image that rests on few levels depends on the k-mesh. A crystal with a gap would have to be doped, or be a thin film on a conductor, to be imaged.

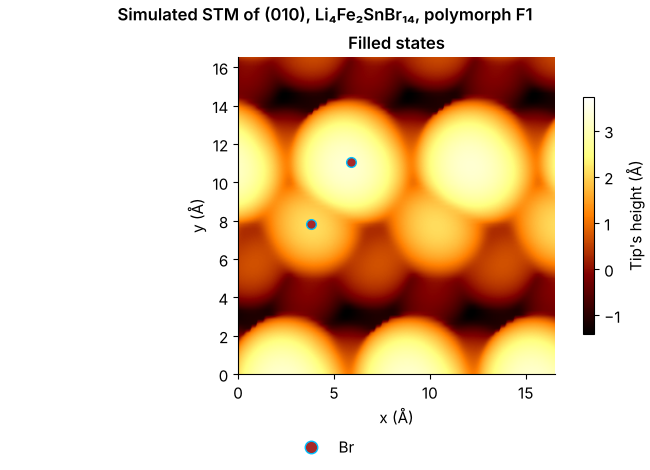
The (010) slab's upper side in a simulated constant-current STM, from its filled states within 0.5 eV of the gap. Heights are from the outermost atom, and the atoms within 1.2 Å of that are marked in the left half.

#### The (001) face

The slab has 42 atoms in 2 repeats of the crystal, and as cut is 22.7 Å thick between its outermost atoms, with 14.3 Å of vacuum. Its surface cell is 6.524 by 7.293 Å at 90.0°, with an area of 47.58 Å², and its k-mesh is 4×3×1. The cut breaks 4 Fe–Br bonds in each surface cell. A symmetry turns one side into the other, so the slab has no dipole. The 22 atoms nearest the middle are held.

The crystal itself is calculated first, in a cell with the same surface vectors and a 4×3×2 mesh, so that errors of the mesh cancel. VASP printed:

```
  FREE ENERGIE OF THE ION-ELECTRON SYSTEM (eV)
  ---------------------------------------------------
  free  energy   TOTEN  =      -275.37401612 eV

  energy  without entropy=     -275.37401612  energy(sigma->0) =     -275.37401612

 POSITION                                       TOTAL-FORCE (eV/Angst)
 -----------------------------------------------------------------------------------
     -1.61568      6.69237      7.81462        -0.005987      0.009468     -0.002400
      4.89568      1.45195      4.47607         0.005987     -0.009468      0.002400
      1.64603      5.69686      9.39693        -0.000123      0.015113     -0.043079
      1.63396      2.44745      2.89376         0.000123     -0.015113      0.043079
      4.90002      3.35103      1.39610         0.006131      0.103262     -0.129976
     -1.62002      4.79329     10.89459        -0.006131     -0.103262      0.129976
      2.71375      5.45308      6.93202         0.002517     -0.004737     -0.010397
      0.56625      2.69124      5.35867        -0.002517      0.004737      0.010397
      2.79020      3.44011     10.33540        -0.023429     -0.032912     -0.016707
      0.48979      4.70421      1.95529         0.023429      0.032912      0.016707
      3.90537      3.78050      3.58894        -0.039249      0.002234      0.079495
     -0.62538      4.36382      8.70175         0.039249     -0.002234     -0.079495
     -0.48351      6.41804      5.34909         0.003161     -0.005263      0.001688
      2.68940      0.13164      3.75098        -0.001640     -0.011375      0.003540
      0.59103      0.71943      8.53971         0.001640      0.011375     -0.003540
      5.89793      1.20686      2.01064         0.038077     -0.072214      0.031453
     -2.61793      6.93746     10.28004        -0.038077      0.072214     -0.031453
      3.74852      5.60906      0.49689         0.031986      0.026878      0.021299
      2.78727      2.25156      0.44960        -0.031986     -0.026878     -0.021299
      3.76350      1.72627      6.94159        -0.003161      0.005263     -0.001688
      1.64022      0.42554      6.14534         0.000000      0.000000      0.000000
 -----------------------------------------------------------------------------------
    total drift:                                0.000791     -0.000046     -0.000576
```

Its 21 atoms have −275.3740 eV, or −13.11305 eV each, and its largest force is 0.166 eV/Å. Those leftover forces are taken off the slab's, and the work that they do is added back to its energy, so that only the face moves the atoms.

The slab's point 1:

```
       N       E                     dE             d eps       ncg     rms          rms(c)
DAV:   1    -0.551759709593E+03   -0.55176E+03   -0.55457E+00 10504   0.437E+01    0.371E+01
DAV:   2    -0.566206333258E+03   -0.14447E+02   -0.11107E+02 10160   0.151E+02    0.870E+01
DAV:   3    -0.548966062088E+03    0.17240E+02   -0.83914E+01 10912   0.728E+01    0.246E+01
DAV:   4    -0.549147249719E+03   -0.18119E+00   -0.77294E+00 10896   0.525E+01    0.170E+01
DAV:   5    -0.549363722481E+03   -0.21647E+00   -0.25674E+00 11184   0.244E+01    0.117E+01
DAV:   6    -0.549500698382E+03   -0.13698E+00   -0.97501E-01 10928   0.153E+01    0.684E+00
DAV:   7    -0.549508680404E+03   -0.79820E-02   -0.67921E-01 10928   0.108E+01    0.304E+00
DAV:   8    -0.549497135374E+03    0.11545E-01   -0.31686E-01 11044   0.542E+00    0.130E+00
DAV:   9    -0.549513941502E+03   -0.16806E-01   -0.12878E-01 11208   0.275E+00    0.842E-01
DAV:  10    -0.549513495625E+03    0.44588E-03   -0.20185E-02 11092   0.176E+00    0.746E-01
DAV:  11    -0.549515739090E+03   -0.22435E-02   -0.11281E-02 10640   0.114E+00    0.314E-01
DAV:  12    -0.549516322041E+03   -0.58295E-03   -0.36797E-03 10600   0.702E-01    0.129E-01
DAV:  13    -0.549516714123E+03   -0.39208E-03   -0.71657E-04 10376   0.201E-01    0.745E-02
DAV:  14    -0.549516873790E+03   -0.15967E-03   -0.30689E-04  9240   0.163E-01    0.450E-02
DAV:  15    -0.549517063128E+03   -0.18934E-03   -0.99301E-05  6824   0.114E-01    0.208E-02
DAV:  16    -0.549517120539E+03   -0.57411E-04   -0.45980E-05  5728   0.700E-02    0.118E-02
DAV:  17    -0.549517210559E+03   -0.90020E-04   -0.32471E-05  5432   0.637E-02    0.127E-02
DAV:  18    -0.549517248792E+03   -0.38233E-04   -0.31213E-05  5264   0.490E-02    0.122E-02
DAV:  19    -0.549517285081E+03   -0.36288E-04   -0.29820E-05  5400   0.477E-02    0.727E-03
DAV:  20    -0.549517295680E+03   -0.10599E-04   -0.20776E-05  4944   0.518E-02
   1 F= -.54951730E+03 E0= -.54951730E+03  d E =-.131990E-17  mag=    20.0017

  FREE ENERGIE OF THE ION-ELECTRON SYSTEM (eV)
  ---------------------------------------------------
  free  energy   TOTEN  =      -549.51729568 eV

  energy  without entropy=     -549.51729568  energy(sigma->0) =     -549.51729568

 POSITION                                       TOTAL-FORCE (eV/Angst)
 -----------------------------------------------------------------------------------
      1.52576      2.58031      9.69344         0.014550      0.051315     -0.132909
      4.88678      1.47989     11.15164        -0.001317      0.002701     -0.065181
      4.90824      6.69237     14.50501         0.007454      0.000641     -0.025621
      1.64603      5.69686     16.08733         0.003530      0.013955     -0.022484
      4.90208      2.73115     20.92835        -0.003530     -0.013955      0.022484
      1.63987      1.73564     22.51066        -0.007454     -0.000641      0.025621
      1.66133      6.94812     25.86403         0.001317     -0.002701      0.065181
      5.02236      5.84770     27.32223        -0.014550     -0.051315      0.132909
      5.16051      3.46648      8.24915        -0.013888      0.014737     -0.130943
      4.90390      4.79329     17.58499        -0.006497     -0.105694      0.128372
      1.64421      3.63472     19.43069         0.006497      0.105694     -0.128372
      1.38760      4.96152     28.76652         0.013888     -0.014737      0.130943
      3.90688      3.76034      6.36287        -0.009154     -0.011989     -0.015410
      0.59187      4.73960      8.40404         0.077409      0.022715      0.065543
      5.91190      1.22720      8.57192         0.089269     -0.133384      0.073806
      3.84414      3.84384     10.20422        -0.106967      0.008146      0.207078
      2.67556      0.21187     10.41453        -0.002745     -0.014346      0.081630
      6.04628      6.43616     12.00881         0.006990     -0.002319      0.040243
      0.53534      2.71107     12.07820        -0.011726      0.001518      0.037329
      2.71375      5.45308     13.62241         0.001442      0.028442     -0.047275
      3.76350      1.72627     13.63199        -0.037715      0.012072     -0.008941
      0.59103      0.71943     15.23010        -0.002338      0.000923     -0.002011
      5.89855      4.36382     15.39214         0.036995      0.006592     -0.070109
      3.90599      6.93746     16.97044        -0.037190      0.066961     -0.028746
      2.79020      3.44011     17.02580        -0.023529     -0.029281     -0.013504
      6.05539      2.53525     18.48419        -0.031894     -0.024390     -0.020122
      0.49272      5.89275     18.53148         0.031894      0.024390      0.020122
      3.75791      4.98790     19.98988         0.023529      0.029281      0.013504
      2.64212      1.49055     20.04524         0.037190     -0.066961      0.028746
      0.64957      4.06419     21.62353        -0.036995     -0.006592      0.070109
      5.95752      0.41533     21.78557         0.002338     -0.000923      0.002011
      2.78461      6.70173     23.38368         0.037715     -0.012072      0.008941
      3.83436      2.97493     23.39326        -0.001442     -0.028442      0.047275
      6.01277      5.71693     24.93748         0.011726     -0.001518     -0.037329
      0.50184      1.99185     25.00686        -0.006990      0.002319     -0.040243
      3.87299      0.92290     26.60114         0.002745      0.014346     -0.081630
      2.70397      4.58417     26.81145         0.106967     -0.008146     -0.207078
      0.63622      7.20080     28.44376        -0.089269      0.133384     -0.073806
      5.95624      3.68841     28.61163        -0.077409     -0.022715     -0.065543
      2.64123      4.66766     30.65281         0.009154      0.011989      0.015410
      1.64022      0.42554     12.83574        -0.007330      0.027211     -0.130062
      4.90834      0.70923     24.17993         0.007330     -0.027211      0.130062
 -----------------------------------------------------------------------------------
    total drift:                                0.000134      0.000212     -0.001146
```

The slab's point 2:

```
       N       E                     dE             d eps       ncg     rms          rms(c)
DAV:   1    -0.524753977645E+03   -0.52475E+03   -0.74570E+02  9712   0.465E+02    0.242E+01
DAV:   2    -0.546590329737E+03   -0.21836E+02   -0.21406E+02 10688   0.569E+01    0.861E+00
DAV:   3    -0.549091352538E+03   -0.25010E+01   -0.21852E+01 11416   0.213E+01    0.658E+00
DAV:   4    -0.549444386476E+03   -0.35303E+00   -0.27861E+00 11192   0.648E+00    0.426E+00
DAV:   5    -0.549527378980E+03   -0.82993E-01   -0.54019E-01 11104   0.329E+00    0.204E+00
DAV:   6    -0.549541056683E+03   -0.13678E-01   -0.13327E-01 10840   0.171E+00    0.105E+00
DAV:   7    -0.549546151025E+03   -0.50943E-02   -0.33930E-02 11040   0.127E+00    0.393E-01
DAV:   8    -0.549547918636E+03   -0.17676E-02   -0.95730E-03 10864   0.530E-01    0.246E-01
DAV:   9    -0.549548093442E+03   -0.17481E-03   -0.31872E-03 10680   0.407E-01    0.128E-01
DAV:  10    -0.549548211477E+03   -0.11803E-03   -0.10372E-03 10728   0.176E-01    0.987E-02
DAV:  11    -0.549548259019E+03   -0.47543E-04   -0.21561E-04  9624   0.104E-01    0.762E-02
DAV:  12    -0.549548319475E+03   -0.60456E-04   -0.17246E-04  8096   0.112E-01    0.224E-02
DAV:  13    -0.549548365743E+03   -0.46268E-04   -0.84335E-05  7064   0.642E-02    0.129E-02
DAV:  14    -0.549548422364E+03   -0.56621E-04   -0.87455E-06  4672   0.591E-02    0.869E-03
DAV:  15    -0.549548492516E+03   -0.70152E-04   -0.54938E-05  5896   0.397E-02    0.644E-03
DAV:  16    -0.549548562097E+03   -0.69581E-04   -0.84312E-06  4408   0.530E-02    0.424E-03
DAV:  17    -0.549548665810E+03   -0.10371E-03   -0.39561E-05  5728   0.430E-02    0.676E-03
DAV:  18    -0.549548689466E+03   -0.23656E-04   -0.11842E-05  4424   0.501E-02    0.438E-03
DAV:  19    -0.549548724998E+03   -0.35532E-04   -0.89592E-06  4392   0.387E-02    0.237E-03
DAV:  20    -0.549548760155E+03   -0.35157E-04   -0.15894E-05  4568   0.381E-02    0.179E-03
DAV:  21    -0.549548777015E+03   -0.16859E-04   -0.90199E-06  4400   0.405E-02    0.120E-03
DAV:  22    -0.549548785381E+03   -0.83664E-05   -0.78521E-06  4416   0.338E-02
   1 F= -.54954879E+03 E0= -.54954879E+03  d E =-.551290E-34  mag=    20.0000

  FREE ENERGIE OF THE ION-ELECTRON SYSTEM (eV)
  ---------------------------------------------------
  free  energy   TOTEN  =      -549.54878538 eV

  energy  without entropy=     -549.54878538  energy(sigma->0) =     -549.54878538
```

The slab's point 3, which is its lowest:

```
       N       E                     dE             d eps       ncg     rms          rms(c)
DAV:   1    -0.544782122319E+03   -0.54478E+03   -0.14814E+02  9744   0.222E+02    0.722E+00
DAV:   2    -0.549109879738E+03   -0.43278E+01   -0.42597E+01 10216   0.217E+01    0.318E+00
DAV:   3    -0.549490355161E+03   -0.38048E+00   -0.31719E+00 10984   0.867E+00    0.199E+00
DAV:   4    -0.549540796313E+03   -0.50441E-01   -0.35027E-01 10912   0.296E+00    0.984E-01
DAV:   5    -0.549548729241E+03   -0.79329E-02   -0.63815E-02 11016   0.146E+00    0.571E-01
DAV:   6    -0.549550263648E+03   -0.15344E-02   -0.16041E-02 10752   0.720E-01    0.331E-01
DAV:   7    -0.549551719678E+03   -0.14560E-02   -0.64258E-03 10632   0.573E-01    0.122E-01
DAV:   8    -0.549552082552E+03   -0.36287E-03   -0.18669E-03 10600   0.254E-01    0.832E-02
DAV:   9    -0.549552099462E+03   -0.16910E-04   -0.30561E-04  9264   0.111E-01    0.635E-02
DAV:  10    -0.549552129575E+03   -0.30113E-04   -0.11230E-04  7696   0.780E-02    0.350E-02
DAV:  11    -0.549552166935E+03   -0.37360E-04   -0.53503E-05  6616   0.615E-02    0.139E-02
DAV:  12    -0.549552180311E+03   -0.13376E-04   -0.12762E-05  4720   0.421E-02    0.673E-03
DAV:  13    -0.549552184975E+03   -0.46633E-05   -0.78625E-06  4388   0.415E-02
   1 F= -.54955218E+03 E0= -.54955218E+03  d E =-.168785E-22  mag=    20.0000

  FREE ENERGIE OF THE ION-ELECTRON SYSTEM (eV)
  ---------------------------------------------------
  free  energy   TOTEN  =      -549.55218497 eV

  energy  without entropy=     -549.55218497  energy(sigma->0) =     -549.55218497

 POSITION                                       TOTAL-FORCE (eV/Angst)
 -----------------------------------------------------------------------------------
      1.57492      2.55296      9.60114        -0.009721     -0.010317      0.013437
      4.88676      1.41835     11.17851         0.008215     -0.000099     -0.031679
      4.90824      6.69237     14.50501         0.004065     -0.004977     -0.007276
      1.64603      5.69686     16.08733         0.004067      0.009108     -0.019777
      4.90208      2.73115     20.92835        -0.004067     -0.009108      0.019777
      1.63987      1.73564     22.51066        -0.004065      0.004977      0.007276
      1.66135      7.00966     25.83716        -0.008215      0.000099      0.031679
      4.97320      5.87505     27.41454         0.009721      0.010317     -0.013437
      5.12247      3.32449      8.31725         0.024981      0.077031     -0.111265
      4.90390      4.79329     17.58499        -0.004613     -0.107680      0.128873
      1.64421      3.63472     19.43069         0.004613      0.107680     -0.128873
      1.42564      5.10352     28.69842        -0.024981     -0.077031      0.111265
      3.80532      3.51087      6.45580        -0.003660     -0.005242     -0.002095
      0.53146      4.65300      8.42360         0.024463      0.030916      0.006897
      5.94634      1.11443      8.64554         0.039776     -0.074830      0.027347
      3.83062      3.77585     10.27701        -0.042862      0.001432      0.080228
      2.68555      0.15714     10.43209        -0.000713     -0.009160      0.005845
      6.04583      6.41029     12.04076         0.002266     -0.003845      0.003671
      0.54271      2.68968     12.05223        -0.003354      0.003429      0.011660
      2.71375      5.45308     13.62241         0.005280      0.011077     -0.014680
      3.76350      1.72627     13.63199        -0.030253      0.000399      0.004249
      0.59103      0.71943     15.23010         0.002939      0.013176     -0.000569
      5.89855      4.36382     15.39214         0.037161      0.000840     -0.067051
      3.90599      6.93746     16.97044        -0.037377      0.067951     -0.029747
      2.79020      3.44011     17.02580        -0.023104     -0.029918     -0.014481
      6.05539      2.53525     18.48419        -0.031492     -0.025187     -0.019512
      0.49272      5.89275     18.53148         0.031492      0.025187      0.019512
      3.75791      4.98790     19.98988         0.023104      0.029918      0.014481
      2.64212      1.49055     20.04524         0.037377     -0.067951      0.029747
      0.64957      4.06419     21.62353        -0.037161     -0.000840      0.067051
      5.95752      0.41533     21.78557        -0.002939     -0.013176      0.000569
      2.78461      6.70173     23.38368         0.030253     -0.000399     -0.004249
      3.83436      2.97493     23.39326        -0.005280     -0.011077      0.014680
      6.00541      5.73833     24.96344         0.003354     -0.003429     -0.011660
      0.50228      2.01771     24.97491        -0.002266      0.003845     -0.003671
      3.86300      0.97763     26.58358         0.000713      0.009160     -0.005845
      2.71750      4.65215     26.73866         0.042862     -0.001432     -0.080228
      0.60221      0.02034     28.37013        -0.039776      0.074830     -0.027347
      6.01665      3.77501     28.59207        -0.024463     -0.030916     -0.006897
      2.74279      4.91714     30.55987         0.003660      0.005242      0.002095
      1.64022      0.42554     12.83574        -0.012014     -0.001276     -0.068395
      4.90834      0.70923     24.17993         0.012014      0.001276      0.068395
 -----------------------------------------------------------------------------------
    total drift:                               -0.000132      0.000225     -0.001150

 magnetization (x)

# of ion       s       p       d       f       tot
--------------------------------------------------
    1        0.000   0.000   0.000   0.000   0.000
    2        0.000   0.000   0.000   0.000   0.000
    3        0.000   0.000   0.000   0.000   0.000
    4        0.000   0.000   0.000   0.000   0.001
    5        0.000   0.000   0.000   0.000   0.001
    6        0.000   0.000   0.000   0.000   0.000
    7        0.000   0.000   0.000   0.000   0.000
    8        0.000   0.000   0.000   0.000   0.000
    9        0.021   0.046   3.896  -0.000   3.962
   10        0.018   0.015   3.982  -0.000   4.014
   11        0.018   0.015   3.982  -0.000   4.014
   12        0.021   0.046   3.896  -0.000   3.962
   13        0.005   0.209  -0.000   0.000   0.213
   14        0.005   0.156   0.000   0.000   0.160
   15        0.004   0.134   0.000   0.000   0.138
   16        0.004   0.124   0.001   0.000   0.129
   17        0.000   0.004   0.000   0.000   0.005
   18        0.000   0.003   0.000   0.000   0.003
   19        0.000   0.003   0.000   0.000   0.003
   20        0.000   0.005   0.000   0.000   0.006
   21        0.000   0.004   0.000   0.000   0.004
   22        0.000   0.007   0.000   0.000   0.007
   23        0.004   0.141  -0.000   0.000   0.145
   24        0.005   0.145  -0.000   0.000   0.149
   25        0.007   0.170  -0.000   0.000   0.177
   26        0.007   0.168  -0.000   0.000   0.175
   27        0.007   0.168  -0.000   0.000   0.175
   28        0.007   0.170  -0.000   0.000   0.177
   29        0.005   0.145  -0.000   0.000   0.149
   30        0.004   0.141  -0.000   0.000   0.145
   31        0.000   0.007   0.000   0.000   0.007
   32        0.000   0.004   0.000   0.000   0.004
   33        0.000   0.005   0.000   0.000   0.006
   34        0.000   0.003   0.000   0.000   0.003
   35        0.000   0.003   0.000   0.000   0.003
   36        0.000   0.004   0.000   0.000   0.005
   37        0.004   0.124   0.001   0.000   0.129
   38        0.004   0.134   0.000   0.000   0.138
   39        0.005   0.156   0.000   0.000   0.160
   40        0.005   0.209  -0.000   0.000   0.213
   41       -0.000   0.000   0.000   0.000   0.000
   42       -0.000   0.000   0.000   0.000   0.000
--------------------------------------------------
tot          0.165   2.667  15.757  -0.001  18.587
```

The whole job in r²SCAN+rVV10+U, with the crystal's run, took 219 minutes on a machine with 16 CPU cores. For each point the relaxation's driver returned the following. Its force is the largest on a free atom, after the crystal's are taken off.

| Point | Energy (eV) | Work added back (eV) | Largest force (eV/Å) | Surface energy (J/m²) | Expected further fall (J/m²) | Electronic cycles |
| --- | --- | --- | --- | --- | --- | --- |
| 1 | −549.5173 | −0.0265 | 0.184 | 0.2028 | 0.0077 | 20 |
| 2 | −549.5488 | −0.0408 | 0.052 | 0.1950 | 0.0012 | 22 |
| 3 | −549.5522 | −0.0420 | 0.035 | 0.1943 | 0.0008 | 13 |

At the lowest point, γ = (E_slab + W − N e_crystal)/2A = (−549.5522 + (−0.0420) − 42 × (−13.11305))/(2 × 47.58) = 0.01212 eV/Å², or 0.194 J/m². PET-OMat gave 0.107. The largest force on a held atom is 0.17 eV/Å. The relaxation ends here, since the forces on free atoms are under 0.04 eV/Å.

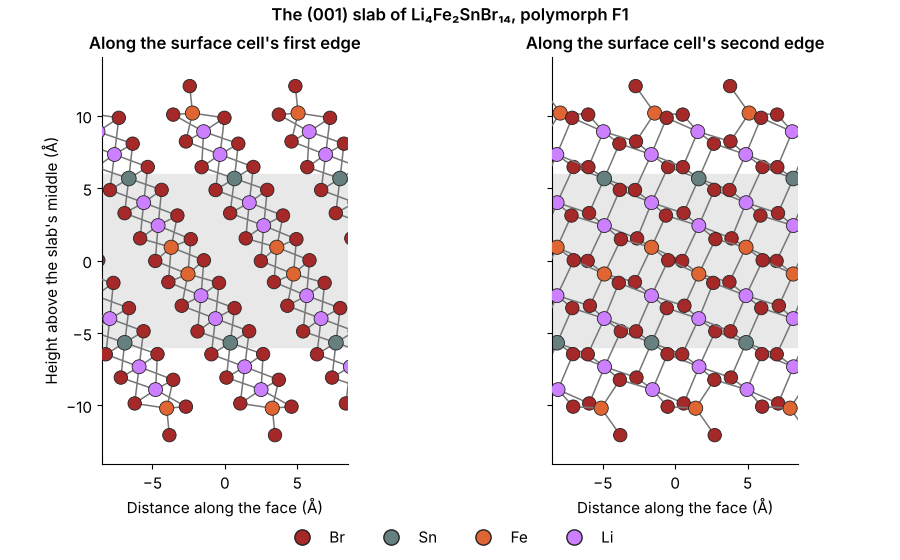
The (001) slab at its lowest point in DFT, seen edge on from two directions, with vacuum above and below. The grey band spans the atoms that were held where the crystal has them.

To test the thickness, the same cut is relaxed in PET-OMat with more repeats and a deeper skin of free atoms, in the cut's own symmetry. It returned:

| Atoms | Thickness (Å) | Energy (eV) | Crystal's energy per atom (eV) | γ (J/m²) |
| --- | --- | --- | --- | --- |
| 42 | 22.74 | −149.6236 | −3.577655 | 0.1074 |
| 63 | 34.08 | −224.7623 | −3.577655 | 0.1061 |
| 84 | 45.42 | −299.9026 | −3.577655 | 0.1045 |

To test the mesh, the first point is run again on 5×4×1, with the crystal on 5×4×3. The crystal's energy and then the slab's:

```
  FREE ENERGIE OF THE ION-ELECTRON SYSTEM (eV)
  ---------------------------------------------------
  free  energy   TOTEN  =      -275.37459131 eV

  energy  without entropy=     -275.37459131  energy(sigma->0) =     -275.37459131

  FREE ENERGIE OF THE ION-ELECTRON SYSTEM (eV)
  ---------------------------------------------------
  free  energy   TOTEN  =      -549.51818485 eV

  energy  without entropy=     -549.51818485  energy(sigma->0) =     -549.51818485
```

With −0.0248 eV of work added back, they give 0.2031 J/m² against 0.2028, a change of +0.0003.

Once relaxed it has Br outermost. The atom that moved most is Br 13, by 1.76 Å. The atoms are numbered in the order of VASP's output. In the table x and y lie in the face and z is the height above the slab's middle, all in Å. The move is from the atom's place in the crystal, and a positive outward move is away from the middle. Neighbours are counted out to the bonds' cutoffs.

| Atom | x | y | z | Move | Outward | Neighbours in the crystal, as cut and relaxed |
| --- | --- | --- | --- | --- | --- | --- |
| Li 1 | 1.575 | 2.553 | −8.907 | 0.122 | −0.017 | 6, 6, 5 |
| Li 2 | 4.887 | 1.418 | −7.329 | 0.037 | −0.012 | 6, 6, 6 |
| Li 3 | 4.908 | 6.692 | −4.003 | held |  | 6, 6, 6 |
| Li 4 | 1.646 | 5.697 | −2.421 | held |  | 6, 6, 6 |
| Li 5 | 4.902 | 2.731 | 2.421 | held |  | 6, 6, 6 |
| Li 6 | 1.640 | 1.736 | 4.003 | held |  | 6, 6, 6 |
| Li 7 | 1.661 | 7.010 | 7.329 | 0.037 | −0.012 | 6, 6, 6 |
| Li 8 | 4.973 | 5.875 | 8.907 | 0.122 | −0.017 | 6, 6, 5 |
| Fe 9 | 5.122 | 3.324 | −10.191 | 0.322 | −0.231 | 6, 4, 4 |
| Fe 10 | 4.904 | 4.793 | −0.923 | held |  | 6, 6, 6 |
| Fe 11 | 1.644 | 3.635 | 0.923 | held |  | 6, 6, 6 |
| Fe 12 | 1.426 | 5.104 | 10.191 | 0.322 | −0.231 | 6, 4, 4 |
| Br 13 | 3.805 | 3.511 | −12.052 | 1.758 | +0.684 | 3, 2, 1 |
| Br 14 | 0.531 | 4.653 | −10.084 | 0.232 | +0.222 | 3, 2, 2 |
| Br 15 | 5.946 | 1.114 | −9.862 | 0.118 | +0.056 | 3, 3, 3 |
| Br 16 | 3.831 | 3.776 | −8.231 | 0.075 | +0.002 | 3, 3, 3 |
| Br 17 | 2.686 | 0.157 | −8.076 | 0.027 | +0.009 | 3, 3, 3 |
| Br 18 | 6.046 | 6.410 | −6.467 | 0.010 | −0.001 | 3, 3, 3 |
| Br 19 | 0.543 | 2.690 | −6.456 | 0.024 | −0.003 | 3, 3, 3 |
| Br 20 | 2.714 | 5.453 | −4.885 | held |  | 3, 3, 3 |
| Br 21 | 3.764 | 1.726 | −4.876 | held |  | 3, 3, 3 |
| Br 22 | 0.591 | 0.719 | −3.278 | held |  | 3, 3, 3 |
| Br 23 | 5.899 | 4.364 | −3.116 | held |  | 3, 3, 3 |
| Br 24 | 3.906 | 6.937 | −1.537 | held |  | 3, 3, 3 |
| Br 25 | 2.790 | 3.440 | −1.482 | held |  | 3, 3, 3 |
| Br 26 | 6.055 | 2.535 | −0.024 | held |  | 3, 3, 3 |
| Br 27 | 0.493 | 5.893 | 0.024 | held |  | 3, 3, 3 |
| Br 28 | 3.758 | 4.988 | 1.482 | held |  | 3, 3, 3 |
| Br 29 | 2.642 | 1.491 | 1.537 | held |  | 3, 3, 3 |
| Br 30 | 0.650 | 4.064 | 3.116 | held |  | 3, 3, 3 |
| Br 31 | 5.958 | 0.415 | 3.278 | held |  | 3, 3, 3 |
| Br 32 | 2.785 | 6.702 | 4.876 | held |  | 3, 3, 3 |
| Br 33 | 3.834 | 2.975 | 4.885 | held |  | 3, 3, 3 |
| Br 34 | 6.005 | 5.738 | 6.456 | 0.024 | −0.003 | 3, 3, 3 |
| Br 35 | 0.502 | 2.018 | 6.467 | 0.010 | −0.001 | 3, 3, 3 |
| Br 36 | 3.863 | 0.978 | 8.076 | 0.027 | +0.009 | 3, 3, 3 |
| Br 37 | 2.717 | 4.652 | 8.231 | 0.075 | +0.002 | 3, 3, 3 |
| Br 38 | 0.602 | 7.314 | 9.862 | 0.118 | +0.055 | 3, 3, 3 |
| Br 39 | 6.017 | 3.775 | 10.084 | 0.232 | +0.222 | 3, 2, 2 |
| Br 40 | 2.743 | 4.917 | 12.052 | 1.758 | +0.684 | 3, 2, 1 |
| Sn 41 | 1.640 | 0.426 | −5.672 | held |  | 6, 6, 6 |
| Sn 42 | 4.908 | 0.709 | 5.672 | held |  | 6, 6, 6 |

These are the cut slab's bonds that have an atom within 2 Å of the outermost ones, with the same pairs of atoms after relaxing.

| Bond | Count | Mean and range as cut (Å) | Relaxed (Å) |
| --- | --- | --- | --- |
| Fe–Br | 8 | 2.506 (2.44 to 2.57) | 2.352 (2.29 to 2.39) |
| Li–Br | 4 | 2.704 (2.70 to 2.71) | 3.299 (2.62 to 3.97) |

The surface stress f is the face's pull on the crystal along it. VASP printed these stresses for the slab's lowest point and then for the crystal, where a negative one is tension. x and y are those of the coordinates above, in which the surface cell's edges are (6.524, 0.000) and (0.000, 7.293) Å.

```
  Direction    XX          YY          ZZ          XY          YZ          ZX
  in kB       0.39096    -0.72180    -1.09806    -0.26416     0.03461    -0.47799

  Direction    XX          YY          ZZ          XY          YZ          ZX
  in kB      -1.12665    -0.81583    -0.84357    -0.09613     0.04844    -0.20089
```

With the slab's cell of 1761.2 Å³, and the 1079.5 Å³ that its atoms fill in the crystal, f = −0.01 (σ_slab V_slab − σ_crystal V_crystal)/2A in N/m. So f_xx = −0.01 × (0.391 × 1761.2 − (−1.127) × 1079.5)/(2 × 47.58) = −0.20 N/m, and likewise f_yy = 0.04 and f_xy = 0.04. Its principal values are −0.21 and 0.05 N/m. A positive value means that the face would shrink, and each is the mean of the slab's two sides.

At point 2, one step from the lowest, the slab's stress was:

```
  Direction    XX          YY          ZZ          XY          YZ          ZX
  in kB       0.19348    -0.88646    -1.47831    -0.26223     0.24049    -0.38685
```

That step changes a principal value by at most 0.04 N/m.

At the starting geometry the slab's stress on the usual mesh, and then the slab's and the crystal's on the finer mesh, were:

```
  Direction    XX          YY          ZZ          XY          YZ          ZX
  in kB       0.30021    -0.90192    -1.72878    -0.20061     0.71874    -0.80011

  Direction    XX          YY          ZZ          XY          YZ          ZX
  in kB       0.27650    -0.92940    -1.73518    -0.19890     0.72053    -0.80293

  Direction    XX          YY          ZZ          XY          YZ          ZX
  in kB      -1.15868    -0.85113    -0.87175    -0.09939     0.05182    -0.20589
```

There f_xx, f_yy and f_xy are −0.18, 0.07 and 0.03 N/m on the usual mesh, and −0.18, 0.08 and 0.03 on the finer. The largest change of a principal value is 0.00 N/m.

The error bar of this face's principal stresses, in N/m, is 0.037 for the last step and 0.001 for the mesh, which combine as √(0.037² + 0.001²) = 0.037. It leaves out the thickness and the held atoms.

By Tersoff and Hamann's rule, an STM's current follows the density of the states between the Fermi level and the bias, at the tip. The tip is set to follow the density that those states have on average 2.5 Å above the outermost atom, or 8 times their largest near 5 Å if that is more. From VASP's partial densities the program returned:

| States | Window on the slab's zero (eV) | Levels in it | Density followed (e/Å³) | Lowest and highest tip (Å) | Corrugation (Å) |
| --- | --- | --- | --- | --- | --- |
| filled | −3.38 to −2.87 | 172 | 8.62e−05 | −1.61 and 3.12 | 4.73 |

The tip is kept between −2.0 and 5 Å. An image that rests on few levels depends on the k-mesh. A crystal with a gap would have to be doped, or be a thin film on a conductor, to be imaged.

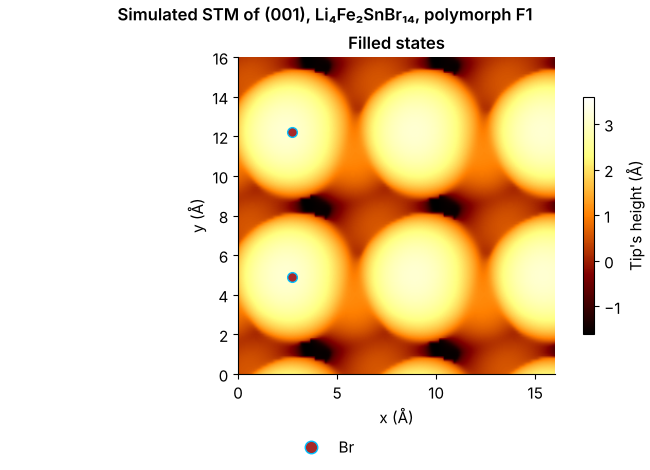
The (001) slab's upper side in a simulated constant-current STM, from its filled states within 0.5 eV of the gap. Heights are from the outermost atom, and the atoms within 1.2 Å of that are marked in the left half.

### What the slabs give

| Face | DFT (J/m²) | PET-OMat (J/m²) | Ratio | 2γ in DFT (meV/Å²) |
| --- | --- | --- | --- | --- |
| (011) | 0.105 | 0.102 | 1.03 | 13.1 |
| (010) | 0.168 | 0.114 | 1.47 | 20.9 |
| (001) | 0.194 | 0.107 | 1.81 | 24.2 |

The errors of (011) in J/m² are 0.001 for further relaxation, 0.000 for the thickness and 0.000 for the mesh, which combine as √(0.001² + 0.000² + 0.000²) = 0.001 (rounded up to 0.01). The errors of (010) in J/m² are 0.000 for further relaxation, 0.001 for the thickness and 0.000 for the mesh, which combine as √(0.000² + 0.001² + 0.000²) = 0.001 (rounded up to 0.01). The errors of (001) in J/m² are 0.001 for further relaxation, 0.003 for the thickness and 0.000 for the mesh, which combine as √(0.001² + 0.003² + 0.000²) = 0.003 (rounded up to 0.01). The mesh's was found on (001), and is taken for every face. The error bars cover further relaxation, the thickness and the mesh. They don't cover any difference between the slab's and the crystal's filling of the orbitals or the functional's own error.

The least work that parts the crystal along (011) is that of making two faces, 2γ = 0.209 J/m². A real crack takes more. Since that cut breaks no bond of the first shells, it is also the energy of peeling thick flakes apart there.

### Result

Of the 3 faces calculated in r²SCAN+rVV10+U, the lowest is (011) at 0.10 ± 0.01 J/m², with Br outermost. Its cut breaks no bond of the crystal's first shells. Making two such faces takes 2γ = 0.21 J/m², or 13 meV/Å². Next come (010) at 0.17 ± 0.01 and (001) at 0.19 ± 0.01 J/m². PET-OMat gives 0.10, 0.11 and 0.11 for these. The error bars cover further relaxation, the thickness and the mesh. They don't cover any difference between the slab's and the crystal's filling of the orbitals or the functional's own error. In PET-OMat the 14 faces run from 0.10 to 0.26 J/m².

By PET-OMat's energies the equilibrium crystal has the most area on (001) (32% of its area), (010) (22%) and (011) (21%), with a mean of 0.13 J/m².

### Limits

The faces are clean, in vacuum and at 0 K, and have the crystal's own composition. A rearrangement that one shake missed, a reconstruction in a larger cell, another termination or adsorbed molecules could lower them. In PET-OMat an atom moves over 2 Å on (101), which may be a reaction. DFT didn't check that, and the ranking depends on it. In PET-OMat the crystal itself gains by a distortion that fits the cell of (011), (1 −1 0) and (102), enough to make over a tenth of those energies. PET-OMat's γ is far from DFT's, so its ranking, its choice of cuts and the shape are unreliable, and no error bar covers that.

## Band edges against the vacuum of Li₄Fe₂SnBr₁₄, polymorph F1

### Set-up

The slabs are cut from polymorph F1, in its state F1-1, as DFT relaxed it. All the spins start parallel, as in the lowest order that fits the crystal's cell. No other order or filling of the orbitals was tried in the slabs. U is 2.2 eV on Fe, as calculated for this crystal. The crystal's cell and atoms were relaxed without U, and are kept. The slabs are those of the surface energies, with the same indices.

A crystal's levels have no zero of their own, so a slab ties them to the vacuum. A thin slab's own levels are moved by its faces and by confinement, so the crystal's edges are carried into it instead, by the potential at the cores of the atoms in its middle. The ionisation energy runs from the valence top to the vacuum, and the electron affinity from the conduction bottom. Both depend on the face, through its dipole.

### The crystal

In r²SCAN+rVV10+U on a 4×3×2 mesh, VASP printed the potential at each atom's core, and the levels at the k-points of the two edges:

```
 average (electrostatic) potential at core
       1 -44.0254       2 -44.0254       3 -44.1747       4 -44.1747       5 -97.6238
       6 -97.6238       7 -68.6248       8 -68.6248       9 -68.8420      10 -68.8420
      11 -68.4666      12 -68.4666      13 -68.6216      14 -68.6301      15 -68.6301
      16 -68.4750      17 -68.4750      18 -68.8439      19 -68.8439      20 -68.6216
      21 -85.6990

 spin component 2
 k-point     1 :       0.0000    0.0000    0.0000
  band No.  band energies     occupation 
     71      -0.0722      1.00000
     72      -0.0589      1.00000
     73       0.0593      1.00000
     74       1.9426      0.00000
     75       1.9837      0.00000
     76       2.0469      0.00000

 spin component 2
 k-point    13 :       0.5000    0.3333    0.5000
  band No.  band energies     occupation 
     71      -0.1982      1.00000
     72      -0.1623      1.00000
     73      -0.1476      1.00000
     74       1.9252      0.00000
     75       1.9821      0.00000
     76       2.0583      0.00000
```

The highest filled level is 0.059 eV and the lowest empty one 1.925, on the crystal's own zero. The gap on this mesh is 1.866 eV.

### The (011) face

The slab has 63 atoms in 3 repeats of the crystal, and as cut is 15.5 Å thick. No thicker one was run in DFT.

This is VASP's electrostatic energy of an electron, averaged over planes, on the slab's own zero. Each pair is a height above the slab's middle in Å and the energy in eV.

```
−14.37 4.673; −13.87 4.673; −13.37 4.673; −12.87 4.673; −12.37 4.673; −11.87 4.674; −11.37 4.674; −10.87 4.672; −10.37 4.666; −9.87 4.632; −9.37 4.454; −8.87 3.527; −8.37 −1.454; −7.87 −7.437; −7.37 −7.250; −6.87 −2.904; −6.37 −4.627; −5.87 −3.742; −5.37 −4.491; −4.87 −7.972; −4.37 −5.821; −3.87 1.854; −3.37 4.060; −2.87 4.078; −2.37 1.979; −1.87 −5.666; −1.37 −7.982; −0.87 −4.663; −0.37 −3.697; 0.13 −4.654; 0.63 −2.862; 1.13 −7.216; 1.63 −7.486; 2.13 −1.601; 2.63 3.491; 3.13 4.244; 3.63 3.358; 4.13 −2.232; 4.63 −7.627; 5.13 −6.950; 5.63 −2.785; 6.13 −4.729; 6.63 −3.535; 7.13 −5.011; 7.63 −7.979; 8.13 −5.266; 8.63 2.239; 9.13 4.189; 9.63 4.582; 10.13 4.656; 10.63 4.671; 11.13 4.673; 11.63 4.674; 12.13 4.673; 12.63 4.673; 13.13 4.673; 13.63 4.673; 14.13 4.673
```

The vacuum level, read 1.5 Å from the cell's edge, is 4.673 eV. It changes by 0.000 eV over the next 0.7 Å inward.

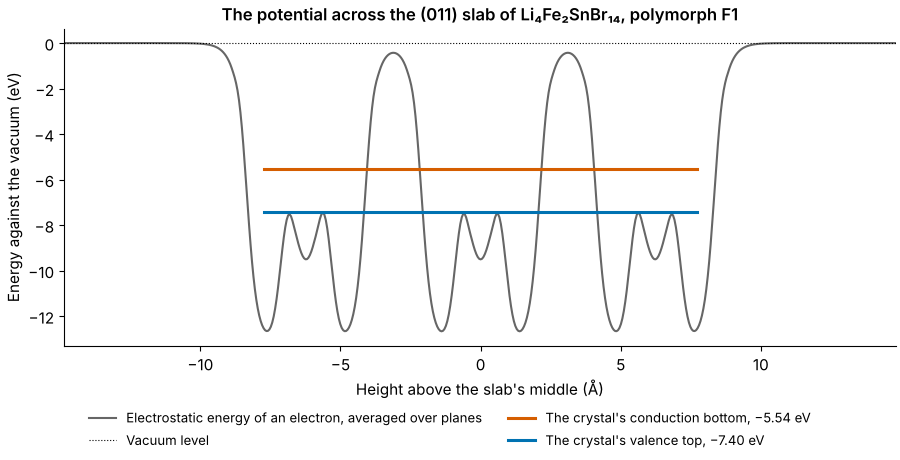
The potential across the (011) slab in r²SCAN+rVV10+U, with the crystal's band edges placed on it.

VASP printed the potential at each atom's core, and the levels at the k-points of the slab's highest filled one and its lowest empty one:

```
 average (electrostatic) potential at core
       1 -46.9673       2 -46.8335       3 -46.8313       4 -46.9840       5 -46.9657
       6 -46.8151       7 -46.8152       8 -46.9659       9 -46.9839      10 -46.8317
      11 -46.8335      12 -46.9674      13-100.4202      14-100.4168      15-100.4126
      16-100.4127      17-100.4167      18-100.4200      19 -71.3920      20 -71.4036
      21 -71.2328      22 -71.2537      23 -71.4061      24 -71.6159      25 -71.6158
      26 -71.6235      27 -71.6217      28 -71.4107      29 -71.2569      30 -71.2490
      31 -71.4117      32 -71.4041      33 -71.4058      34 -71.4102      35 -71.2503
      36 -71.2595      37 -71.4160      38 -71.6295      39 -71.6289      40 -71.6290
      41 -71.6296      42 -71.4160      43 -71.2596      44 -71.2502      45 -71.4101
      46 -71.4058      47 -71.4040      48 -71.4116      49 -71.2489      50 -71.2570
      51 -71.4108      52 -71.6218      53 -71.6235      54 -71.6158      55 -71.6158
      56 -71.4060      57 -71.2536      58 -71.2329      59 -71.4037      60 -71.3921
      61 -88.4994      62 -88.4858      63 -88.4994

 spin component 1
 k-point     1 :       0.0000    0.0000    0.0000
  band No.  band energies     occupation 
    247      -2.8300      1.00000
    248      -2.8072      1.00000
    249      -2.7660      1.00000
    250      -0.2106      0.00000
    251      -0.1737      0.00000
    252      -0.1458      0.00000

 spin component 2
 k-point     3 :       0.5000    0.0000    0.0000
  band No.  band energies     occupation 
    217      -2.9444      1.00000
    218      -2.9015      1.00000
    219      -2.9007      1.00000
    220      -0.8590      0.00000
    221      -0.8572      0.00000
    222      -0.8371      0.00000
```

The potential at each atom's core, in eV, is compared with that at the same site of the crystal. The atoms marked as inner give the shift between the two zeros, and the others show how far the face's influence reaches.

| Atom | Height (Å) | In the slab | In the crystal | Shift | Inner |
| --- | --- | --- | --- | --- | --- |
| Br 19 | −7.76 | −71.392 | −68.622 | −2.770 |  |
| Br 20 | −7.76 | −71.404 | −68.625 | −2.779 |  |
| Br 23 | −7.75 | −71.406 | −68.630 | −2.776 |  |
| Br 22 | −7.75 | −71.254 | −68.475 | −2.779 |  |
| Br 21 | −7.75 | −71.233 | −68.467 | −2.766 |  |
| Br 25 | −7.65 | −71.616 | −68.842 | −2.774 |  |
| Br 24 | −7.64 | −71.616 | −68.844 | −2.772 |  |
| Li 2 | −6.26 | −46.834 | −44.025 | −2.808 |  |
| Sn 61 | −6.24 | −88.499 | −85.699 | −2.800 |  |
| Fe 13 | −6.24 | −100.420 | −97.624 | −2.796 |  |
| Li 3 | −6.24 | −46.831 | −44.025 | −2.806 |  |
| Li 1 | −6.24 | −46.967 | −44.175 | −2.793 |  |
| Fe 14 | −6.20 | −100.417 | −97.624 | −2.793 |  |
| Li 4 | −6.18 | −46.984 | −44.175 | −2.809 |  |
| Br 26 | −4.78 | −71.624 | −68.842 | −2.782 |  |
| Br 27 | −4.77 | −71.622 | −68.844 | −2.778 |  |
| Br 28 | −4.73 | −71.411 | −68.630 | −2.781 |  |
| Br 31 | −4.72 | −71.412 | −68.625 | −2.787 |  |
| Br 32 | −4.72 | −71.404 | −68.622 | −2.782 |  |
| Br 30 | −4.71 | −71.249 | −68.467 | −2.782 |  |
| Br 29 | −4.71 | −71.257 | −68.475 | −2.782 |  |
| Br 33 | −1.53 | −71.406 | −68.622 | −2.784 | yes |
| Br 34 | −1.51 | −71.410 | −68.625 | −2.785 | yes |
| Br 35 | −1.51 | −71.250 | −68.467 | −2.784 | yes |
| Br 36 | −1.51 | −71.260 | −68.475 | −2.785 | yes |
| Br 37 | −1.51 | −71.416 | −68.630 | −2.786 | yes |
| Br 38 | −1.44 | −71.629 | −68.844 | −2.786 | yes |
| Br 39 | −1.44 | −71.629 | −68.842 | −2.787 | yes |
| Li 5 | −0.01 | −46.966 | −44.175 | −2.791 | yes |
| Fe 15 | −0.01 | −100.413 | −97.624 | −2.789 | yes |
| Li 6 | 0.00 | −46.815 | −44.025 | −2.790 | yes |
| Sn 62 | 0.00 | −88.486 | −85.699 | −2.787 | yes |
| Li 7 | 0.00 | −46.815 | −44.025 | −2.790 | yes |
| Fe 16 | 0.01 | −100.413 | −97.624 | −2.789 | yes |
| Li 8 | 0.01 | −46.966 | −44.175 | −2.791 | yes |
| Br 40 | 1.44 | −71.629 | −68.842 | −2.787 | yes |
| Br 41 | 1.44 | −71.630 | −68.844 | −2.786 | yes |
| Br 42 | 1.51 | −71.416 | −68.630 | −2.786 | yes |
| Br 43 | 1.51 | −71.260 | −68.475 | −2.785 | yes |
| Br 44 | 1.51 | −71.250 | −68.467 | −2.784 | yes |
| Br 45 | 1.51 | −71.410 | −68.625 | −2.785 | yes |
| Br 46 | 1.53 | −71.406 | −68.622 | −2.784 | yes |
| Br 50 | 4.71 | −71.257 | −68.475 | −2.782 |  |
| Br 49 | 4.71 | −71.249 | −68.467 | −2.782 |  |
| Br 47 | 4.72 | −71.404 | −68.622 | −2.782 |  |
| Br 48 | 4.72 | −71.412 | −68.625 | −2.787 |  |
| Br 51 | 4.73 | −71.411 | −68.630 | −2.781 |  |
| Br 52 | 4.77 | −71.622 | −68.844 | −2.778 |  |
| Br 53 | 4.78 | −71.624 | −68.842 | −2.782 |  |
| Li 9 | 6.18 | −46.984 | −44.175 | −2.809 |  |
| Fe 17 | 6.20 | −100.417 | −97.624 | −2.793 |  |
| Li 12 | 6.24 | −46.967 | −44.175 | −2.793 |  |
| Li 10 | 6.24 | −46.832 | −44.025 | −2.806 |  |
| Fe 18 | 6.24 | −100.420 | −97.624 | −2.796 |  |
| Sn 63 | 6.24 | −88.499 | −85.699 | −2.800 |  |
| Li 11 | 6.26 | −46.834 | −44.025 | −2.808 |  |
| Br 55 | 7.64 | −71.616 | −68.844 | −2.772 |  |
| Br 54 | 7.65 | −71.616 | −68.842 | −2.774 |  |
| Br 58 | 7.75 | −71.233 | −68.467 | −2.766 |  |
| Br 57 | 7.75 | −71.254 | −68.475 | −2.779 |  |
| Br 56 | 7.75 | −71.406 | −68.630 | −2.776 |  |
| Br 59 | 7.76 | −71.404 | −68.625 | −2.779 |  |
| Br 60 | 7.76 | −71.392 | −68.622 | −2.770 |  |

The 21 inner atoms' mean shift is −2.787 eV, with a scatter of 0.002.

So the crystal's valence top lies at 0.059 + (−2.787) = −2.728 eV on the slab's zero. The ionisation energy is 4.673 − (−2.728) = 7.401 eV. The electron affinity is that less the gap, 7.401 − 1.866 = 5.535 eV.

At each point of the relaxation the driver returned the mean vacuum level and the held cores' mean potential, in eV.

| Point | Vacuum | Cores | Difference |
| --- | --- | --- | --- |
| 1 | 4.681 | −70.346 | 75.027 |
| 2 | 4.673 | −70.327 | 75.000 |

For both energies the error in eV is 0.002 for the inner cores' scatter, 0.027 for the last step of the relaxation and 0.014 for the mesh, which combine as √(0.002² + 0.027² + 0.014²) = 0.030, with the mesh's taken from (001). The slab's highest filled level lies 0.04 eV below the crystal's valence top. Within the atoms' spheres it is 88% Br p and 11% Fe d, with 15% on the 44% of the atoms that lie within 2.5 Å of the outermost. The slab's lowest empty level lies 0.00 eV above the crystal's conduction bottom. Within the atoms' spheres it is 91% Fe d and 8% Br p, with 50% on the 44% of the atoms that lie within 2.5 Å of the outermost.

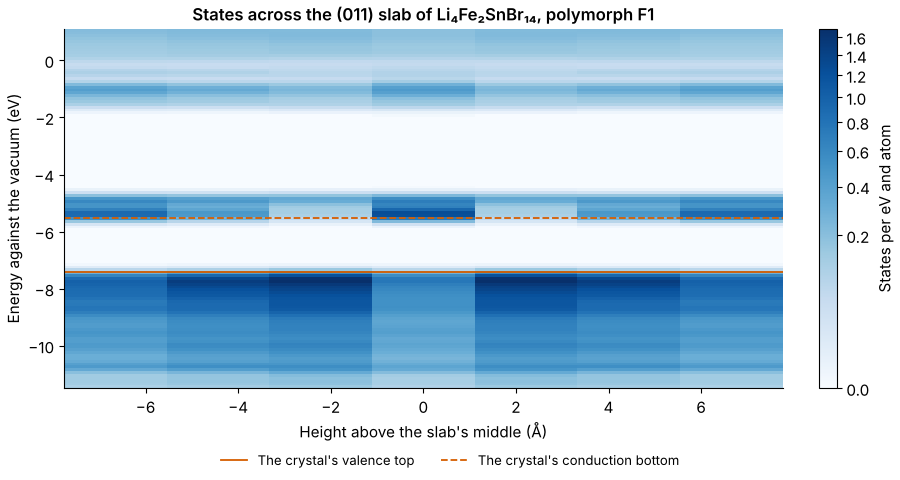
The density of states in slices across the (011) slab in r²SCAN+rVV10+U, counting only what lies within the atoms' spheres, with each atom shared between its two nearest slices. It comes from a 4×2×1 mesh with each level broadened by a Gaussian of 0.1 eV, so edges are blurred and a wide band can show false dips. The colour scale is stretched at its low end, so that faint states show.

These are the states per eV and atom near the edges, by slices of height in Å, for the upper half of the slab. Energies are in eV from the crystal's valence top.

| Energy | −1.1 to 1.1 | 1.1 to 3.3 | 3.3 to 5.5 | 5.5 to 7.8 |
| --- | --- | --- | --- | --- |
| −2.44 | 0.346 | 0.600 | 0.523 | 0.423 |
| −2.24 | 0.378 | 0.586 | 0.544 | 0.474 |
| −2.04 | 0.406 | 0.660 | 0.552 | 0.467 |
| −1.84 | 0.365 | 0.669 | 0.557 | 0.438 |
| −1.64 | 0.372 | 0.733 | 0.597 | 0.482 |
| −1.44 | 0.475 | 0.970 | 0.805 | 0.685 |
| −1.24 | 0.536 | 1.132 | 0.904 | 0.778 |
| −1.04 | 0.526 | 1.141 | 0.925 | 0.744 |
| −0.84 | 0.547 | 1.206 | 1.101 | 0.870 |
| −0.64 | 0.607 | 1.377 | 1.214 | 0.890 |
| −0.44 | 0.688 | 1.550 | 1.409 | 0.968 |
| −0.24 | 0.749 | 1.645 | 1.332 | 0.905 |
| −0.04 | 0.280 | 0.584 | 0.418 | 0.293 |
| 0.16 | 0.010 | 0.021 | 0.013 | 0.009 |
| 0.36 | 0.000 | 0.000 | 0.000 | 0.000 |
| 0.56 | 0.000 | 0.000 | 0.000 | 0.000 |
| 0.76 | 0.000 | 0.000 | 0.000 | 0.000 |
| 0.96 | 0.000 | 0.000 | 0.000 | 0.000 |
| 1.16 | 0.000 | 0.000 | 0.000 | 0.000 |
| 1.36 | 0.000 | 0.000 | 0.000 | 0.000 |
| 1.56 | 0.002 | 0.000 | 0.000 | 0.001 |
| 1.76 | 0.227 | 0.019 | 0.081 | 0.159 |
| 1.96 | 1.242 | 0.109 | 0.456 | 0.894 |
| 2.16 | 0.930 | 0.124 | 0.367 | 0.670 |
| 2.36 | 0.631 | 0.192 | 0.338 | 0.505 |
| 2.56 | 0.563 | 0.337 | 0.403 | 0.483 |
| 2.76 | 0.046 | 0.040 | 0.033 | 0.035 |
| 2.96 | 0.000 | 0.000 | 0.000 | 0.000 |
| 3.16 | 0.000 | 0.000 | 0.000 | 0.000 |
| 3.36 | 0.000 | 0.000 | 0.000 | 0.000 |
| 3.56 | 0.000 | 0.000 | 0.000 | 0.000 |
| 3.76 | 0.000 | 0.000 | 0.000 | 0.000 |
| 3.96 | 0.000 | 0.000 | 0.000 | 0.000 |
| 4.16 | 0.000 | 0.000 | 0.000 | 0.000 |
| 4.36 | 0.000 | 0.000 | 0.000 | 0.000 |

### The (010) face

The slab has 42 atoms in 2 repeats of the crystal, and as cut is 14.1 Å thick. No thicker one was run in DFT.

This is VASP's electrostatic energy of an electron, averaged over planes, on the slab's own zero. Each pair is a height above the slab's middle in Å and the energy in eV.

```
−13.70 3.907; −13.20 3.907; −12.70 3.907; −12.20 3.907; −11.70 3.906; −11.20 3.906; −10.70 3.904; −10.20 3.899; −9.70 3.874; −9.20 3.742; −8.70 3.026; −8.20 1.663; −7.70 0.483; −7.20 0.229; −6.70 −0.887; −6.20 −2.499; −5.70 −2.979; −5.20 −2.969; −4.70 −3.030; −4.20 −3.887; −3.70 −4.317; −3.20 −3.946; −2.70 −3.280; −2.20 −3.095; −1.70 −3.178; −1.20 −3.827; −0.70 −4.239; −0.20 −4.407; 0.30 −4.468; 0.80 −4.188; 1.30 −3.668; 1.80 −3.205; 2.30 −3.049; 2.80 −3.465; 3.30 −4.078; 3.80 −4.353; 4.30 −3.777; 4.80 −2.887; 5.30 −3.046; 5.80 −2.915; 6.30 −2.243; 6.80 −0.593; 7.30 0.225; 7.80 0.730; 8.30 1.848; 8.80 3.281; 9.30 3.785; 9.80 3.882; 10.30 3.901; 10.80 3.905; 11.30 3.906; 11.80 3.906; 12.30 3.907; 12.80 3.907; 13.30 3.907; 13.80 3.907
```

The vacuum level, read 1.5 Å from the cell's edge, is 3.907 eV. It changes by 0.000 eV over the next 0.7 Å inward.

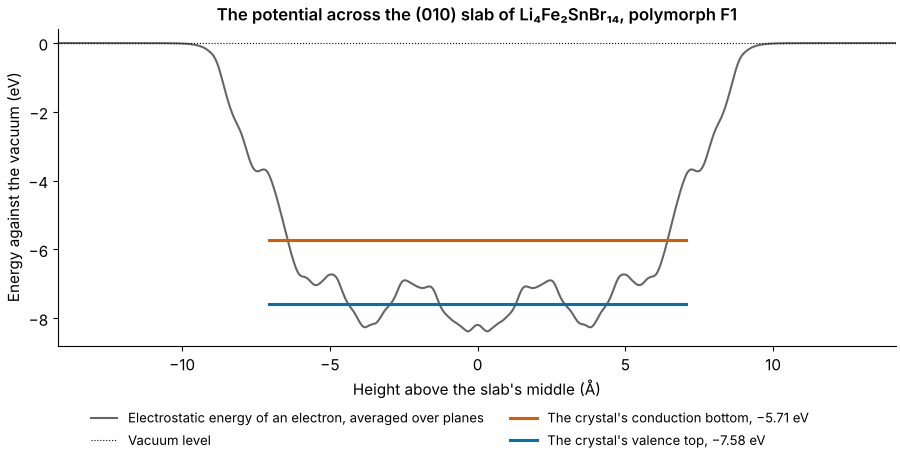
The potential across the (010) slab in r²SCAN+rVV10+U, with the crystal's band edges placed on it.

VASP printed the potential at each atom's core, and the levels at the k-points of the slab's highest filled one and its lowest empty one:

```
 average (electrostatic) potential at core
       1 -48.0851       2 -47.9037       3 -47.7621       4 -47.9208       5 -47.9201
       6 -47.7621       7 -47.9042       8 -48.0841       9-100.7340      10-101.3494
      11-101.3495      12-100.7340      13 -72.2740      14 -71.8192      15 -72.3493
      16 -72.0705      17 -72.3434      18 -72.3165      19 -72.3643      20 -72.4020
      21 -72.1950      22 -72.3565      23 -72.5624      24 -72.3412      25 -72.5652
      26 -72.1914      27 -72.1913      28 -72.5652      29 -72.3412      30 -72.5623
      31 -72.3565      32 -72.1951      33 -72.4020      34 -72.3643      35 -72.3166
      36 -72.3434      37 -72.0705      38 -72.3493      39 -71.8193      40 -72.2739
      41 -89.4559      42 -89.4559

 spin component 1
 k-point     4 :       0.0000    0.5000    0.0000
  band No.  band energies     occupation 
    164      -3.6819      1.00000
    165      -3.6806      1.00000
    166      -3.6716      1.00000
    167      -1.1392      0.00000
    168      -1.1278      0.00000
    169       2.1839      0.00000

 spin component 2
 k-point     3 :       0.5000    0.0000    0.0000
  band No.  band energies     occupation 
    144      -3.8762      1.00000
    145      -3.7735      1.00000
    146      -3.7698      1.00000
    147      -1.7752      0.00000
    148      -1.7638      0.00000
    149      -1.6387      0.00000
```

The potential at each atom's core, in eV, is compared with that at the same site of the crystal. The atoms marked as inner give the shift between the two zeros, and the others show how far the face's influence reaches.

| Atom | Height (Å) | In the slab | In the crystal | Shift | Inner |
| --- | --- | --- | --- | --- | --- |
| Br 14 | −7.99 | −71.819 | −68.842 | −2.977 |  |
| Br 13 | −7.14 | −72.274 | −68.467 | −3.807 |  |
| Fe 9 | −6.42 | −100.734 | −97.624 | −3.110 |  |
| Br 15 | −5.94 | −72.349 | −68.625 | −3.725 |  |
| Br 16 | −5.69 | −72.070 | −68.844 | −3.227 |  |
| Li 1 | −5.62 | −48.085 | −44.175 | −3.910 |  |
| Br 17 | −4.93 | −72.343 | −68.622 | −3.722 |  |
| Li 2 | −4.75 | −47.904 | −44.025 | −3.878 |  |
| Br 18 | −4.50 | −72.317 | −68.475 | −3.842 |  |
| Br 19 | −3.91 | −72.364 | −68.630 | −3.734 |  |
| Sn 41 | −3.65 | −89.456 | −85.699 | −3.757 |  |
| Br 20 | −3.39 | −72.402 | −68.630 | −3.772 |  |
| Br 21 | −2.75 | −72.195 | −68.475 | −3.720 |  |
| Li 3 | −2.58 | −47.762 | −44.025 | −3.737 | yes |
| Br 22 | −2.37 | −72.356 | −68.622 | −3.735 | yes |
| Br 23 | −1.68 | −72.562 | −68.844 | −3.718 | yes |
| Li 4 | −1.54 | −47.921 | −44.175 | −3.746 | yes |
| Br 24 | −1.36 | −72.341 | −68.625 | −3.716 | yes |
| Br 25 | −0.74 | −72.565 | −68.842 | −3.723 | yes |
| Fe 10 | −0.60 | −101.349 | −97.624 | −3.726 | yes |
| Br 26 | −0.23 | −72.191 | −68.467 | −3.725 | yes |
| Br 27 | 0.23 | −72.191 | −68.467 | −3.725 | yes |
| Fe 11 | 0.60 | −101.350 | −97.624 | −3.726 | yes |
| Br 28 | 0.74 | −72.565 | −68.842 | −3.723 | yes |
| Br 29 | 1.36 | −72.341 | −68.625 | −3.716 | yes |
| Li 5 | 1.54 | −47.920 | −44.175 | −3.745 | yes |
| Br 30 | 1.68 | −72.562 | −68.844 | −3.718 | yes |
| Br 31 | 2.37 | −72.356 | −68.622 | −3.735 | yes |
| Li 6 | 2.58 | −47.762 | −44.025 | −3.737 | yes |
| Br 32 | 2.75 | −72.195 | −68.475 | −3.720 |  |
| Br 33 | 3.39 | −72.402 | −68.630 | −3.772 |  |
| Sn 42 | 3.65 | −89.456 | −85.699 | −3.757 |  |
| Br 34 | 3.91 | −72.364 | −68.630 | −3.734 |  |
| Br 35 | 4.50 | −72.317 | −68.475 | −3.842 |  |
| Li 7 | 4.75 | −47.904 | −44.025 | −3.879 |  |
| Br 36 | 4.93 | −72.343 | −68.622 | −3.722 |  |
| Li 8 | 5.62 | −48.084 | −44.175 | −3.909 |  |
| Br 37 | 5.69 | −72.070 | −68.844 | −3.227 |  |
| Br 38 | 5.94 | −72.349 | −68.625 | −3.725 |  |
| Fe 12 | 6.42 | −100.734 | −97.624 | −3.110 |  |
| Br 40 | 7.14 | −72.274 | −68.467 | −3.807 |  |
| Br 39 | 7.99 | −71.819 | −68.842 | −2.977 |  |

The 16 inner atoms' mean shift is −3.728 eV, with a scatter of 0.009.

So the crystal's valence top lies at 0.059 + (−3.728) = −3.669 eV on the slab's zero. The ionisation energy is 3.907 − (−3.669) = 7.576 eV. The electron affinity is that less the gap, 7.576 − 1.866 = 5.710 eV.

At each point of the relaxation the driver returned the mean vacuum level and the held cores' mean potential, in eV.

| Point | Vacuum | Cores | Difference |
| --- | --- | --- | --- |
| 1 | 3.955 | −69.984 | 73.939 |
| 2 | 3.907 | −69.881 | 73.788 |

For both energies the error in eV is 0.009 for the inner cores' scatter, 0.151 for the last step of the relaxation and 0.014 for the mesh, which combine as √(0.009² + 0.151² + 0.014²) = 0.152, with the mesh's taken from (001). The slab's highest filled level lies 0.00 eV below the crystal's valence top. Within the atoms' spheres it is 89% Br p and 10% Fe d, with 46% on the 29% of the atoms that lie within 2.5 Å of the outermost. The slab's lowest empty level lies 0.03 eV above the crystal's conduction bottom. Within the atoms' spheres it is 90% Fe d and 8% Br p, with under 1% on the 29% of the atoms that lie within 2.5 Å of the outermost.

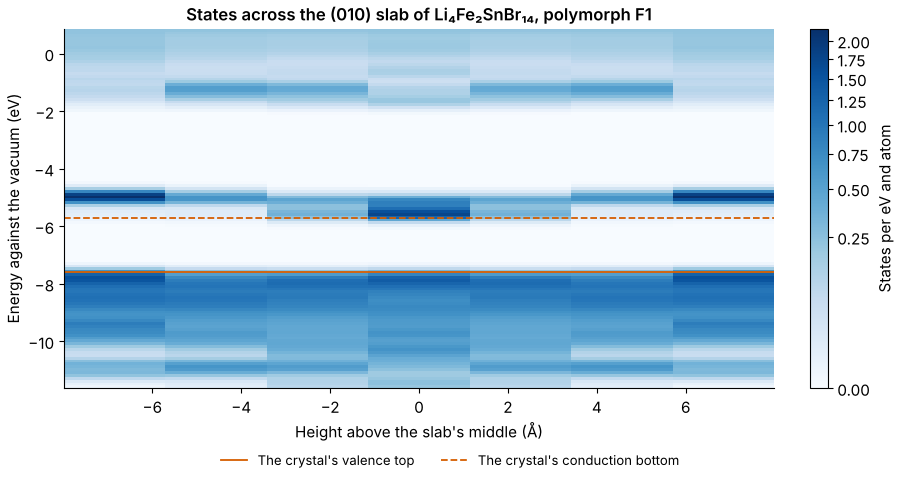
The density of states in slices across the (010) slab in r²SCAN+rVV10+U, counting only what lies within the atoms' spheres, with each atom shared between its two nearest slices. It comes from a 4×2×1 mesh with each level broadened by a Gaussian of 0.1 eV, so edges are blurred and a wide band can show false dips. The colour scale is stretched at its low end, so that faint states show.

These are the states per eV and atom near the edges, by slices of height in Å, for the upper half of the slab. Energies are in eV from the crystal's valence top.

| Energy | −1.1 to 1.1 | 1.1 to 3.4 | 3.4 to 5.7 | 5.7 to 8.0 |
| --- | --- | --- | --- | --- |
| −2.40 | 0.512 | 0.441 | 0.472 | 0.436 |
| −2.20 | 0.636 | 0.440 | 0.561 | 0.678 |
| −2.00 | 0.608 | 0.442 | 0.517 | 0.762 |
| −1.80 | 0.566 | 0.468 | 0.507 | 0.907 |
| −1.60 | 0.622 | 0.543 | 0.594 | 0.679 |
| −1.40 | 0.705 | 0.668 | 0.692 | 0.675 |
| −1.20 | 0.772 | 0.818 | 0.893 | 0.893 |
| −1.00 | 0.713 | 0.890 | 0.984 | 1.041 |
| −0.80 | 0.810 | 0.936 | 0.973 | 1.042 |
| −0.60 | 0.969 | 0.974 | 0.955 | 1.000 |
| −0.40 | 1.233 | 1.121 | 0.987 | 1.260 |
| −0.20 | 1.256 | 0.911 | 0.763 | 1.557 |
| 0.00 | 0.337 | 0.231 | 0.259 | 0.662 |
| 0.20 | 0.010 | 0.006 | 0.009 | 0.024 |
| 0.40 | 0.000 | 0.000 | 0.000 | 0.000 |
| 0.60 | 0.000 | 0.000 | 0.000 | 0.000 |
| 0.80 | 0.000 | 0.000 | 0.000 | 0.000 |
| 1.00 | 0.000 | 0.000 | 0.000 | 0.000 |
| 1.20 | 0.000 | 0.000 | 0.000 | 0.000 |
| 1.40 | 0.000 | 0.000 | 0.000 | 0.000 |
| 1.60 | 0.005 | 0.001 | 0.000 | 0.000 |
| 1.80 | 0.453 | 0.092 | 0.003 | 0.001 |
| 2.00 | 1.760 | 0.359 | 0.012 | 0.008 |
| 2.20 | 1.104 | 0.250 | 0.019 | 0.023 |
| 2.40 | 0.883 | 0.384 | 0.336 | 0.675 |
| 2.60 | 0.382 | 0.292 | 0.650 | 2.180 |
| 2.80 | 0.018 | 0.017 | 0.166 | 0.803 |
| 3.00 | 0.000 | 0.000 | 0.002 | 0.012 |
| 3.20 | 0.000 | 0.000 | 0.000 | 0.000 |
| 3.40 | 0.000 | 0.000 | 0.000 | 0.000 |
| 3.60 | 0.000 | 0.000 | 0.000 | 0.000 |
| 3.80 | 0.000 | 0.000 | 0.000 | 0.000 |
| 4.00 | 0.000 | 0.000 | 0.000 | 0.000 |
| 4.20 | 0.000 | 0.000 | 0.000 | 0.000 |

### The (001) face

The slab has 42 atoms in 2 repeats of the crystal, and as cut is 22.7 Å thick. No thicker one was run in DFT.

This is VASP's electrostatic energy of an electron, averaged over planes, on the slab's own zero. Each pair is a height above the slab's middle in Å and the energy in eV.

```
−18.01 4.809; −17.51 4.809; −17.01 4.808; −16.51 4.808; −16.01 4.808; −15.51 4.808; −15.01 4.807; −14.51 4.804; −14.01 4.789; −13.51 4.707; −13.01 4.300; −12.51 2.420; −12.01 1.582; −11.51 2.211; −11.01 2.303; −10.51 −2.463; −10.01 −5.159; −9.51 −2.647; −9.01 0.072; −8.51 −2.458; −8.01 −2.934; −7.51 −0.996; −7.01 −1.924; −6.51 −4.264; −6.01 −4.794; −5.51 −4.095; −5.01 −4.726; −4.51 −3.031; −4.01 −0.409; −3.51 −2.663; −3.01 −2.931; −2.51 −0.818; −2.01 −2.256; −1.51 −4.452; −1.01 −4.494; −0.51 −3.775; −0.01 −4.133; 0.49 −3.817; 0.99 −4.421; 1.49 −4.499; 1.99 −2.360; 2.49 −0.741; 2.99 −2.907; 3.49 −2.703; 3.99 −0.424; 4.49 −2.953; 4.99 −4.690; 5.49 −4.164; 5.99 −4.749; 6.49 −4.309; 6.99 −2.035; 7.49 −0.907; 7.99 −2.917; 8.49 −2.519; 8.99 0.052; 9.49 −2.518; 9.99 −5.143; 10.49 −2.635; 10.99 2.223; 11.49 2.255; 11.99 1.578; 12.49 2.361; 12.99 4.273; 13.49 4.702; 13.99 4.788; 14.49 4.804; 14.99 4.807; 15.49 4.808; 15.99 4.808; 16.49 4.808; 16.99 4.808; 17.49 4.809; 17.99 4.809
```

The vacuum level, read 1.5 Å from the cell's edge, is 4.808 eV. It changes by 0.000 eV over the next 0.7 Å inward.

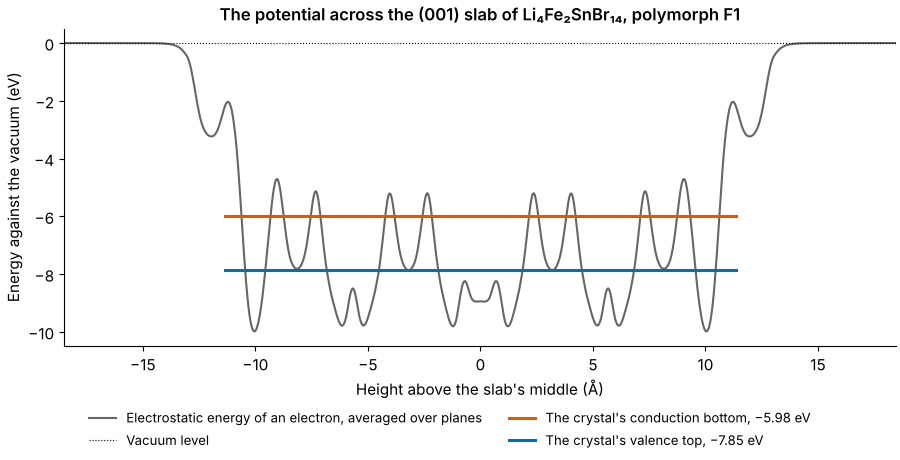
The potential across the (001) slab in r²SCAN+rVV10+U, with the crystal's band edges placed on it.

VASP printed the potential at each atom's core, and the levels at the k-points of the slab's highest filled one and its lowest empty one:

```
 average (electrostatic) potential at core
       1 -47.3680       2 -47.1816       3 -47.1251       4 -47.2780       5 -47.2777
       6 -47.1246       7 -47.1819       8 -47.3673       9 -99.9590      10-100.7238
      11-100.7239      12 -99.9589      13 -71.0564      14 -71.2957      15 -71.5132
      16 -71.5766      17 -71.6726      18 -71.6982      19 -71.7259      20 -71.7224
      21 -71.7305      22 -71.7285      23 -71.5631      24 -71.5729      25 -71.9428
      26 -71.9441      27 -71.9440      28 -71.9428      29 -71.5729      30 -71.5632
      31 -71.7284      32 -71.7305      33 -71.7224      34 -71.7259      35 -71.6982
      36 -71.6725      37 -71.5766      38 -71.5132      39 -71.2956      40 -71.0564
      41 -88.8002      42 -88.8002

 spin component 1
 k-point     1 :       0.0000    0.0000    0.0000
  band No.  band energies     occupation 
    164      -2.9956      1.00000
    165      -2.8832      1.00000
    166      -2.8798      1.00000
    167      -0.5444      0.00000
    168      -0.5107      0.00000
    169       2.7108      0.00000

 spin component 2
 k-point     6 :       0.5000    0.3333    0.0000
  band No.  band energies     occupation 
    144      -3.1931      1.00000
    145      -3.0136      1.00000
    146      -3.0130      1.00000
    147      -1.1737      0.00000
    148      -1.1175      0.00000
    149      -1.0428      0.00000
```

The potential at each atom's core, in eV, is compared with that at the same site of the crystal. The atoms marked as inner give the shift between the two zeros, and the others show how far the face's influence reaches.

| Atom | Height (Å) | In the slab | In the crystal | Shift | Inner |
| --- | --- | --- | --- | --- | --- |
| Br 13 | −12.05 | −71.056 | −68.844 | −2.212 |  |
| Fe 9 | −10.19 | −99.959 | −97.624 | −2.335 |  |
| Br 14 | −10.08 | −71.296 | −68.842 | −2.454 |  |
| Br 15 | −9.86 | −71.513 | −68.475 | −3.038 |  |
| Li 1 | −8.91 | −47.368 | −44.175 | −3.193 |  |
| Br 16 | −8.23 | −71.577 | −68.467 | −3.110 |  |
| Br 17 | −8.08 | −71.673 | −68.630 | −3.043 |  |
| Li 2 | −7.33 | −47.182 | −44.025 | −3.156 |  |
| Br 18 | −6.47 | −71.698 | −68.622 | −3.077 |  |
| Br 19 | −6.46 | −71.726 | −68.625 | −3.101 |  |
| Sn 41 | −5.67 | −88.800 | −85.699 | −3.101 | yes |
| Br 20 | −4.89 | −71.722 | −68.625 | −3.098 | yes |
| Br 21 | −4.88 | −71.731 | −68.622 | −3.109 | yes |
| Li 3 | −4.00 | −47.125 | −44.025 | −3.100 | yes |
| Br 22 | −3.28 | −71.728 | −68.630 | −3.098 | yes |
| Br 23 | −3.12 | −71.563 | −68.467 | −3.097 | yes |
| Li 4 | −2.42 | −47.278 | −44.175 | −3.103 | yes |
| Br 24 | −1.54 | −71.573 | −68.475 | −3.098 | yes |
| Br 25 | −1.48 | −71.943 | −68.842 | −3.101 | yes |
| Fe 10 | −0.92 | −100.724 | −97.624 | −3.100 | yes |
| Br 26 | −0.02 | −71.944 | −68.844 | −3.100 | yes |
| Br 27 | 0.02 | −71.944 | −68.844 | −3.100 | yes |
| Fe 11 | 0.92 | −100.724 | −97.624 | −3.100 | yes |
| Br 28 | 1.48 | −71.943 | −68.842 | −3.101 | yes |
| Br 29 | 1.54 | −71.573 | −68.475 | −3.098 | yes |
| Li 5 | 2.42 | −47.278 | −44.175 | −3.103 | yes |
| Br 30 | 3.12 | −71.563 | −68.467 | −3.097 | yes |
| Br 31 | 3.28 | −71.728 | −68.630 | −3.098 | yes |
| Li 6 | 4.00 | −47.125 | −44.025 | −3.099 | yes |
| Br 32 | 4.88 | −71.731 | −68.622 | −3.109 | yes |
| Br 33 | 4.89 | −71.722 | −68.625 | −3.098 | yes |
| Sn 42 | 5.67 | −88.800 | −85.699 | −3.101 | yes |
| Br 34 | 6.46 | −71.726 | −68.625 | −3.101 |  |
| Br 35 | 6.47 | −71.698 | −68.622 | −3.077 |  |
| Li 7 | 7.33 | −47.182 | −44.025 | −3.157 |  |
| Br 36 | 8.08 | −71.672 | −68.630 | −3.042 |  |
| Br 37 | 8.23 | −71.577 | −68.467 | −3.110 |  |
| Li 8 | 8.91 | −47.367 | −44.175 | −3.193 |  |
| Br 38 | 9.86 | −71.513 | −68.475 | −3.038 |  |
| Br 39 | 10.08 | −71.296 | −68.842 | −2.454 |  |
| Fe 12 | 10.19 | −99.959 | −97.624 | −2.335 |  |
| Br 40 | 12.05 | −71.056 | −68.844 | −2.212 |  |

The 22 inner atoms' mean shift is −3.100 eV, with a scatter of 0.003.

So the crystal's valence top lies at 0.059 + (−3.100) = −3.041 eV on the slab's zero. The ionisation energy is 4.808 − (−3.041) = 7.849 eV. The electron affinity is that less the gap, 7.849 − 1.866 = 5.983 eV.

To test the mesh, the slab's starting geometry is run on 4×3×1 and on 5×4×1. The cores' potentials and the planar averages, on each in turn:

```
 average (electrostatic) potential at core
       1 -47.3517       2 -47.2613       3 -47.2225       4 -47.3668       5 -47.3665
       6 -47.2220       7 -47.2619       8 -47.3518       9 -99.8771      10-100.8121
      11-100.8122      12 -99.8770      13 -70.9631      14 -71.2347      15 -71.4507
      16 -71.5309      17 -71.7220      18 -71.7669      19 -71.7978      20 -71.8132
      21 -71.8062      22 -71.8156      23 -71.6530      24 -71.6610      25 -72.0307
      26 -72.0323      27 -72.0322      28 -72.0308      29 -71.6610      30 -71.6530
      31 -71.8156      32 -71.8062      33 -71.8132      34 -71.7978      35 -71.7669
      36 -71.7220      37 -71.5310      38 -71.4506      39 -71.2347      40 -70.9630
      41 -88.8781      42 -88.8781

−17.01 4.877; −15.51 4.881; −14.01 4.862; −12.51 2.205; −11.01 2.171; −9.51 −2.064; −8.01 −2.932; −6.51 −4.295; −5.01 −4.811; −3.51 −2.751; −2.01 −2.346; −0.51 −3.864; 0.99 −4.511; 2.49 −0.830; 3.99 −0.512; 5.49 −4.243; 6.99 −2.035; 8.49 −2.742; 9.99 −4.901; 11.49 2.665; 12.99 4.134; 14.49 4.880; 15.99 4.879; 17.49 4.876

 average (electrostatic) potential at core
       1 -47.3552       2 -47.2651       3 -47.2267       4 -47.3715       5 -47.3711
       6 -47.2263       7 -47.2657       8 -47.3553       9 -99.8786      10-100.8172
      11-100.8173      12 -99.8785      13 -70.9656      14 -71.2379      15 -71.4535
      16 -71.5341      17 -71.7252      18 -71.7706      19 -71.8015      20 -71.8173
      21 -71.8102      22 -71.8200      23 -71.6577      24 -71.6660      25 -72.0359
      26 -72.0375      27 -72.0374      28 -72.0359      29 -71.6660      30 -71.6578
      31 -71.8200      32 -71.8102      33 -71.8173      34 -71.8015      35 -71.7706
      36 -71.7251      37 -71.5342      38 -71.4534      39 -71.2379      40 -70.9655
      41 -88.8819      42 -88.8819

−17.01 4.887; −15.51 4.889; −14.01 4.866; −12.51 2.205; −11.01 2.169; −9.51 −2.067; −8.01 −2.936; −6.51 −4.299; −5.01 −4.815; −3.51 −2.755; −2.01 −2.350; −0.51 −3.868; 0.99 −4.515; 2.49 −0.835; 3.99 −0.516; 5.49 −4.247; 6.99 −2.039; 8.49 −2.746; 9.99 −4.904; 11.49 2.663; 12.99 4.135; 14.49 4.886; 15.99 4.889; 17.49 4.887
```

The vacuum level less the inner cores' mean is 4.877 − (−71.554) = 76.431 eV on the first, and 4.887 − (−71.558) = 76.445 on the second.

At each point of the relaxation the driver returned the mean vacuum level and the held cores' mean potential, in eV.

| Point | Vacuum | Cores | Difference |
| --- | --- | --- | --- |
| 1 | 4.877 | −71.554 | 76.431 |
| 2 | 4.784 | −71.431 | 76.215 |
| 3 | 4.808 | −71.466 | 76.274 |

For both energies the error in eV is 0.003 for the inner cores' scatter, 0.059 for the last step of the relaxation and 0.014 for the mesh, which combine as √(0.003² + 0.059² + 0.014²) = 0.061. The slab's highest filled level lies 0.16 eV above the crystal's valence top. Within the atoms' spheres it is 90% Br p and 9% Fe d, with 78% on the 19% of the atoms that lie within 2.5 Å of the outermost. The slab's lowest empty level lies 0.00 eV above the crystal's conduction bottom. Within the atoms' spheres it is 91% Fe d and 8% Br p, with none on the 19% of the atoms that lie within 2.5 Å of the outermost.

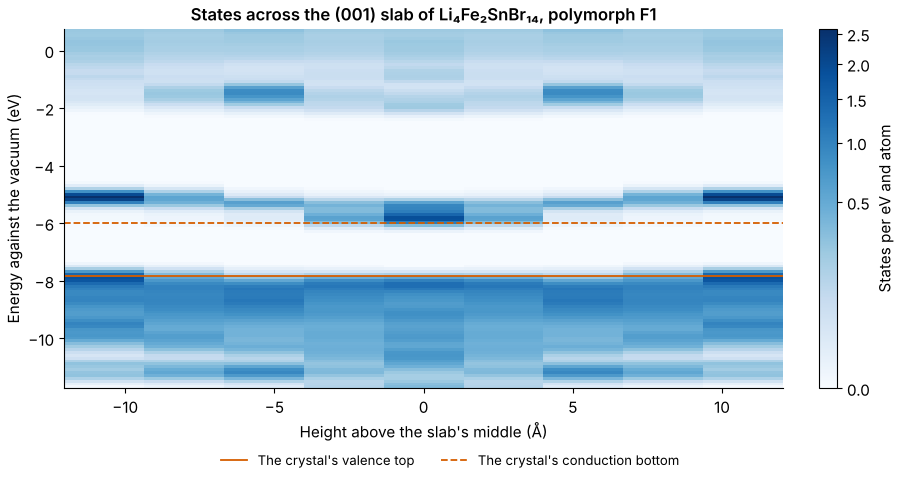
The density of states in slices across the (001) slab in r²SCAN+rVV10+U, counting only what lies within the atoms' spheres, with each atom shared between its two nearest slices. It comes from a 4×3×1 mesh with each level broadened by a Gaussian of 0.1 eV, so edges are blurred and a wide band can show false dips. The colour scale is stretched at its low end, so that faint states show.

These are the states per eV and atom near the edges, by slices of height in Å, for the upper half of the slab. Energies are in eV from the crystal's valence top.

| Energy | −1.3 to 1.3 | 1.3 to 4.0 | 4.0 to 6.7 | 6.7 to 9.4 | 9.4 to 12.1 |
| --- | --- | --- | --- | --- | --- |
| −2.44 | 0.536 | 0.447 | 0.450 | 0.426 | 0.210 |
| −2.24 | 0.637 | 0.462 | 0.377 | 0.576 | 0.491 |
| −2.04 | 0.688 | 0.493 | 0.416 | 0.647 | 0.738 |
| −1.84 | 0.614 | 0.474 | 0.415 | 0.493 | 0.750 |
| −1.64 | 0.616 | 0.494 | 0.505 | 0.556 | 0.978 |
| −1.44 | 0.786 | 0.632 | 0.700 | 0.685 | 0.715 |
| −1.24 | 0.826 | 0.729 | 0.871 | 0.799 | 0.653 |
| −1.04 | 0.675 | 0.710 | 0.994 | 0.901 | 0.754 |
| −0.84 | 0.719 | 0.814 | 1.161 | 0.969 | 0.980 |
| −0.64 | 0.822 | 0.908 | 1.090 | 0.944 | 0.913 |
| −0.44 | 1.144 | 1.066 | 1.153 | 1.012 | 1.007 |
| −0.24 | 1.300 | 1.107 | 0.851 | 0.894 | 1.365 |
| −0.04 | 0.548 | 0.460 | 0.266 | 0.533 | 1.848 |
| 0.16 | 0.030 | 0.030 | 0.031 | 0.162 | 0.695 |
| 0.36 | 0.000 | 0.000 | 0.001 | 0.006 | 0.023 |
| 0.56 | 0.000 | 0.000 | 0.000 | 0.000 | 0.000 |
| 0.76 | 0.000 | 0.000 | 0.000 | 0.000 | 0.000 |
| 0.96 | 0.000 | 0.000 | 0.000 | 0.000 | 0.000 |
| 1.16 | 0.000 | 0.000 | 0.000 | 0.000 | 0.000 |
| 1.36 | 0.000 | 0.000 | 0.000 | 0.000 | 0.000 |
| 1.56 | 0.002 | 0.001 | 0.000 | 0.000 | 0.000 |
| 1.76 | 0.329 | 0.101 | 0.002 | 0.000 | 0.000 |
| 1.96 | 1.846 | 0.568 | 0.013 | 0.002 | 0.000 |
| 2.16 | 1.443 | 0.446 | 0.014 | 0.003 | 0.000 |
| 2.36 | 0.960 | 0.342 | 0.181 | 0.073 | 0.040 |
| 2.56 | 0.578 | 0.312 | 0.606 | 0.438 | 1.043 |
| 2.76 | 0.023 | 0.024 | 0.082 | 0.553 | 2.592 |
| 2.96 | 0.000 | 0.001 | 0.004 | 0.159 | 0.805 |
| 3.16 | 0.000 | 0.000 | 0.000 | 0.002 | 0.011 |
| 3.36 | 0.000 | 0.000 | 0.000 | 0.000 | 0.000 |
| 3.56 | 0.000 | 0.000 | 0.000 | 0.000 | 0.000 |
| 3.76 | 0.000 | 0.000 | 0.000 | 0.000 | 0.000 |
| 3.96 | 0.000 | 0.000 | 0.000 | 0.000 | 0.000 |
| 4.16 | 0.000 | 0.000 | 0.000 | 0.000 | 0.000 |
| 4.36 | 0.000 | 0.000 | 0.000 | 0.000 | 0.000 |

### The hybrid's correction

A semilocal functional usually puts a crystal's filled levels too high and its gap too narrow. The effect of the hybrid HSE06 is found on a thin slab of 21 atoms cut on (011) and relaxed in PET-OMat, and on the crystal. Each is run in both functionals at one geometry, cutoff (500 eV) and mesh, so that those errors cancel. The slab gives the move of the valence top against the vacuum, and the crystal the change of the gap. The hybrid has no U.

The thin slab in r²SCAN+rVV10+U, with its cycles, its levels at the two edges and its planar average:

```
       N       E                     dE             d eps       ncg     rms          rms(c)
DAV:   1    -0.274397619762E+03   -0.27440E+03   -0.38764E+00  2490   0.196E+01    0.526E+00
DAV:   2    -0.274137223636E+03    0.26040E+00   -0.79039E-01  2895   0.205E+01    0.221E+00
DAV:   3    -0.274125942108E+03    0.11282E-01   -0.21643E-01  3105   0.567E+00    0.182E+00
DAV:   4    -0.274123453755E+03    0.24884E-02   -0.39151E-02  2730   0.373E+00    0.136E+00
DAV:   5    -0.274119196952E+03    0.42568E-02   -0.45813E-02  2565   0.195E+00    0.610E-01
DAV:   6    -0.274120120219E+03   -0.92327E-03   -0.10975E-02  2925   0.159E+00    0.263E-01
DAV:   7    -0.274120068407E+03    0.51813E-04   -0.11111E-03  2835   0.532E-01    0.123E-01
DAV:   8    -0.274120323961E+03   -0.25555E-03   -0.58331E-04  2625   0.217E-01    0.497E-02
DAV:   9    -0.274120759801E+03   -0.43584E-03   -0.35253E-04  2805   0.167E-01    0.310E-02
DAV:  10    -0.274121362460E+03   -0.60266E-03   -0.20391E-04  2475   0.105E-01    0.245E-02
DAV:  11    -0.274121906233E+03   -0.54377E-03   -0.27321E-04  2370   0.880E-02    0.208E-02
DAV:  12    -0.274122173162E+03   -0.26693E-03   -0.21575E-04  2250   0.818E-02    0.183E-02
DAV:  13    -0.274122286022E+03   -0.11286E-03   -0.77019E-05  2205   0.544E-02    0.120E-02
DAV:  14    -0.274122337740E+03   -0.51719E-04   -0.97980E-05  2145   0.561E-02    0.776E-03
DAV:  15    -0.274122365767E+03   -0.28027E-04   -0.85912E-06  1470   0.506E-02    0.621E-03
DAV:  16    -0.274122399695E+03   -0.33928E-04   -0.34145E-05  1890   0.398E-02    0.514E-03
DAV:  17    -0.274122459721E+03   -0.60026E-04   -0.23134E-05  1845   0.304E-02    0.597E-03
DAV:  18    -0.274122519670E+03   -0.59949E-04   -0.37230E-06  1350   0.260E-02    0.334E-03
DAV:  19    -0.274122605261E+03   -0.85591E-04   -0.57074E-06  1425   0.348E-02    0.210E-03
DAV:  20    -0.274122644324E+03   -0.39062E-04   -0.39478E-06  1380   0.297E-02    0.125E-03
DAV:  21    -0.274122661229E+03   -0.16906E-04   -0.31565E-06  1350   0.306E-02    0.104E-03
DAV:  22    -0.274122676116E+03   -0.14887E-04   -0.34574E-06  1380   0.264E-02    0.931E-04
DAV:  23    -0.274122689825E+03   -0.13709E-04   -0.31080E-06  1335   0.285E-02    0.500E-04
DAV:  24    -0.274122691600E+03   -0.17749E-05   -0.25414E-06  1365   0.233E-02
   1 F= -.27412269E+03 E0= -.27412269E+03  d E =-.964108E-29  mag=    10.0000

 spin component 1
 k-point     1 :       0.0000    0.0000    0.0000
  band No.  band energies     occupation 
     81      -4.9306      1.00000
     82      -4.8651      1.00000
     83      -4.8276      1.00000
     84      -2.1969      0.00000
     85       1.0901      0.00000
     86       1.1370      0.00000

 spin component 2
 k-point     4 :       0.3333    0.5000    0.0000
  band No.  band energies     occupation 
     71      -5.0585      1.00000
     72      -4.9563      1.00000
     73      -4.8986      1.00000
     74      -2.8250      0.00000
     75      -2.7963      0.00000
     76      -2.7082      0.00000

−8.17 2.678; −7.67 2.678; −7.17 2.678; −6.67 2.678; −6.17 2.678; −5.67 2.678; −5.17 2.677; −4.67 2.676; −4.17 2.670; −3.67 2.638; −3.17 2.467; −2.67 1.572; −2.17 −3.272; −1.67 −9.373; −1.17 −9.259; −0.67 −4.786; −0.17 −6.547; 0.33 −5.832; 0.83 −6.010; 1.33 −9.884; 1.83 −8.188; 2.33 −0.615; 2.83 2.047; 3.33 2.558; 3.83 2.655; 4.33 2.673; 4.83 2.677; 5.33 2.677; 5.83 2.678; 6.33 2.678; 6.83 2.678; 7.33 2.678; 7.83 2.678; 8.33 2.678
```

The crystal in r²SCAN+rVV10+U:

```
       N       E                     dE             d eps       ncg     rms          rms(c)
DAV:   1    -0.275382749550E+03   -0.27538E+03   -0.37512E+00  5160   0.189E+01    0.481E+00
DAV:   2    -0.275206342054E+03    0.17641E+00   -0.65161E-01  5835   0.185E+01    0.207E+00
DAV:   3    -0.275202920381E+03    0.34217E-02   -0.16312E-01  6405   0.478E+00    0.172E+00
DAV:   4    -0.275202160795E+03    0.75959E-03   -0.28517E-02  5670   0.339E+00    0.125E+00
DAV:   5    -0.275203024899E+03   -0.86410E-03   -0.27576E-02  5595   0.157E+00    0.530E-01
DAV:   6    -0.275204337899E+03   -0.13130E-02   -0.56607E-03  5685   0.957E-01    0.238E-01
DAV:   7    -0.275204463863E+03   -0.12596E-03   -0.59315E-04  6105   0.291E-01    0.110E-01
DAV:   8    -0.275204299368E+03    0.16449E-03   -0.28220E-04  5640   0.170E-01    0.440E-02
DAV:   9    -0.275204230980E+03    0.68388E-04   -0.19836E-04  6045   0.149E-01    0.253E-02
DAV:  10    -0.275204232543E+03   -0.15627E-05   -0.89710E-06  3090   0.390E-02
   1 F= -.27520423E+03 E0= -.27520423E+03  d E =-.113702E-17  mag=    10.0000

 spin component 2
 k-point     1 :       0.0000    0.0000    0.0000
  band No.  band energies     occupation 
     71      -0.0703      1.00000
     72      -0.0569      1.00000
     73       0.0611      1.00000
     74       1.9535      0.00000
     75       1.9860      0.00000
     76       2.0488      0.00000

 spin component 2
 k-point     6 :       0.5000    0.0000    0.5000
  band No.  band energies     occupation 
     71      -0.1489      1.00000
     72      -0.1090      1.00000
     73      -0.1006      1.00000
     74       1.9365      0.00000
     75       1.9727      0.00000
     76       2.0796      0.00000
```

The thin slab in HSE06, with its cycles, its levels at the two edges and its planar average:

```
       N       E                     dE             d eps       ncg     rms          rms(c)
DAV:   1    -0.988822618783E+02   -0.98882E+02   -0.30703E+00  2930   0.430E+01    0.610E+00
DAV:   2    -0.986434975330E+02    0.23876E+00   -0.20091E+00  3320   0.271E+01    0.316E+00
DAV:   3    -0.986849779363E+02   -0.41480E-01   -0.91925E-01  3430   0.173E+01    0.262E+00
DAV:   4    -0.986584082950E+02    0.26570E-01   -0.23642E-01  3190   0.111E+01    0.163E+00
DAV:   5    -0.986676699746E+02   -0.92617E-02   -0.32692E-02  3180   0.148E+00    0.141E+00
DAV:   6    -0.986801257701E+02   -0.12456E-01   -0.41846E-02  3410   0.511E+00    0.157E+00
DAV:   7    -0.986576038661E+02    0.22522E-01   -0.38328E-02  3140   0.490E+00    0.706E-01
DAV:   8    -0.986614943910E+02   -0.38905E-02   -0.61452E-03  3120   0.574E-01    0.530E-01
DAV:   9    -0.986592420968E+02    0.22523E-02   -0.20477E-03  3460   0.102E+00    0.333E-01
DAV:  10    -0.986609400700E+02   -0.16980E-02   -0.53548E-04  3200   0.513E-01    0.367E-01
DAV:  11    -0.986599213413E+02    0.10187E-02   -0.27915E-04  3230   0.495E-01    0.277E-01
DAV:  12    -0.986599172190E+02    0.41223E-05   -0.12291E-04  2810   0.165E-01    0.217E-01
DAV:  13    -0.986598967384E+02    0.20481E-04   -0.70638E-05  2820   0.132E-01    0.168E-01
DAV:  14    -0.986598217400E+02    0.74998E-04   -0.98430E-05  2990   0.214E-01    0.102E-01
DAV:  15    -0.986598698706E+02   -0.48131E-04   -0.55321E-05  2950   0.103E-01    0.697E-02
DAV:  16    -0.986598962758E+02   -0.26405E-04   -0.11211E-05  1930   0.635E-02    0.502E-02
DAV:  17    -0.986599172802E+02   -0.21004E-04   -0.59007E-06  1880   0.414E-02    0.342E-02
DAV:  18    -0.986599328908E+02   -0.15611E-04   -0.22243E-06  1540   0.324E-02    0.246E-02
DAV:  19    -0.986599429858E+02   -0.10095E-04   -0.43915E-06  1680   0.284E-02    0.174E-02
DAV:  20    -0.986599515754E+02   -0.85897E-05   -0.46014E-06  1650   0.240E-02    0.122E-02
DAV:  21    -0.986599569007E+02   -0.53253E-05   -0.20333E-06  1600   0.181E-02    0.882E-03
DAV:  22    -0.986599623501E+02   -0.54494E-05   -0.20141E-06  1400   0.237E-02    0.472E-03
DAV:  23    -0.986599647772E+02   -0.24271E-05   -0.30295E-06  1660   0.158E-02    0.196E-03
DAV:  24    -0.986599677849E+02   -0.30077E-05   -0.10155E-06  1450   0.167E-02    0.823E-04
DAV:  25    -0.986599694551E+02   -0.16702E-05   -0.90256E-07  1580   0.142E-02
   1 F= -.98659969E+02 E0= -.98659969E+02  d E =-.178254E-23  mag=    10.0000

 spin component 2
 k-point     1 :       0.0000    0.0000    0.0000
  band No.  band energies     occupation 
     71      -5.4030      1.00000
     72      -5.3077      1.00000
     73      -5.2658      1.00000
     74      -2.5716      0.00000
     75      -2.5583      0.00000
     76      -2.5182      0.00000

 spin component 2
 k-point     4 :       0.3333    0.5000    0.0000
  band No.  band energies     occupation 
     71      -5.5082      1.00000
     72      -5.4162      1.00000
     73      -5.3163      1.00000
     74      -2.5858      0.00000
     75      -2.5455      0.00000
     76      -2.4583      0.00000

−8.17 2.671; −7.67 2.671; −7.17 2.671; −6.67 2.671; −6.17 2.671; −5.67 2.671; −5.17 2.671; −4.67 2.670; −4.17 2.664; −3.67 2.630; −3.17 2.457; −2.67 1.560; −2.17 −3.281; −1.67 −9.381; −1.17 −9.237; −0.67 −4.770; −0.17 −6.496; 0.33 −5.785; 0.83 −5.974; 1.33 −9.872; 1.83 −8.175; 2.33 −0.631; 2.83 2.036; 3.33 2.549; 3.83 2.648; 4.33 2.667; 4.83 2.671; 5.33 2.671; 5.83 2.671; 6.33 2.671; 6.83 2.671; 7.33 2.671; 7.83 2.671; 8.33 2.671
```

The crystal in HSE06:

```
       N       E                     dE             d eps       ncg     rms          rms(c)
DAV:   1    -0.986852283244E+02   -0.98685E+02   -0.35871E+00  5580   0.468E+01    0.582E+00
DAV:   2    -0.985251530086E+02    0.16008E+00   -0.17106E+00  6090   0.259E+01    0.311E+00
DAV:   3    -0.985537298549E+02   -0.28577E-01   -0.74754E-01  6525   0.173E+01    0.251E+00
DAV:   4    -0.985253626084E+02    0.28367E-01   -0.25854E-01  5640   0.125E+01    0.155E+00
DAV:   5    -0.985362492257E+02   -0.10887E-01   -0.42218E-02  6285   0.279E+00    0.116E+00
DAV:   6    -0.985267650822E+02    0.94841E-02   -0.46995E-02  6465   0.548E+00    0.110E+00
DAV:   7    -0.985245454854E+02    0.22196E-02   -0.24021E-02  6210   0.409E+00    0.183E-01
DAV:   8    -0.985258230549E+02   -0.12776E-02   -0.36660E-03  5625   0.336E-01    0.131E-01
DAV:   9    -0.985257693486E+02    0.53706E-04   -0.24036E-04  6360   0.174E-01    0.917E-02
DAV:  10    -0.985256526029E+02    0.11675E-03   -0.54904E-04  6240   0.578E-01    0.441E-02
DAV:  11    -0.985256748785E+02   -0.22276E-04   -0.78577E-05  5880   0.124E-01    0.265E-02
DAV:  12    -0.985256573712E+02    0.17507E-04   -0.24198E-05  5070   0.825E-02    0.910E-03
DAV:  13    -0.985256582626E+02   -0.89134E-06   -0.16510E-05  5040   0.383E-02
   1 F= -.98525658E+02 E0= -.98525658E+02  d E =-.598214E-77  mag=    10.0000

 spin component 2
 k-point     1 :       0.0000    0.0000    0.0000
  band No.  band energies     occupation 
     71      -0.4573      1.00000
     72      -0.4440      1.00000
     73      -0.3278      1.00000
     74       2.1927      0.00000
     75       2.2473      0.00000
     76       2.3010      0.00000

 spin component 2
 k-point     6 :       0.5000    0.0000    0.5000
  band No.  band energies     occupation 
     71      -0.5764      1.00000
     72      -0.5407      1.00000
     73      -0.5229      1.00000
     74       2.1796      0.00000
     75       2.2172      0.00000
     76       2.3510      0.00000
```

| eV | r²SCAN+rVV10+U | HSE06 |
| --- | --- | --- |
| Slab (3×2×1): vacuum level | 2.678 | 2.671 |
| Slab: highest filled level | −4.828 | −5.266 |
| Slab: their difference | 7.506 | 7.937 |
| Crystal (2×2×2): highest filled level | 0.061 | −0.328 |
| Crystal: lowest empty level | 1.937 | 2.180 |
| Crystal: gap on that mesh | 1.876 | 2.508 |

HSE06 changes the ionisation energy by 7.937 − 7.506 = +0.431 eV, and the gap by +0.632 eV, to 2.50. The electron affinity therefore changes by −0.201 eV. These changes are applied to every face, which assumes that the thin slab's levels respond as the crystal's do. As a test, the thin slab's own gap goes from 2.003 to 2.680 eV, a change that differs from the crystal's by 0.045 eV. That is taken as the error of the shift, though it tests the gap and not the valence top alone.

### The alignment

| Face | Ionisation energy, r²SCAN+rVV10+U (eV) | Electron affinity (eV) | Ionisation energy, shifted by HSE06 (eV) | Electron affinity (eV) |
| --- | --- | --- | --- | --- |
| (011) | 7.40 | 5.54 | 7.83 | 5.33 |
| (010) | 7.58 | 5.71 | 8.01 | 5.51 |
| (001) | 7.85 | 5.98 | 8.28 | 5.78 |

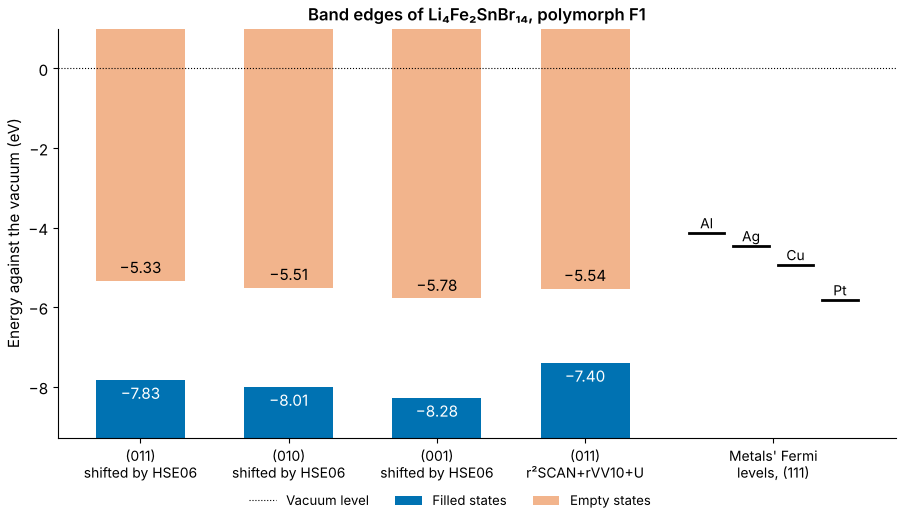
The band edges against the vacuum, face by face, beside the Fermi levels of metals as calculated in r²SCAN+rVV10.

In r²SCAN+rVV10+U the (011) slab has no state as much as 0.15 eV inside the crystal's gap, on its k-mesh.

By the Schottky–Mott rule a metal of work function Φ has a barrier of Φ less the affinity for electrons, and of the ionisation energy less Φ for holes. A negative barrier means that carriers spill in. Real interfaces have states of their own, which draw the barriers toward a common value. The metals' work functions come from (111) slabs, calculated in r²SCAN+rVV10 by the same method. For each, the Fermi level and the planar average were:

```
Al, 9 layers, 20×20×1 mesh

 E-fermi :   4.0038     XC(G=0):  -7.6679     alpha+bet : -9.9940

−14.64 8.146; −13.14 8.146; −11.64 8.032; −10.14 3.371; −8.64 −3.695; −7.14 −11.490; −5.64 3.044; −4.14 −6.661; −2.64 −9.401; −1.14 3.188; 0.36 −9.142; 1.86 −6.858; 3.36 3.047; 4.86 −11.383; 6.36 −4.547; 7.86 2.814; 9.36 −13.411; 10.86 7.278; 12.36 8.130; 13.86 8.147; 15.36 8.145
```

So Al has 8.146 − (4.004) = 4.14 eV.

```
Ag, 9 layers, 20×20×1 mesh

 E-fermi :   3.0705     XC(G=0):  -8.9833     alpha+bet : -6.3007

−15.12 7.538; −13.62 7.537; −12.12 7.489; −10.62 5.384; −9.12 −10.134; −7.62 −4.396; −6.12 2.654; −4.62 −13.264; −3.12 0.235; −1.62 −0.237; −0.12 −13.071; 1.38 2.918; 2.88 −5.026; 4.38 −9.917; 5.88 3.656; 7.38 −9.875; 8.88 −4.741; 10.38 3.585; 11.88 7.450; 13.38 7.536; 14.88 7.538
```

So Ag has 7.538 − (3.070) = 4.47 eV.

```
Cu, 10 layers, 22×22×1 mesh

 E-fermi :   1.7365     XC(G=0):  -9.4817     alpha+bet : -7.3724

−14.81 6.679; −13.31 6.674; −11.81 6.627; −10.31 4.255; −8.81 −5.879; −7.31 −8.695; −5.81 −1.137; −4.31 0.255; −2.81 −7.567; −1.31 −7.301; 0.19 0.661; 1.69 −1.623; 3.19 −9.003; 4.69 −5.147; 6.19 1.355; 7.69 −3.765; 9.19 −9.046; 10.69 5.743; 12.19 6.656; 13.69 6.675; 15.19 6.680
```

So Cu has 6.679 − (1.736) = 4.94 eV.

```
Pt, 9 layers, 20×20×1 mesh

 E-fermi :   4.3449     XC(G=0): -10.1580     alpha+bet : -9.2344

−14.69 10.172; −13.19 10.170; −11.69 10.127; −10.19 6.765; −8.69 −10.223; −7.19 −10.721; −5.69 3.965; −4.19 −12.144; −2.69 −10.215; −1.19 3.995; 0.31 −12.902; 1.81 −9.117; 3.31 3.831; 4.81 −13.684; 6.31 −8.427; 7.81 4.113; 9.31 −14.334; 10.81 9.616; 12.31 10.164; 13.81 10.171; 15.31 10.172
```

So Pt has 10.172 − (4.345) = 5.83 eV.

The barriers are those on (011) in the HSE06-shifted levels, whose ionisation energy is 7.83 eV and affinity 5.33 eV. Another face's differ as its edges do.

| Metal | Φ on (111) (eV) | Barrier for electrons (eV) | Barrier for holes (eV) |
| --- | --- | --- | --- |
| Al | 4.14 | −1.19 | 3.69 |
| Ag | 4.47 | −0.87 | 3.36 |
| Cu | 4.94 | −0.39 | 2.89 |
| Pt | 5.83 | 0.49 | 2.00 |

### Wall times

VASP, r²SCAN+rVV10+U: the crystal of 21 atoms on a 4×3×2 mesh took 9 minutes on a machine with 60 CPU cores. VASP, HSE06 and r²SCAN+rVV10+U together: the crystal of 21 atoms on a 2×2×2 mesh took 12 minutes on a machine with 60 CPU cores.

### Result

On (011), the lowest of the faces that give band edges in DFT, the ionisation energy is 7.83 ± 0.05 eV and the electron affinity 5.33 ± 0.05 eV in the HSE06-shifted levels, with a gap of 2.50 eV. The error in eV is 0.002 for the inner cores' scatter, 0.027 for the last step of the relaxation, 0.014 for the mesh and 0.045 for the hybrid's shift, which combine as √(0.002² + 0.027² + 0.014² + 0.045²) = 0.054, and leaves out the functional's own. In r²SCAN+rVV10+U they are 7.40 and 5.54 eV. In the HSE06-shifted levels they are 8.01 and 5.51 eV on (010) and 8.28 and 5.78 eV on (001).

By the Schottky–Mott rule, which ignores the interface's own states, the barrier for electrons from Al is none, and that for holes from Pt is 2.00 eV. Water's redox levels weren't simulated, so nothing is claimed about splitting it.

### Limits

The faces are clean and in vacuum. Water, adsorbates or another termination add dipoles, which would move these levels. Spin–orbit coupling is left out, and would move an edge that lies on a heavy element. An edge that lies in a shell with a U moves with that U, whose own error isn't in the bar, and multiplets are left out.

## Adsorption of small molecules on Li₄Fe₂SnBr₁₄, polymorph F1

### Set-up

The slabs are cut from polymorph F1, in its state F1-1, as DFT relaxed it. Its indices are those of the surface energies.

The adsorption energy is E = E_both − E_slab − E_molecule, which is negative where the molecule binds. It bears on how the crystal takes to air, and on its use as a sensor or a catalyst.

The face is (001), on its best cut. It is in a slab of 42 atoms whose surface cell is 6.52 by 7.29 Å at 90.0°, with one molecule in it. The sites are searched in PET-MAD, an open machine-learned potential trained on r²SCAN, with the D3 dispersion correction added. In each try the molecule is turned at random, lowered at a random place until it touches, and relaxed together with 1 of the slab's atoms. Those over 4 Å under the top are held. So are the magnetic atoms and their nearest neighbours, out to 1.15 times each one's shortest distance, where PET-OMat had relaxed them, since PET-MAD has no spin. Any binding to them is therefore unsure, in either direction. Water is also started split, as OH and H. A molecule counts as split if its own bonds have changed. After each try the molecule is taken away and the face relaxed again. If that lies over 0.05 eV under the clean face, the molecule has also set off a change of the face, and E_slab is the changed face's energy. A try doesn't count if it gains over 6 eV, if it only swaps an H with the slab, or if the molecule or a piece of it ends over 4.5 Å from the slab.

### The search

PET-MAD returned −149.8865 eV for the clean slab, and the following for the molecules alone.

| Molecule | Energy (eV) | Bonds (Å) |
| --- | --- | --- |
| H₂O | −15.3019 | O–H 0.96, O–H 0.96 |
| CO₂ | −24.7570 | C–O 1.16, C–O 1.16 |
| CO | −16.0395 | O–C 1.13 |
| NH₃ | −20.7768 | N–H 1.01, N–H 1.01, N–H 1.01 |

#### H₂O

The contacts are the shortest distance from each of the molecule's elements to the slab, and name the molecule's atom first. The height is its mean above the face's outermost atom.

| Started | Ended | Energy (eV) | E_slab (eV) | Adsorption energy (eV) | Its bonds (Å) | Closest contacts (Å) | Height (Å) | Face's largest move (Å) | Counts |
| --- | --- | --- | --- | --- | --- | --- | --- | --- | --- |
| whole | whole | −165.8097 | −149.8865 | −0.621 | O–H 0.96, O–H 0.96 | O–Li 1.95, H–Br 2.35 | −0.91 | 0.65 | yes |
| split | whole | −165.8038 | −149.8865 | −0.615 | O–H 0.96, O–H 0.96 | O–Li 1.95, H–Br 2.40 | −0.92 | 0.77 | yes |
| whole | whole | −165.8031 | −149.8865 | −0.615 | O–H 0.96, O–H 0.97 | O–Li 1.96, H–Br 2.32 | −1.01 | 0.71 | yes |
| split | whole | −165.8025 | −149.8865 | −0.614 | O–H 0.96, O–H 0.97 | O–Li 1.96, H–Br 2.31 | −1.03 | 0.67 | yes |
| split | whole | −165.5498 | −149.8865 | −0.361 | O–H 0.96, O–H 0.96 | H–Br 2.70, O–Br 3.23 | −0.69 | 0.14 | yes |
| whole | whole | −165.5424 | −149.8865 | −0.354 | O–H 0.96, O–H 0.96 | H–Br 2.77, O–Br 3.29 | −0.67 | 0.09 | yes |
| whole | whole | −165.4720 | −149.8865 | −0.284 | O–H 0.96, O–H 0.96 | H–Br 2.82, O–Br 3.27 | 1.36 | 0.02 | yes |
| whole | whole | −165.4717 | −149.8865 | −0.283 | O–H 0.96, O–H 0.96 | H–Br 2.63, O–Fe 2.82 | 0.22 | 0.04 | yes |
| whole | whole | −165.4210 | −149.8865 | −0.233 | O–H 0.96, O–H 0.96 | H–Br 2.97, O–Br 3.88 | 1.06 | 0.02 | yes |
| whole | whole | −165.4154 | −149.8865 | −0.227 | O–H 0.96, O–H 0.96 | H–Br 2.88, O–Br 3.80 | 1.14 | 0.03 | yes |
| whole | whole | −165.4109 | −149.8865 | −0.222 | O–H 0.96, O–H 0.96 | H–Br 2.95, O–Br 3.73 | 0.94 | 0.01 | yes |
| whole | whole | −165.3998 | −149.8865 | −0.211 | O–H 0.96, O–H 0.96 | H–Br 3.03, O–Br 3.65 | 1.04 | 0.01 | yes |
| whole | whole | −165.3923 | −149.8865 | −0.204 | O–H 0.96, O–H 0.96 | H–Br 2.94, O–Br 3.59 | 0.80 | 0.05 | yes |
| whole | whole | −165.3892 | −149.8865 | −0.201 | O–H 0.96, O–H 0.96 | H–Br 3.13, O–Br 3.58 | 0.85 | 0.02 | yes |
| whole | whole | −165.3763 | −149.8865 | −0.188 | O–H 0.96, O–H 0.96 | H–Br 3.00, O–Br 3.80 | 2.14 | 0.02 | yes |
| whole | whole | −165.3630 | −149.8865 | −0.175 | O–H 0.96, O–H 0.96 | H–Br 2.93, O–Br 3.53 | 1.71 | 0.01 | yes |
| whole | whole | −165.3180 | −149.8865 | −0.130 | O–H 0.96, O–H 0.96 | H–Br 3.35, O–Br 3.83 | 2.24 | 0.02 | yes |
| split | split | −163.5265 | −149.8865 | 1.662 | O–H 0.96 | H–Br 1.49, O–Fe 2.01 | −0.15 | 0.04 | yes |
| split | split | −163.4428 | −149.8865 | 1.746 | O–H 0.97 | H–Br 1.48, O–Fe 1.97 | −1.63 | 0.26 | yes |
| split | split | −163.3633 | −149.8865 | 1.825 | O–H 0.97 | H–Br 1.48, O–Fe 1.98 | −2.14 | 0.28 | yes |
| split | split | −162.9751 | −149.8865 | 2.213 | O–H 0.96 | H–Br 1.50, O–Li 1.81 | −2.39 | 1.16 | yes |
| split | split | −162.5944 | −149.8865 | 2.594 | O–H 0.96 | H–Br 1.50, O–Li 1.79 | −1.66 | 0.32 | yes |
| split | split | −162.1373 | −149.8865 | 3.051 | O–H 0.97 | H–Br 1.46, O–Br 2.29 | −0.85 | 0.18 | yes, though still falling |
| split | split | −161.7625 | −149.8865 | 3.426 | O–H 0.97 | H–Br 1.47, O–Br 2.08 | 0.31 | 2.42 | yes |
| split | split | −161.5408 | −149.8865 | 3.648 | O–H 0.97 | H–Br 1.50, O–Br 2.20 | −2.02 | 0.51 | yes, though still falling |
| split | split | −161.4412 | −149.8865 | 3.747 | O–H 0.97 | H–Br 1.49, O–Br 2.05 | −0.27 | 0.39 | yes |
| split | split | −161.4391 | −149.8865 | 3.749 | O–H 0.97 | H–Br 1.49, O–Br 2.06 | 0.11 | 0.38 | yes |
| split | split | −159.9971 | −149.8865 | 5.191 | O–H 0.99 | H–Br 1.47, O–Br 2.25 | −2.52 | 0.39 | yes, though still falling |

#### CO₂

| Started | Ended | Energy (eV) | E_slab (eV) | Adsorption energy (eV) | Its bonds (Å) | Closest contacts (Å) | Height (Å) | Face's largest move (Å) | Counts |
| --- | --- | --- | --- | --- | --- | --- | --- | --- | --- |
| whole | whole | −175.0271 | −149.8865 | −0.384 | C–O 1.16, C–O 1.16 | C–Br 3.41, O–Br 3.46 | 0.26 | 0.03 | yes |
| whole | whole | −175.0259 | −149.8865 | −0.382 | C–O 1.16, C–O 1.16 | O–Br 3.31, C–Br 3.53 | 0.23 | 0.04 | yes |
| whole | whole | −174.9779 | −149.8865 | −0.334 | C–O 1.16, C–O 1.16 | C–Br 3.49, O–Br 3.54 | 0.42 | 0.01 | yes |
| whole | whole | −174.9586 | −149.8865 | −0.315 | C–O 1.16, C–O 1.16 | C–Br 3.51, O–Br 3.59 | 2.00 | 0.03 | yes |
| whole | whole | −174.9581 | −149.8865 | −0.315 | C–O 1.16, C–O 1.16 | O–Br 3.59, C–Br 3.83 | 2.01 | 0.02 | yes |
| whole | whole | −174.9483 | −149.8865 | −0.305 | C–O 1.16, C–O 1.16 | C–Br 3.57, O–Br 3.62 | 2.56 | 0.03 | yes |
| whole | whole | −174.9467 | −149.8865 | −0.303 | C–O 1.16, C–O 1.16 | O–Br 3.56, C–Br 3.57 | 1.55 | 0.02 | yes |
| whole | whole | −174.9448 | −149.8865 | −0.301 | C–O 1.16, C–O 1.16 | C–Br 3.48, O–Br 3.54 | 2.79 | 0.03 | yes |
| whole | whole | −174.9374 | −149.8865 | −0.294 | C–O 1.16, C–O 1.16 | O–Br 3.60, C–Br 3.67 | 1.39 | 0.03 | yes |
| whole | whole | −174.9335 | −149.8865 | −0.290 | C–O 1.16, C–O 1.16 | C–Br 3.53, O–Br 3.58 | 0.82 | 0.01 | yes |
| whole | whole | −174.9128 | −149.8865 | −0.269 | C–O 1.16, C–O 1.16 | O–Br 3.38, C–Br 3.71 | 2.37 | 0.03 | yes |
| whole | whole | −174.9104 | −149.8865 | −0.267 | C–O 1.16, C–O 1.16 | O–Br 3.68, C–Br 3.71 | 1.46 | 0.03 | yes |
| whole | whole | −174.9101 | −149.8865 | −0.267 | C–O 1.16, C–O 1.16 | O–Br 3.58, C–Br 4.06 | 3.05 | 0.02 | yes |
| whole | whole | −174.8669 | −149.8865 | −0.223 | C–O 1.16, C–O 1.16 | O–Br 3.74, C–Br 4.14 | 2.93 | 0.02 | yes |

#### CO

| Started | Ended | Energy (eV) | E_slab (eV) | Adsorption energy (eV) | Its bonds (Å) | Closest contacts (Å) | Height (Å) | Face's largest move (Å) | Counts |
| --- | --- | --- | --- | --- | --- | --- | --- | --- | --- |
| whole | whole | −166.0842 | −149.8865 | −0.158 | O–C 1.13 | C–Br 3.63, O–Br 3.63 | 0.00 | 0.02 | yes |
| whole | whole | −166.0553 | −149.8865 | −0.129 | O–C 1.13 | C–Br 3.37, O–Br 3.40 | 1.94 | 0.02 | yes |
| whole | whole | −166.0524 | −149.8865 | −0.126 | O–C 1.13 | C–Br 3.47, O–Br 3.83 | 1.28 | 0.02 | yes |
| whole | whole | −166.0502 | −149.8865 | −0.124 | O–C 1.13 | C–Br 3.56, O–Br 3.68 | 2.29 | 0.02 | yes |
| whole | whole | −166.0491 | −149.8865 | −0.123 | O–C 1.13 | C–Br 3.56, O–Br 3.67 | 0.85 | 0.02 | yes |
| whole | whole | −166.0410 | −149.8865 | −0.115 | O–C 1.12 | O–Br 3.57, C–Br 4.02 | 1.39 | 0.01 | yes |
| whole | whole | −166.0400 | −149.8865 | −0.114 | O–C 1.13 | O–Br 3.59, C–Br 3.62 | 1.50 | 0.03 | yes |
| whole | whole | −166.0371 | −149.8865 | −0.111 | O–C 1.13 | C–Br 3.69, O–Br 3.94 | 2.46 | 0.02 | yes |
| whole | whole | −166.0367 | −149.8865 | −0.111 | O–C 1.12 | C–Br 3.73, O–Br 3.83 | 1.38 | 0.02 | yes |
| whole | whole | −166.0332 | −149.8865 | −0.107 | O–C 1.13 | C–Br 3.54, O–Br 3.65 | 0.65 | 0.03 | yes |
| whole | whole | −166.0298 | −149.8865 | −0.104 | O–C 1.13 | C–Br 3.42, O–Br 3.54 | 1.50 | 0.03 | yes |
| whole | whole | −166.0058 | −149.8865 | −0.080 | O–C 1.13 | C–Br 3.56, O–Br 3.78 | 2.14 | 0.02 | yes |
| whole | whole | −166.0034 | −149.8865 | −0.077 | O–C 1.13 | C–Br 3.54, O–Br 3.57 | 2.06 | 0.01 | yes |
| whole | whole | −165.9912 | −149.8865 | −0.065 | O–C 1.12 | O–Br 3.54, C–Br 4.17 | 2.45 | 0.02 | yes |

#### NH₃

| Started | Ended | Energy (eV) | E_slab (eV) | Adsorption energy (eV) | Its bonds (Å) | Closest contacts (Å) | Height (Å) | Face's largest move (Å) | Counts |
| --- | --- | --- | --- | --- | --- | --- | --- | --- | --- |
| whole | whole | −171.4113 | −149.8865 | −0.748 | N–H 1.01, N–H 1.01, N–H 1.02 | N–Li 2.08, H–Li 2.61 | −0.80 | 0.96 | yes |
| whole | whole | −171.3045 | −149.8865 | −0.641 | N–H 1.01, N–H 1.01, N–H 1.01 | N–Fe 2.26, H–Br 2.65 | 0.09 | 0.11 | yes |
| whole | whole | −170.9401 | −149.8865 | −0.277 | N–H 1.01, N–H 1.01, N–H 1.01 | H–Br 3.03, N–Br 3.89 | −0.19 | 0.03 | yes |
| whole | whole | −170.9062 | −149.8865 | −0.243 | N–H 1.01, N–H 1.01, N–H 1.01 | H–Br 3.05, N–Br 3.63 | 0.68 | 0.02 | yes |
| whole | whole | −170.8984 | −149.8865 | −0.235 | N–H 1.01, N–H 1.01, N–H 1.01 | H–Br 3.26, N–Br 4.19 | 1.57 | 0.02 | yes |
| whole | whole | −170.8959 | −149.8865 | −0.233 | N–H 1.01, N–H 1.01, N–H 1.01 | H–Br 2.99, N–Br 3.89 | 1.14 | 0.02 | yes |
| whole | whole | −170.8911 | −149.8865 | −0.228 | N–H 1.01, N–H 1.01, N–H 1.01 | H–Br 3.23, N–Br 3.84 | 1.45 | 0.02 | yes |
| whole | whole | −170.8765 | −149.8865 | −0.213 | N–H 1.01, N–H 1.01, N–H 1.01 | H–Br 3.29, N–Br 3.85 | 0.86 | 0.01 | yes |
| whole | whole | −170.8758 | −149.8865 | −0.213 | N–H 1.01, N–H 1.01, N–H 1.01 | H–Br 3.31, N–Br 3.84 | 1.84 | 0.05 | yes |
| whole | whole | −170.8728 | −149.8865 | −0.210 | N–H 1.01, N–H 1.01, N–H 1.01 | H–Br 3.21, N–Br 3.76 | 0.65 | 0.02 | yes |
| whole | whole | −170.8597 | −149.8865 | −0.196 | N–H 1.01, N–H 1.01, N–H 1.01 | H–Br 3.17, N–Br 3.58 | 1.31 | 0.04 | yes |
| whole | whole | −170.8559 | −149.8865 | −0.193 | N–H 1.01, N–H 1.01, N–H 1.01 | H–Br 3.30, N–Br 4.00 | 2.37 | 0.02 | yes |
| whole | whole | −170.8462 | −149.8865 | −0.183 | N–H 1.01, N–H 1.01, N–H 1.01 | H–Br 3.24, N–Br 3.45 | 1.78 | 0.02 | yes |
| whole | whole | −170.8377 | −149.8865 | −0.174 | N–H 1.01, N–H 1.01, N–H 1.01 | H–Br 3.28, N–Br 3.87 | 1.42 | 0.04 | yes |

For the most strongly bound try, NH₃, E = −171.4113 − (−149.8865) − (−20.7768) = −0.748 eV. The whole search took 118 s on a machine with 60 CPU cores.

### The check in DFT

These lowest tries are run as they are in r²SCAN+rVV10+U, with a dipole correction, a 600 eV cutoff and a 3×3×1 mesh. Forces remain, since DFT relaxes nothing here and the held atoms never moved. All the spins start parallel, as in the lowest order that fits the crystal's cell. No other order or filling of the orbitals was tried in the slabs. U is 2.2 eV on Fe, as calculated for this crystal. The crystal's cell and atoms were relaxed without U, and are kept. For the clean slab VASP printed:

```
       N       E                     dE             d eps       ncg     rms          rms(c)
DAV:   1    -0.104722314403E+04   -0.10472E+04   -0.13833E+02  7800   0.226E+02    0.102E+02
DAV:   2    -0.249819205626E+04   -0.14510E+04   -0.15017E+04  8250   0.416E+02    0.176E+02
DAV:   3    -0.294203954599E+03    0.22040E+04   -0.49326E+03  7950   0.744E+02    0.731E+01
DAV:   4    -0.410389574894E+03   -0.11619E+03   -0.33178E+03  8190   0.261E+02    0.642E+01
DAV:   5    -0.558092883079E+03   -0.14770E+03   -0.18296E+03  8100   0.214E+02    0.437E+01
DAV:   6    -0.562267575370E+03   -0.41747E+01   -0.37105E+02  8355   0.118E+02    0.382E+01
DAV:   7    -0.552404717830E+03    0.98629E+01   -0.61174E+01  8220   0.711E+01    0.420E+01
DAV:   8    -0.551247640507E+03    0.11571E+01   -0.76142E+00  8040   0.285E+01    0.363E+01
DAV:   9    -0.551343643744E+03   -0.96003E-01   -0.45562E+00  7875   0.267E+01    0.286E+01
DAV:  10    -0.566613352208E+03   -0.15270E+02   -0.28701E+01  7860   0.798E+01    0.384E+01
DAV:  11    -0.567218840236E+03   -0.60549E+00   -0.11877E+01  7635   0.124E+01    0.389E+01
DAV:  12    -0.566443872805E+03    0.77497E+00   -0.81846E-01  8265   0.741E+00    0.392E+01
DAV:  13    -0.564562440390E+03    0.18814E+01   -0.12995E-01  7860   0.498E+00    0.388E+01
DAV:  14    -0.562434780207E+03    0.21277E+01   -0.39084E-01  7680   0.971E+00    0.372E+01
DAV:  15    -0.559085839470E+03    0.33489E+01   -0.23074E+00  7995   0.108E+01    0.220E+01
DAV:  16    -0.559209506134E+03   -0.12367E+00   -0.24522E-01  7410   0.399E+00    0.215E+01
DAV:  17    -0.560286783076E+03   -0.10773E+01   -0.26382E-01  8025   0.729E+00    0.218E+01
DAV:  18    -0.558818419645E+03    0.14684E+01   -0.21354E-01  8085   0.584E+00    0.222E+01
DAV:  19    -0.558360661628E+03    0.45776E+00   -0.21589E-01  8115   0.686E+00    0.223E+01
DAV:  20    -0.556749075807E+03    0.16116E+01   -0.38037E-01  8280   0.798E+00    0.221E+01
DAV:  21    -0.551727732472E+03    0.50213E+01   -0.25540E+00  8040   0.170E+01    0.216E+01
DAV:  22    -0.549421218985E+03    0.23065E+01   -0.43415E+00  8160   0.939E+00    0.196E+01
DAV:  23    -0.547181783597E+03    0.22394E+01   -0.30557E+00  8205   0.824E+00    0.143E+01
DAV:  24    -0.547293505269E+03   -0.11172E+00   -0.35960E-01  7650   0.431E+00    0.144E+01
DAV:  25    -0.546832877380E+03    0.46063E+00   -0.28942E-01  7680   0.111E+01    0.131E+01
DAV:  26    -0.547691892745E+03   -0.85902E+00   -0.88037E+00  8205   0.125E+01    0.137E+01
DAV:  27    -0.546884814304E+03    0.80708E+00   -0.49507E-01  7770   0.863E+00    0.129E+01
DAV:  28    -0.547099906739E+03   -0.21509E+00   -0.13147E-01  8310   0.288E+00    0.132E+01
DAV:  29    -0.547509508426E+03   -0.40960E+00   -0.73539E-02  7995   0.413E+00    0.135E+01
DAV:  30    -0.548401829952E+03   -0.89232E+00   -0.13064E-01  8175   0.545E+00    0.131E+01
DAV:  31    -0.549627015591E+03   -0.12252E+01   -0.41017E-01  8010   0.116E+01    0.147E+01
DAV:  32    -0.549597471528E+03    0.29544E-01   -0.32910E-01  7230   0.226E+00    0.144E+01
DAV:  33    -0.549612709264E+03   -0.15238E-01   -0.48267E-02  8340   0.134E+00    0.157E+01
DAV:  34    -0.549654451618E+03   -0.41742E-01   -0.52380E-02  7695   0.868E-01    0.165E+01
DAV:  35    -0.549992780416E+03   -0.33833E+00   -0.18249E-01  8025   0.232E+00    0.200E+01
DAV:  36    -0.550017010215E+03   -0.24230E-01   -0.40973E-02  7035   0.110E+00    0.209E+01
DAV:  37    -0.550014677922E+03    0.23323E-02   -0.41059E-03  7290   0.353E-01    0.211E+01
DAV:  38    -0.550165179894E+03   -0.15050E+00   -0.69922E-02  7560   0.967E-01    0.225E+01
DAV:  39    -0.550179261661E+03   -0.14082E-01   -0.37551E-02  6345   0.454E-01    0.224E+01
DAV:  40    -0.550191434736E+03   -0.12173E-01   -0.45705E-03  7155   0.306E-01    0.226E+01
DAV:  41    -0.550219962171E+03   -0.28527E-01   -0.67610E-03  5820   0.286E-01    0.230E+01
DAV:  42    -0.550221524473E+03   -0.15623E-02   -0.13011E-03  5985   0.132E-01    0.230E+01
DAV:  43    -0.550333773816E+03   -0.11225E+00   -0.65297E-02  7605   0.144E+00    0.245E+01
DAV:  44    -0.550327519406E+03    0.62544E-02   -0.13469E-02  6960   0.492E-01    0.241E+01
DAV:  45    -0.550484502934E+03   -0.15698E+00   -0.34977E-02  7890   0.128E+00    0.256E+01
DAV:  46    -0.550613883707E+03   -0.12938E+00   -0.33918E-02  7680   0.892E-01    0.273E+01
DAV:  47    -0.550234896818E+03    0.37899E+00   -0.24264E+00  7860   0.320E+01    0.243E+01
DAV:  48    -0.550174535044E+03    0.60362E-01   -0.70832E-01  7605   0.313E+00    0.207E+01
DAV:  49    -0.549706204342E+03    0.46833E+00   -0.31371E-01  8220   0.379E+00    0.161E+01
DAV:  50    -0.549448135274E+03    0.25807E+00   -0.14410E-01  8025   0.248E+00    0.124E+01
DAV:  51    -0.548838221577E+03    0.60991E+00   -0.22673E-01  8145   0.627E+00    0.106E+01
DAV:  52    -0.549075081291E+03   -0.23686E+00   -0.71238E-01  7920   0.165E+01    0.965E+00
DAV:  53    -0.547950572951E+03    0.11245E+01   -0.37340E-01  8040   0.955E+00    0.802E+00
DAV:  54    -0.547713720435E+03    0.23685E+00   -0.46423E-01  8250   0.897E+00    0.620E+00
DAV:  55    -0.548201655036E+03   -0.48793E+00   -0.38754E-01  7500   0.463E+00    0.522E+00
DAV:  56    -0.548355321659E+03   -0.15367E+00   -0.56896E-02  8370   0.199E+00    0.511E+00
DAV:  57    -0.549062616921E+03   -0.70730E+00   -0.80299E-01  7650   0.126E+01    0.388E+00
DAV:  58    -0.549047590059E+03    0.15027E-01   -0.35250E-01  8355   0.553E+00    0.350E+00
DAV:  59    -0.548993238086E+03    0.54352E-01   -0.11645E-01  8280   0.475E+00    0.359E+00
DAV:  60    -0.548885163927E+03    0.10807E+00   -0.70074E-02  8070   0.359E+00    0.397E+00
DAV:  61    -0.548687024154E+03    0.19814E+00   -0.51213E-02  8325   0.429E+00    0.451E+00
DAV:  62    -0.548664979070E+03    0.22045E-01   -0.50576E-02  7830   0.236E+00    0.455E+00
DAV:  63    -0.548608543157E+03    0.56436E-01   -0.23936E-02  8205   0.218E+00    0.475E+00
DAV:  64    -0.548575531496E+03    0.33012E-01   -0.17205E-02  8220   0.130E+00    0.486E+00
DAV:  65    -0.548537739475E+03    0.37792E-01   -0.59904E-03  8190   0.136E+00    0.500E+00
DAV:  66    -0.548551901958E+03   -0.14162E-01   -0.89846E-03  7770   0.173E+00    0.491E+00
DAV:  67    -0.548665553105E+03   -0.11365E+00   -0.41654E-02  7920   0.443E+00    0.452E+00
DAV:  68    -0.548652518081E+03    0.13035E-01   -0.21498E-02  8190   0.125E+00    0.455E+00
DAV:  69    -0.548638681804E+03    0.13836E-01   -0.61178E-03  8100   0.106E+00    0.458E+00
DAV:  70    -0.548640147794E+03   -0.14660E-02   -0.22273E-03  7350   0.174E-01    0.457E+00
DAV:  71    -0.548640601430E+03   -0.45364E-03   -0.77988E-05  4725   0.879E-02    0.457E+00
DAV:  72    -0.548679411610E+03   -0.38810E-01   -0.54835E-03  7635   0.177E+00    0.444E+00
DAV:  73    -0.548673696878E+03    0.57147E-02   -0.56921E-03  8190   0.621E-01    0.444E+00
DAV:  74    -0.548640907857E+03    0.32789E-01   -0.12731E-02  7950   0.172E+00    0.452E+00
DAV:  75    -0.548604027140E+03    0.36881E-01   -0.21302E-02  8295   0.130E+00    0.463E+00
DAV:  76    -0.548629842662E+03   -0.25816E-01   -0.68388E-03  8025   0.869E-01    0.457E+00
DAV:  77    -0.549957184155E+03   -0.13273E+01   -0.58140E+00  7650   0.189E+01    0.900E+00
DAV:  78    -0.549922085653E+03    0.35099E-01   -0.64655E-01  7980   0.406E+00    0.899E+00
DAV:  79    -0.549767238990E+03    0.15485E+00   -0.92650E-02  8400   0.348E+00    0.888E+00
DAV:  80    -0.549120417799E+03    0.64682E+00   -0.83739E-02  7980   0.651E+00    0.450E+00
DAV:  81    -0.549113893956E+03    0.65238E-02   -0.12155E-01  7980   0.427E+00    0.250E+00
DAV:  82    -0.549194906749E+03   -0.81013E-01   -0.16305E-01  8280   0.399E+00    0.224E+00
DAV:  83    -0.549238714465E+03   -0.43808E-01   -0.72559E-02  7815   0.201E+00    0.206E+00
DAV:  84    -0.549261816469E+03   -0.23102E-01   -0.21057E-02  8175   0.182E+00    0.196E+00
DAV:  85    -0.549262075092E+03   -0.25862E-03   -0.60755E-03  8145   0.869E-01    0.192E+00
DAV:  86    -0.549293132743E+03   -0.31058E-01   -0.88561E-03  7785   0.190E+00    0.173E+00
DAV:  87    -0.549446126527E+03   -0.15299E+00   -0.92148E-02  8025   0.704E+00    0.166E+00
DAV:  88    -0.549468906412E+03   -0.22780E-01   -0.61383E-02  8280   0.217E+00    0.148E+00
DAV:  89    -0.549498257741E+03   -0.29351E-01   -0.17558E-02  8070   0.196E+00    0.139E+00
DAV:  90    -0.549534600416E+03   -0.36343E-01   -0.18258E-02  8055   0.247E+00    0.130E+00
DAV:  91    -0.549561385543E+03   -0.26785E-01   -0.34373E-02  8130   0.200E+00    0.126E+00
DAV:  92    -0.549582195716E+03   -0.20810E-01   -0.31824E-02  8220   0.110E+00    0.124E+00
DAV:  93    -0.549582962196E+03   -0.76648E-03   -0.56780E-03  7695   0.385E-01    0.123E+00
DAV:  94    -0.549584393100E+03   -0.14309E-02   -0.21323E-03  8295   0.348E-01    0.120E+00
DAV:  95    -0.549581604237E+03    0.27889E-02   -0.74316E-04  7395   0.366E-01    0.113E+00
DAV:  96    -0.549578263562E+03    0.33407E-02   -0.34304E-04  5970   0.371E-01    0.107E+00
DAV:  97    -0.549572780044E+03    0.54835E-02   -0.14098E-03  7125   0.530E-01    0.986E-01
DAV:  98    -0.549569219675E+03    0.35604E-02   -0.25001E-03  8040   0.428E-01    0.931E-01
DAV:  99    -0.549567924042E+03    0.12956E-02   -0.15625E-03  6855   0.232E-01    0.902E-01
DAV: 100    -0.549565700580E+03    0.22235E-02   -0.80195E-05  4590   0.323E-01    0.861E-01
DAV: 101    -0.549557882009E+03    0.78186E-02   -0.92585E-04  6600   0.102E+00    0.739E-01
DAV: 102    -0.549550204819E+03    0.76772E-02   -0.26120E-03  7920   0.990E-01    0.643E-01
DAV: 103    -0.549547065491E+03    0.31393E-02   -0.50735E-03  7695   0.530E-01    0.596E-01
DAV: 104    -0.549546060880E+03    0.10046E-02   -0.27116E-03  7200   0.283E-01    0.564E-01
DAV: 105    -0.549539696774E+03    0.63641E-02   -0.76576E-04  6090   0.123E+00    0.436E-01
DAV: 106    -0.549531936274E+03    0.77605E-02   -0.38607E-03  7950   0.178E+00    0.267E-01
DAV: 107    -0.549528811721E+03    0.31246E-02   -0.71271E-03  7890   0.115E+00    0.168E-01
DAV: 108    -0.549527730487E+03    0.10812E-02   -0.69625E-03  7650   0.822E-01    0.969E-02
DAV: 109    -0.549528018697E+03   -0.28821E-03   -0.61418E-03  7365   0.317E-01    0.813E-02
DAV: 110    -0.549528084451E+03   -0.65754E-04   -0.81148E-04  6960   0.139E-01    0.840E-02
DAV: 111    -0.549527726653E+03    0.35780E-03   -0.47462E-05  4035   0.400E-01    0.542E-02
DAV: 112    -0.549527460274E+03    0.26638E-03   -0.28292E-04  5295   0.458E-01    0.321E-02
DAV: 113    -0.549527497959E+03   -0.37684E-04   -0.84512E-04  6135   0.203E-01    0.300E-02
DAV: 114    -0.549527540582E+03   -0.42623E-04   -0.31903E-04  5685   0.997E-02    0.338E-02
DAV: 115    -0.549527541192E+03   -0.60959E-06   -0.26714E-05  3540   0.491E-02
   1 F= -.54952754E+03 E0= -.54952754E+03  d E =-.797271E-42  mag=    19.9944

  FREE ENERGIE OF THE ION-ELECTRON SYSTEM (eV)
  ---------------------------------------------------
  free  energy   TOTEN  =      -549.52754119 eV

  energy  without entropy=     -549.52754119  energy(sigma->0) =     -549.52754119

 dipolmoment           0.000000      0.000000      0.027197 electrons x Angstroem
```

With NH₃:

```
       N       E                     dE             d eps       ncg     rms          rms(c)
DAV:   1     0.381755274686E+04    0.38176E+04   -0.14012E+05  8325   0.332E+03
DAV:   2     0.379615973515E+03   -0.34379E+04   -0.32320E+04  8295   0.117E+03
DAV:   3    -0.467983210872E+03   -0.84760E+03   -0.80510E+03  8265   0.429E+02
DAV:   4    -0.645384124835E+03   -0.17740E+03   -0.17362E+03  8400   0.259E+02
DAV:   5    -0.674816702341E+03   -0.29433E+02   -0.29096E+02  8400   0.126E+02
DAV:   6    -0.680019154255E+03   -0.52025E+01   -0.51526E+01  8400   0.556E+01    0.566E+01
DAV:   7    -0.588415645247E+03    0.91604E+02   -0.63552E+01  8145   0.720E+01    0.355E+01
DAV:   8    -0.581721286135E+03    0.66944E+01   -0.14361E+01  8400   0.433E+01    0.313E+01
DAV:   9    -0.569522610409E+03    0.12199E+02   -0.42030E+01  8100   0.173E+02    0.191E+01
DAV:  10    -0.570957104815E+03   -0.14345E+01   -0.12844E+01  8115   0.166E+01    0.208E+01
DAV:  11    -0.571038635314E+03   -0.81530E-01   -0.75287E-01  8370   0.739E+00    0.222E+01
DAV:  12    -0.570453514150E+03    0.58512E+00   -0.70607E+00  7650   0.210E+01    0.158E+01
DAV:  13    -0.570535484360E+03   -0.81970E-01   -0.13489E+00  7935   0.839E+00    0.151E+01
DAV:  14    -0.570594695075E+03   -0.59211E-01   -0.21221E-01  8070   0.369E+00    0.141E+01
DAV:  15    -0.570573457887E+03    0.21237E-01   -0.88236E-01  7725   0.163E+01    0.900E+00
DAV:  16    -0.570638608351E+03   -0.65150E-01   -0.10993E-01  8175   0.327E+00    0.839E+00
DAV:  17    -0.570559760451E+03    0.78848E-01   -0.11677E-01  7665   0.468E+00    0.679E+00
DAV:  18    -0.570544137150E+03    0.15623E-01   -0.67185E-02  8055   0.166E+00    0.570E+00
DAV:  19    -0.570517716781E+03    0.26420E-01   -0.38889E-02  8400   0.157E+00    0.476E+00
DAV:  20    -0.570525362468E+03   -0.76457E-02   -0.40311E-02  8085   0.231E+00    0.401E+00
DAV:  21    -0.570507803476E+03    0.17559E-01   -0.10560E-02  8130   0.194E+00    0.337E+00
DAV:  22    -0.570501471531E+03    0.63319E-02   -0.58911E-03  8340   0.681E-01    0.274E+00
DAV:  23    -0.570494994589E+03    0.64769E-02   -0.26805E-03  8160   0.971E-01    0.233E+00
DAV:  24    -0.570491335853E+03    0.36587E-02   -0.20023E-03  7800   0.987E-01    0.164E+00
DAV:  25    -0.570490794668E+03    0.54118E-03   -0.20509E-03  8160   0.431E-01    0.127E+00
DAV:  26    -0.570490782283E+03    0.12386E-04   -0.46881E-04  6165   0.349E-01    0.102E+00
DAV:  27    -0.570490005481E+03    0.77680E-03   -0.17580E-03  6600   0.825E-01    0.677E-01
DAV:  28    -0.570490236521E+03   -0.23104E-03   -0.81578E-04  6645   0.228E-01    0.547E-01
DAV:  29    -0.570490427413E+03   -0.19089E-03   -0.45771E-04  5790   0.241E-01    0.370E-01
DAV:  30    -0.570490833445E+03   -0.40603E-03   -0.43343E-04  5535   0.273E-01    0.161E-01
DAV:  31    -0.570491134174E+03   -0.30073E-03   -0.37289E-04  6030   0.978E-02    0.106E-01
DAV:  32    -0.570491392269E+03   -0.25810E-03   -0.42334E-05  3720   0.951E-02    0.540E-02
DAV:  33    -0.570491688973E+03   -0.29670E-03   -0.27089E-05  3525   0.861E-02    0.525E-02
DAV:  34    -0.570492280338E+03   -0.59137E-03   -0.10030E-04  4095   0.128E-01    0.524E-02
DAV:  35    -0.570492414804E+03   -0.13447E-03   -0.52033E-05  3600   0.980E-02    0.401E-02
DAV:  36    -0.570492625042E+03   -0.21024E-03   -0.43509E-05  3570   0.875E-02    0.578E-02
DAV:  37    -0.570492849930E+03   -0.22489E-03   -0.40426E-05  3570   0.903E-02    0.564E-02
DAV:  38    -0.570493094747E+03   -0.24482E-03   -0.52208E-05  3645   0.749E-02    0.625E-02
DAV:  39    -0.570493206345E+03   -0.11160E-03   -0.22514E-05  3540   0.833E-02    0.573E-02
DAV:  40    -0.570493489437E+03   -0.28309E-03   -0.16617E-05  3285   0.963E-02    0.362E-02
DAV:  41    -0.570493619929E+03   -0.13049E-03   -0.25089E-05  3480   0.905E-02    0.316E-02
DAV:  42    -0.570493749164E+03   -0.12923E-03   -0.22087E-05  3450   0.776E-02    0.292E-02
DAV:  43    -0.570493817862E+03   -0.68698E-04   -0.46153E-05  3435   0.673E-02    0.121E-02
DAV:  44    -0.570493836146E+03   -0.18284E-04   -0.23139E-05  3450   0.751E-02
   1 F= -.57049384E+03 E0= -.57049384E+03  d E =-.202698E-54  mag=    19.9999

  FREE ENERGIE OF THE ION-ELECTRON SYSTEM (eV)
  ---------------------------------------------------
  free  energy   TOTEN  =      -570.49383615 eV

  energy  without entropy=     -570.49383615  energy(sigma->0) =     -570.49383615

 dipolmoment           0.000000      0.000000     -0.380227 electrons x Angstroem

 POSITION                                       TOTAL-FORCE (eV/Angst)
 -----------------------------------------------------------------------------------
      4.56790      1.08909     29.89147         0.057724      0.080236     -0.029750
      3.07471      0.44437     29.86568        -0.033796      0.033231      0.028131
      4.19983      7.11072     30.84639         0.030768     -0.017753      0.091703
      1.52237      2.58180      9.92139         0.022425      0.025815     -0.089177
      4.88498      1.47611     11.38734         0.012040      0.019644     -0.068033
      4.90824      6.69237     14.75501        -0.011129     -0.010677     -0.008978
      1.64603      5.69686     16.33732         0.004081      0.004924     -0.013034
      4.90208      2.73115     21.17835         0.013715     -0.017943      0.016729
      1.63987      1.73564     22.76066        -0.013450     -0.015261      0.001107
      1.66313      6.95190     26.12833        -0.086128     -0.036528     -0.133374
      4.66049      6.25561     28.37613         0.019575     -0.026120     -0.003833
      4.06175      0.21033     29.92315        -0.022435     -0.133494     -0.054635
      5.16286      3.46587      8.46976        -0.016750      0.001021     -0.132515
      4.90390      4.79329     17.83499        -0.007714     -0.108963      0.132118
      1.64421      3.63472     19.68069        -0.005083      0.103180     -0.128547
      1.38525      4.96214     29.04591        -0.177388     -0.137305     -0.563360
      3.90681      3.74939      6.58313        -0.005635     -0.002077     -0.001886
      0.59417      4.73872      8.62304         0.077292      0.024798      0.084064
      5.91796      1.22832      8.79993         0.089203     -0.146446      0.096566
      3.84555      3.83919     10.42487        -0.112481      0.021500      0.220797
      2.67574      0.20812     10.66315        -0.017539     -0.007180      0.089131
      6.04281      6.44102     12.25723         0.015267     -0.024618      0.042454
      0.53411      2.70943     12.31685        -0.000372      0.004250      0.041390
      2.71375      5.45308     13.87241        -0.009716      0.026796     -0.055237
      3.76350      1.72627     13.88199        -0.042311      0.015731     -0.027731
      0.59103      0.71943     15.48010        -0.010150     -0.002669     -0.004958
      5.89855      4.36382     15.64214         0.039610      0.006822     -0.070857
      3.90599      6.93746     17.22044        -0.037686      0.059652     -0.039302
      2.79020      3.44010     17.27580        -0.018338     -0.023286     -0.014535
      6.05539      2.53525     18.73419        -0.025428     -0.010930     -0.020186
      0.49272      5.89275     18.78148         0.027429      0.023065      0.017896
      3.75791      4.98790     20.23988         0.024821      0.027490      0.018705
      2.64212      1.49055     20.29524         0.030485     -0.062577      0.039769
      0.64957      4.06419     21.87353        -0.027011      0.000052      0.067069
      5.95752      0.41533     22.03557         0.004654      0.035179     -0.013852
      2.78461      6.70173     23.63368         0.027353      0.016155      0.076218
      3.83436      2.97493     23.64326         0.008484     -0.042611      0.100751
      6.01400      5.71857     25.19883        -0.079582      0.242624      0.030549
      0.50530      1.98699     25.25845         0.008862      0.061434      0.026029
      3.87282      0.92665     26.85252        -0.116548      0.212301     -0.190719
      2.70256      4.58882     27.09080         0.023266      0.087971      0.167069
      0.63015      7.19969     28.71574         0.129975      0.216595      0.023149
      5.95395      3.68929     28.89263        -0.059219      0.017103      0.049537
      2.64131      4.67862     30.93254         0.097743     -0.180858      0.349486
      1.64022      0.42554     13.08574        -0.005841      0.038759     -0.145678
      4.90834      0.70923     24.42993         0.176958     -0.399032     -0.000239
 -----------------------------------------------------------------------------------
    total drift:                               -0.046522      0.012814      0.215410
```

For NH₃ alone:

```
  FREE ENERGIE OF THE ION-ELECTRON SYSTEM (eV)
  ---------------------------------------------------
  free  energy   TOTEN  =       -20.19720939 eV

  energy  without entropy=      -20.19720939  energy(sigma->0) =      -20.19720939
```

So E = −570.4938 − (−549.5275) − (−20.1972) = −0.769 eV, against PET-MAD's −0.748. The largest force on the molecule's atoms is 0.15 eV/Å.

With H₂O:

```
       N       E                     dE             d eps       ncg     rms          rms(c)
DAV:   1    -0.572564902144E+03   -0.57256E+03   -0.96025E+00  7935   0.764E+01    0.427E+01
DAV:   2    -0.638583145707E+03   -0.66018E+02   -0.85375E+01  6810   0.178E+02    0.811E+01
DAV:   3    -0.568375716504E+03    0.70207E+02   -0.32214E+02  7725   0.827E+01    0.252E+01
DAV:   4    -0.565265859725E+03    0.31099E+01   -0.11491E+01  7575   0.518E+01    0.173E+01
DAV:   5    -0.565305283137E+03   -0.39423E-01   -0.24419E+00  8145   0.224E+01    0.130E+01
DAV:   6    -0.565336273854E+03   -0.30991E-01   -0.74786E-01  8280   0.141E+01    0.971E+00
DAV:   7    -0.565352693882E+03   -0.16420E-01   -0.40264E-01  8280   0.105E+01    0.645E+00
DAV:   8    -0.565234643208E+03    0.11805E+00   -0.86652E-01  8025   0.182E+01    0.115E+00
DAV:   9    -0.565276029180E+03   -0.41386E-01   -0.52265E-01  8040   0.307E+00    0.125E+00
DAV:  10    -0.565284221534E+03   -0.81924E-02   -0.94068E-02  8220   0.156E+00    0.106E+00
DAV:  11    -0.565280466473E+03    0.37551E-02   -0.14394E-02  8295   0.115E+00    0.929E-01
DAV:  12    -0.565270866328E+03    0.96001E-02   -0.18138E-02  8025   0.205E+00    0.548E-01
DAV:  13    -0.565268675713E+03    0.21906E-02   -0.11352E-02  7950   0.732E-01    0.224E-01
DAV:  14    -0.565266973445E+03    0.17023E-02   -0.28458E-03  8235   0.361E-01    0.148E-01
DAV:  15    -0.565266829740E+03    0.14370E-03   -0.38470E-04  5895   0.283E-01    0.106E-01
DAV:  16    -0.565267144917E+03   -0.31518E-03   -0.80154E-04  7185   0.359E-01    0.965E-02
DAV:  17    -0.565267375050E+03   -0.23013E-03   -0.10835E-03  6675   0.194E-01    0.649E-02
DAV:  18    -0.565267445356E+03   -0.70306E-04   -0.37712E-04  6270   0.773E-02    0.603E-02
DAV:  19    -0.565267470240E+03   -0.24884E-04   -0.12138E-05  3495   0.626E-02
   1 F= -.56526747E+03 E0= -.56526747E+03  d E =-.211790E-11  mag=    19.9968

  FREE ENERGIE OF THE ION-ELECTRON SYSTEM (eV)
  ---------------------------------------------------
  free  energy   TOTEN  =      -565.26747024 eV

  energy  without entropy=     -565.26747024  energy(sigma->0) =     -565.26747024

 dipolmoment           0.000000      0.000000     -0.337709 electrons x Angstroem

 POSITION                                       TOTAL-FORCE (eV/Angst)
 -----------------------------------------------------------------------------------
      3.72230      6.71012     30.45486        -0.005160     -0.023701      0.059633
      4.58245      0.61564     29.95084         0.036875      0.095517      0.026005
      1.52237      2.58180      9.92139         0.022618      0.026306     -0.086108
      4.88498      1.47611     11.38734         0.011770      0.020161     -0.064422
      4.90824      6.69237     14.75501        -0.011601     -0.009409     -0.009062
      1.64603      5.69686     16.33732         0.003596      0.006447     -0.011076
      4.90208      2.73115     21.17835         0.010763     -0.017888      0.029504
      1.63987      1.73564     22.76066        -0.009701     -0.014492      0.017209
      1.66313      6.95190     26.12833        -0.066711     -0.011295     -0.081758
      4.76523      6.12310     28.11882         0.014936     -0.058534      0.004267
      4.12446      7.11145     29.67442        -0.004915     -0.071870     -0.050898
      5.16286      3.46587      8.46976        -0.012571     -0.002135     -0.112434
      4.90390      4.79329     17.83499        -0.009147     -0.108120      0.143047
      1.64421      3.63472     19.68069        -0.002659      0.105459     -0.124324
      1.38525      4.96214     29.04591        -0.275830      0.061279     -0.641521
      3.90681      3.74939      6.58313        -0.010047     -0.000145     -0.018763
      0.59417      4.73872      8.62304         0.074183      0.027356      0.073278
      5.91796      1.22832      8.79993         0.086928     -0.142563      0.079894
      3.84555      3.83919     10.42487        -0.107663      0.025299      0.202509
      2.67574      0.20812     10.66315        -0.017372     -0.009854      0.072498
      6.04281      6.44102     12.25723         0.015619     -0.026411      0.028524
      0.53411      2.70943     12.31685         0.000229      0.008450      0.030726
      2.71375      5.45308     13.87241        -0.010814      0.026068     -0.071685
      3.76350      1.72627     13.88199        -0.044828      0.019205     -0.038790
      0.59103      0.71943     15.48010        -0.008913      0.001907     -0.017275
      5.89855      4.36382     15.64214         0.039336      0.003701     -0.084058
      3.90599      6.93746     17.22044        -0.037636      0.064906     -0.044735
      2.79020      3.44010     17.27580        -0.017732     -0.026257     -0.020057
      6.05539      2.53525     18.73419        -0.025529     -0.014418     -0.021630
      0.49272      5.89275     18.78148         0.025832      0.027225      0.018589
      3.75791      4.98790     20.23988         0.024618      0.030581      0.020716
      2.64212      1.49055     20.29524         0.029648     -0.066082      0.042784
      0.64957      4.06419     21.87353        -0.029291      0.001602      0.075304
      5.95752      0.41533     22.03557         0.003092      0.022574      0.001413
      2.78461      6.70173     23.63368         0.027256      0.000759      0.067173
      3.83436      2.97493     23.64326         0.008205     -0.030087      0.084394
      6.01400      5.71857     25.19883        -0.078736      0.175755      0.078594
      0.50530      1.98699     25.25845         0.018164      0.055978      0.014375
      3.87282      0.92665     26.85252        -0.076150      0.217603     -0.288543
      2.70256      4.58882     27.09080         0.014615      0.031810      0.092872
      0.63015      7.19969     28.71574         0.244010      0.130448     -0.027581
      5.95395      3.68929     28.89263        -0.035340     -0.026495      0.032759
      2.64131      4.67862     30.93254         0.089171     -0.280564      0.569137
      1.64022      0.42554     13.08574        -0.005988      0.038132     -0.129382
      4.90834      0.70923     24.42993         0.102870     -0.284208      0.078897
 -----------------------------------------------------------------------------------
    total drift:                               -0.034354     -0.004081      0.129134
```

For H₂O alone:

```
  FREE ENERGIE OF THE ION-ELECTRON SYSTEM (eV)
  ---------------------------------------------------
  free  energy   TOTEN  =       -15.06444121 eV

  energy  without entropy=      -15.06444121  energy(sigma->0) =      -15.06444121
```

So E = −565.2675 − (−549.5275) − (−15.0644) = −0.675 eV, against PET-MAD's −0.621. The largest force on the molecule's atoms is 0.11 eV/Å.

With CO₂:

```
       N       E                     dE             d eps       ncg     rms          rms(c)
DAV:   1     0.397439261962E+04    0.39744E+04   -0.14287E+05  8895   0.320E+03
DAV:   2     0.431440831335E+03   -0.35430E+04   -0.32979E+04  8865   0.114E+03
DAV:   3    -0.471696901152E+03   -0.90314E+03   -0.86055E+03  8940   0.425E+02
DAV:   4    -0.651044339670E+03   -0.17935E+03   -0.17537E+03  9000   0.256E+02
DAV:   5    -0.681118119190E+03   -0.30074E+02   -0.29720E+02  9000   0.125E+02
DAV:   6    -0.686456434135E+03   -0.53383E+01   -0.52858E+01  9000   0.565E+01    0.564E+01
DAV:   7    -0.592137424586E+03    0.94319E+02   -0.69226E+01  8760   0.692E+01    0.353E+01
DAV:   8    -0.585654794258E+03    0.64826E+01   -0.13533E+01  8880   0.409E+01    0.313E+01
DAV:   9    -0.573736299771E+03    0.11918E+02   -0.39387E+01  8295   0.163E+02    0.187E+01
DAV:  10    -0.575278781507E+03   -0.15425E+01   -0.13117E+01  8805   0.183E+01    0.206E+01
DAV:  11    -0.575337145398E+03   -0.58364E-01   -0.74522E-01  9000   0.694E+00    0.220E+01
DAV:  12    -0.574816775358E+03    0.52037E+00   -0.62677E+00  7995   0.197E+01    0.155E+01
DAV:  13    -0.574882384303E+03   -0.65609E-01   -0.10292E+00  8835   0.829E+00    0.148E+01
DAV:  14    -0.574960176160E+03   -0.77792E-01   -0.19389E-01  8880   0.338E+00    0.137E+01
DAV:  15    -0.574983568116E+03   -0.23392E-01   -0.90126E-01  8220   0.158E+01    0.888E+00
DAV:  16    -0.575123193402E+03   -0.13963E+00   -0.14024E-01  8865   0.617E+00    0.840E+00
DAV:  17    -0.575003054141E+03    0.12014E+00   -0.16659E-01  8280   0.644E+00    0.673E+00
DAV:  18    -0.575000825725E+03    0.22284E-02   -0.53674E-02  8805   0.145E+00    0.587E+00
DAV:  19    -0.574994355009E+03    0.64707E-02   -0.20541E-02  8865   0.102E+00    0.517E+00
DAV:  20    -0.575006256418E+03   -0.11901E-01   -0.39964E-02  8505   0.237E+00    0.418E+00
DAV:  21    -0.574982541436E+03    0.23715E-01   -0.14720E-02  8775   0.248E+00    0.348E+00
DAV:  22    -0.574977956974E+03    0.45845E-02   -0.64331E-03  8895   0.622E-01    0.285E+00
DAV:  23    -0.574974407571E+03    0.35494E-02   -0.10637E-03  8235   0.539E-01    0.255E+00
DAV:  24    -0.574970980493E+03    0.34271E-02   -0.31823E-03  8145   0.113E+00    0.172E+00
DAV:  25    -0.574972131777E+03   -0.11513E-02   -0.10466E-03  7905   0.175E-01    0.151E+00
DAV:  26    -0.574972751523E+03   -0.61975E-03   -0.52510E-04  7005   0.385E-01    0.112E+00
DAV:  27    -0.574972218408E+03    0.53312E-03   -0.17724E-03  7455   0.721E-01    0.790E-01
DAV:  28    -0.574972556142E+03   -0.33773E-03   -0.35141E-04  6015   0.161E-01    0.708E-01
DAV:  29    -0.574973024248E+03   -0.46811E-03   -0.24900E-04  5865   0.221E-01    0.455E-01
DAV:  30    -0.574973265946E+03   -0.24170E-03   -0.43857E-04  5835   0.103E-01    0.332E-01
DAV:  31    -0.574973373820E+03   -0.10787E-03   -0.60501E-05  4065   0.811E-02    0.282E-01
DAV:  32    -0.574973621608E+03   -0.24779E-03   -0.46706E-05  4230   0.150E-01    0.174E-01
DAV:  33    -0.574973896194E+03   -0.27459E-03   -0.17867E-04  4935   0.108E-01    0.878E-02
DAV:  34    -0.574974011301E+03   -0.11511E-03   -0.91359E-05  4095   0.972E-02    0.551E-02
DAV:  35    -0.574974132982E+03   -0.12168E-03   -0.34998E-05  3810   0.992E-02    0.188E-02
DAV:  36    -0.574974223604E+03   -0.90622E-04   -0.10915E-04  4620   0.588E-02    0.160E-02
DAV:  37    -0.574974236527E+03   -0.12923E-04   -0.15683E-05  3630   0.600E-02
   1 F= -.57497424E+03 E0= -.57497424E+03  d E =-.119247E-12  mag=    20.0006

  FREE ENERGIE OF THE ION-ELECTRON SYSTEM (eV)
  ---------------------------------------------------
  free  energy   TOTEN  =      -574.97423653 eV

  energy  without entropy=     -574.97423653  energy(sigma->0) =     -574.97423653

 dipolmoment           0.000000      0.000000      0.016184 electrons x Angstroem

 POSITION                                       TOTAL-FORCE (eV/Angst)
 -----------------------------------------------------------------------------------
      1.52237      2.58180      9.92139         0.022094      0.026974     -0.087846
      4.88498      1.47611     11.38734         0.011903      0.020913     -0.067366
      4.90824      6.69237     14.75501        -0.011456     -0.009600     -0.008681
      1.64603      5.69686     16.33732         0.003956      0.006388     -0.011521
      4.90208      2.73115     21.17835         0.004309     -0.009778      0.029993
      1.63987      1.73564     22.76066        -0.006346     -0.005617      0.028162
      1.66313      6.95190     26.12833        -0.010297     -0.003769      0.056740
      4.99257      5.88694     27.58915         0.009303     -0.041184      0.136739
      4.48156      1.64438     31.19594         0.082650      0.117546      0.180446
      3.93803      1.12886     30.30989        -0.157646     -0.185692     -0.291194
      5.02263      2.15457     32.08443         0.061005      0.023564      0.069656
      5.16286      3.46587      8.46976        -0.016353      0.006322     -0.136220
      4.90390      4.79329     17.83499        -0.010525     -0.106369      0.132370
      1.64421      3.63472     19.68069         0.001590      0.106591     -0.135308
      1.38525      4.96214     29.04591         0.016712      0.035765      0.076009
      3.90681      3.74939      6.58313        -0.003532     -0.002683     -0.000473
      0.59417      4.73872      8.62304         0.073243      0.029220      0.081768
      5.91796      1.22832      8.79993         0.087515     -0.148813      0.089250
      3.84555      3.83919     10.42487        -0.111096      0.028121      0.219618
      2.67574      0.20812     10.66315        -0.019441     -0.015775      0.086628
      6.04281      6.44102     12.25723         0.017687     -0.031235      0.037542
      0.53411      2.70943     12.31685         0.000513      0.009635      0.046112
      2.71375      5.45308     13.87241        -0.010681      0.021069     -0.063758
      3.76350      1.72627     13.88199        -0.044480      0.022324     -0.025730
      0.59103      0.71943     15.48010        -0.009904      0.004423     -0.002931
      5.89855      4.36382     15.64214         0.034982     -0.000710     -0.073670
      3.90599      6.93746     17.22044        -0.034239      0.063828     -0.035397
      2.79020      3.44010     17.27580        -0.016904     -0.029603     -0.014564
      6.05539      2.53525     18.73419        -0.021244     -0.016615     -0.025010
      0.49272      5.89275     18.78148         0.025824      0.026527      0.021288
      3.75791      4.98790     20.23988         0.019680      0.032680      0.013601
      2.64212      1.49055     20.29524         0.024195     -0.065854      0.027819
      0.64957      4.06419     21.87353        -0.028547      0.005642      0.064741
      5.95752      0.41533     22.03557         0.002919     -0.014148      0.004959
      2.78461      6.70173     23.63368         0.043193     -0.020760      0.020862
      3.83436      2.97493     23.64326         0.006895     -0.023293      0.055998
      6.01400      5.71857     25.19883         0.002511     -0.006501     -0.027983
      0.50530      1.98699     25.25845        -0.013266      0.021048     -0.031468
      3.87282      0.92665     26.85252         0.017560      0.036277     -0.104456
      2.70256      4.58882     27.09080         0.093534     -0.023098     -0.205384
      0.63015      7.19969     28.71574        -0.077726      0.125243     -0.070407
      5.95395      3.68929     28.89263        -0.075382     -0.014279     -0.118434
      2.64131      4.67862     30.93254         0.031463      0.002424      0.057085
      1.64022      0.42554     13.08574        -0.006024      0.039080     -0.148347
      4.90834      0.70923     24.42993        -0.010150     -0.036227      0.148764
 -----------------------------------------------------------------------------------
    total drift:                               -0.035359      0.007879     -0.005205
```

For CO₂ alone:

```
  FREE ENERGIE OF THE ION-ELECTRON SYSTEM (eV)
  ---------------------------------------------------
  free  energy   TOTEN  =       -25.19075556 eV

  energy  without entropy=      -25.19075556  energy(sigma->0) =      -25.19075556
```

So E = −574.9742 − (−549.5275) − (−25.1908) = −0.256 eV, against PET-MAD's −0.384. The largest force on the molecule's atoms is 0.38 eV/Å.

### Result

| Molecule | PET-MAD (eV) | DFT at that geometry, where checked (eV) | Closest contacts (Å) |
| --- | --- | --- | --- |
| NH₃ | −0.75 | −0.77 | N–Li 2.08, H–Li 2.61 |
| H₂O | −0.62 | −0.68 | O–Li 1.95, H–Br 2.35 |
| CO₂ | −0.38 | −0.26 | C–Br 3.41, O–Br 3.46 |
| CO | −0.16 |  | C–Br 3.63, O–Br 3.63 |
| H₂O, split | 1.66 |  | H–Br 1.49, O–Fe 2.01 |

DFT differs from PET-MAD by −0.02, −0.05 and +0.13 eV. The largest in size, 0.13 eV, is taken as PET-MAD's error bar for the molecules that were checked.

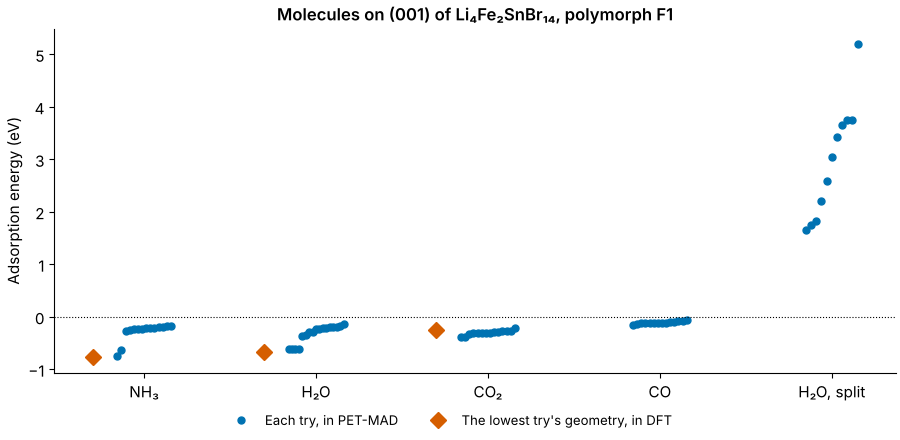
The adsorption energy at the end of each try that counts. Below zero the molecule is bound.

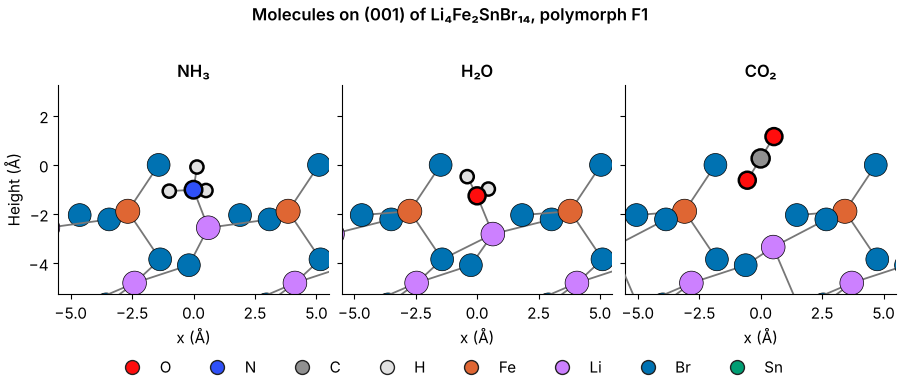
The geometries of the most strongly bound molecules in PET-MAD, seen along y, with a slice of the slab 7.2 Å deep. The molecule's atoms have heavy outlines and are drawn in front, and heights are from the face's outermost atom, which can lie outside the slice.

### Limits

These are static energies at 0 K for one molecule in each cell, with no zero-point energy or entropy. No barrier to splitting was calculated, and a search from random starts can miss the lowest site. Molecules with a spin, such as O₂, were left out, as PET-MAD has none. CO₂ was only started straight, and its lowest try stayed nearly so. Bent and bonded to the face, it might bind far more strongly.

## Native point defects in polymorph F1 of Li₄Fe₂SnBr₁₄

### The set-up

The host is state S1 (in DFT the same structure as F1-1), which belongs to polymorph F1. Its space group is P-1, with 42 atoms in the smallest cell that holds its spin order.

Each defect is put in a supercell of 84 atoms, whose edges are 11.81, 13.05 and 14.59 Å and whose angles are 90.0°, 91.4° and 106.1°. A defect lies 11.81 Å from its nearest image. The supercell's vectors are the rows (1, −1, 0), (−2, 0, 0) and (0, 0, −1) in the small cell's. The cell is held at the perfect crystal's size and shape, as suits a dilute defect, and all the atoms move, with no symmetry imposed.

The energies are from VASP in r²SCAN+rVV10, with plane waves to 330 eV and lighter PAW datasets than the crystal's own relaxation had, as is usual for supercells. The supercell has one k-point, (0.230, −0.230, 0.333), chosen so that the waves of the shortest lattice vectors are small there, which is meant to average a defect level's dispersion. A second point, (0.188, −0.397, −0.167), is used to measure the error of that choice. VASP's output for the small cell, with these settings, ended as follows.

```
       N       E                     dE             d eps       ncg     rms          rms(c)
...
DAV:  13    -0.532557770478E+03   -0.57998E-01   -0.16719E-01 11310   0.298E+00    0.203E+00
DAV:  14    -0.532534303846E+03    0.23467E-01   -0.65000E-02 11500   0.225E+00    0.629E-01
DAV:  15    -0.532537338336E+03   -0.30345E-02   -0.11537E-02  9180   0.329E-01    0.267E-01
DAV:  16    -0.532536965744E+03    0.37259E-03   -0.25561E-03 12360   0.341E-01    0.156E-01
DAV:  17    -0.532537052117E+03   -0.86373E-04   -0.82995E-04  9570   0.802E-02    0.810E-02
DAV:  18    -0.532537110936E+03   -0.58820E-04   -0.22327E-04 11290   0.744E-02    0.425E-02
DAV:  19    -0.532537157961E+03   -0.47025E-04   -0.11792E-04  9040   0.535E-02    0.352E-02
DAV:  20    -0.532537147533E+03    0.10428E-04   -0.40318E-05  7020   0.559E-02
   1 F= -.53253715E+03 E0= -.53253715E+03  d E =-.617749E-22  mag=    -0.0000

  free  energy   TOTEN  =      -532.5371475334 eV
  energy  without entropy=     -532.5371475334  energy(sigma->0) =     -532.53714753
```

The perfect supercell's runs took 4 min of wall time on 60 CPU cores. VASP's last iterations for it, and its energy in eV, were these.

```
       N       E                     dE             d eps       ncg     rms          rms(c)
...
DAV:  12    -0.106501362526E+04    0.23919E+00   -0.26170E+00  1740   0.618E+00    0.355E+00
DAV:  13    -0.106515082025E+04   -0.13719E+00   -0.78506E-01  1695   0.442E+00    0.334E+00
DAV:  14    -0.106508466402E+04    0.66156E-01   -0.29190E-01  1770   0.330E+00    0.109E+00
DAV:  15    -0.106508940665E+04   -0.47426E-02   -0.45364E-02  1590   0.757E-01    0.375E-01
DAV:  16    -0.106509127156E+04   -0.18649E-02   -0.54838E-03  1530   0.277E-01    0.266E-01
DAV:  17    -0.106509119281E+04    0.78752E-04   -0.16119E-03  1380   0.185E-01
   1 F= -.10650912E+04 E0= -.10650912E+04  d E =-.790144E-28  mag=     0.0000

  free  energy   TOTEN  =     -1065.09119281 eV
  energy  without entropy=    -1065.09119281  energy(sigma->0) =    -1065.09119281
```

With the second sampling of k, which measures the error of the first, it gave this.

```
   1 F= -.10651392E+04 E0= -.10651392E+04  d E =-.167435E-32  mag=    -0.0000
```

Its levels round the gap, in eV, were these.

```
 spin component 1
 k-point     1 :       0.2300   -0.2300    0.3330
  band No.  band energies     occupation
    259      -0.0518      1.00000
    260      -0.0494      1.00000
    261      -0.0384      1.00000
    262      -0.0302      1.00000
    263      -0.0131      1.00000
    264       0.0392      1.00000
    265       1.8607      0.00000
    266       1.8919      0.00000
    267       1.9126      0.00000
    268       1.9329      0.00000
    269       1.9445      0.00000
    270       1.9627      0.00000
 spin component 2
 k-point     1 :       0.2300   -0.2300    0.3330
  band No.  band energies     occupation
    259      -0.0519      1.00000
    260      -0.0494      1.00000
    261      -0.0384      1.00000
    262      -0.0303      1.00000
    263      -0.0131      1.00000
    264       0.0392      1.00000
    265       1.8610      0.00000
    266       1.8924      0.00000
    267       1.9129      0.00000
    268       1.9332      0.00000
    269       1.9451      0.00000
    270       1.9630      0.00000
```

It printed this electrostatic potential at each atom, as an electron's energy in eV. Its atoms are Li 1 to 16, Fe 17 to 24, Br 25 to 80 and Sn 81 to 84.

```
       1 -30.0046       2 -29.8399       3 -29.8397       4 -30.0041       5 -30.0041
       6 -29.8397       7 -29.8399       8 -30.0044       9 -30.0045      10 -29.8399
      11 -29.8398      12 -30.0041      13 -30.0041      14 -29.8396      15 -29.8398
      16 -30.0043      17 -55.9762      18 -55.9763      19 -55.9766      20 -55.9763
      21 -55.9763      22 -55.9766      23 -55.9763      24 -55.9757      25 -68.8697
      26 -68.4440      27 -68.8726      28 -68.6314      29 -68.4361      30 -68.6213
      31 -68.6268      32 -68.6266      33 -68.6214      34 -68.4365      35 -68.6312
      36 -68.8722      37 -68.4440      38 -68.8703      39 -68.8698      40 -68.4441
      41 -68.8732      42 -68.6314      43 -68.4363      44 -68.6214      45 -68.6266
      46 -68.6268      47 -68.6213      48 -68.4365      49 -68.6312      50 -68.8723
      51 -68.4441      52 -68.8699      53 -68.8704      54 -68.4441      55 -68.8729
      56 -68.6312      57 -68.4362      58 -68.6214      59 -68.6265      60 -68.6265
      61 -68.6212      62 -68.4364      63 -68.6312      64 -68.8728      65 -68.4437
      66 -68.8699      67 -68.8701      68 -68.4436      69 -68.8728      70 -68.6310
      71 -68.4358      72 -68.6213      73 -68.6265      74 -68.6268      75 -68.6213
      76 -68.4366      77 -68.6311      78 -68.8729      79 -68.4438      80 -68.8700
      81-111.8821      82-111.8819      83-111.8817      84-111.8818
```

With these settings the largest force in the small cell was 0.160 eV/Å, so its atoms were relaxed again, which left 0.013 eV/Å on a 4×2×2 mesh. All the work on the small cell took 16 min of wall time on 60 CPU cores. The perfect supercell's energy is −1065.0912 eV, or −12.6797 eV per atom, against −532.5371/42 = −12.6795 from the small cell on that mesh. Defects are compared with the perfect supercell, and the second sampling shows how much of that difference cancels. The ions' moments start with 2 Fe up and 2 Fe down in the cell of 42 atoms, an order taken from the study of its magnetism. A Hubbard term is added, with U − J = 2.2 eV on the d shell of Fe (fitted so that the shell has HSE06's moment), in the crystal and in every phase that holds that element.

A defect's formation energy is

E_f = E_defect − E_perfect + E_corr − Σ n_i μ_i + q (E_v + E_F),

where n_i atoms of element i are added from a reservoir at the chemical potential μ_i, q is the defect's charge, E_v is the top of the valence band, E_F is the Fermi level above it, and E_corr removes what the charge owes to the cell's finite size. The sections that follow find each term.

### The band edges and the screening

These are the small cell's levels, in eV, at the k-points that hold the valence band's top and the conduction band's bottom.

```
 spin component 1
 k-point    10 :       0.0000    0.5000    0.5000
  band No.  band energies     occupation
    129      -0.0755      1.00000
    130      -0.0105      1.00000
    131       0.0219      1.00000
    132       0.0985      1.00000
    133       1.8933      0.00000
    134       1.9096      0.00000
    135       1.9133      0.00000

 spin component 1
 k-point     3 :       0.5000   -0.0000   -0.0000
  band No.  band energies     occupation
    130      -0.1074      1.00000
    131      -0.0550      1.00000
    132      -0.0456      1.00000
    133       1.8631      0.00000
    134       1.8685      0.00000
    135       2.0023      0.00000
    136       2.0076      0.00000
```

In the small cell the valence band's top is at 0.099 eV and the conduction band's bottom at 1.863 eV, from the cell's mean electrostatic potential. That is a gap of 1.76 eV with the Hubbard term, against 1.24 eV with the fuller PAW datasets and cutoff of the crystal's own relaxation and no such term, where the spins were also parallel.

The edges aren't shifted to a hybrid functional's here, so E_v = 0.099 eV and the gap of 1.76 eV are those of r²SCAN+rVV10+U. The calculation of the optical properties, which has its error bar, gave this polymorph an HSE06 gap of 2.51 eV, 0.75 eV wider than the one used here. So a level's distance from an edge may be off by about that much, and the free carriers are probably overcounted.

A charged defect is screened by both the electrons and the relaxed ions, so its correction needs the static permittivity.

The tensor is the one that DFT gave for this polymorph's dielectric response, and its principal values are 4.3, 9.0 and 10.1.

| Static permittivity | x | y | z |
|---|---|---|---|
| x | 10.06 | −0.16 | −0.06 |
| y | −0.16 | 5.62 | −2.08 |
| z | −0.06 | −2.08 | 7.67 |

### The chemical potentials

The potentials must add up to the crystal's energy, and mustn't be so high that another phase would grow instead. From the competing phases that the structure search had relaxed in its learned potential, those that bound this region were picked, with the pure elements, and calculated with the supercells' settings. Each takes the form that that potential puts lowest at 0 K, or a nearly equal one, so molecular elements are solids or lone molecules with no thermal energy. A U suits ions and not metals, so the pure metals that have one, and their alloys, may be far too high, the more so if they ran without moments. That shifts their Δμ and every value against the pure elements, but cancels under any condition that those phases don't bound. A phase whose cell had already been relaxed in DFT, for the crystal's stability, keeps that cell, and only its atoms move.

VASP's last line for each phase is this, with the cell that it's for.

```
Fe2Br6          1 F= -.11029905E+03 E0= -.11029905E+03  d E =-.203588E-17  mag=    10.0000
Fe1Br2          1 F= -.41803994E+02 E0= -.41803994E+02  d E =-.425342E-20  mag=     4.0000
Sn4Br16         1 F= -.32124567E+03 E0= -.32124567E+03  d E =-.287808E-11
Fe1             1 F= -.12582199E+02 E0= -.12580310E+02  d E =-.377688E-02  mag=     2.8250
Li1Br1          1 F= -.18864124E+02 E0= -.18864124E+02  d E =-.187269E-21
Li4             1 F= -.92857318E+01 E0= -.92817744E+01  d E =-.791478E-02
Li2Br6Sn1       1 F= -.11823860E+03 E0= -.11823860E+03  d E =-.101207E-22
Br4             1 F= -.52246917E+02 E0= -.52246917E+02  d E =-.217037E-35
Sn2             1 F= -.48671378E+02 E0= -.48671125E+02  d E =-.505416E-03
```

A phase's energy is its E0 over its atoms, and its formation energy is that less the pure elements' in the same proportions. For the crystal that is −12.6795 − (0.1905 × (−2.3204) + 0.0952 × (−12.5803) + 0.0476 × (−24.3356) + 0.6667 × (−13.0617)) = −1.173 eV per atom.

| Phase | Space group | Energy (eV/atom) | Formation energy (eV/atom) | In the learned potential | Source | Wall time |
|---|---|---|---|---|---|---|
| FeBr₃ | R-3 | −13.7874 | −0.846 | −0.677 | DFT | 6 min on 16 CPU cores, with the cell held |
| FeBr₂ | P-3m1 | −13.9347 | −1.033 | −0.833 | DFT | 17 min on 16 CPU cores, with the cell's relaxation |
| SnBr₄ | P2_1/c | −16.0623 | −0.746 | −0.775 | DFT | 16 min on 60 CPU cores, with the cell's relaxation |
| Fe | Im-3m | −12.5803 | 0.000 | 0.000 | DFT | 3 min on 16 CPU cores, with the cell's relaxation |
| LiBr | Fm-3m | −9.4321 | −1.741 | −1.793 | DFT | 18 s on 16 CPU cores, with the cell held |
| Li | P6_3/mmc | −2.3204 | 0.000 | 0.000 | DFT | 3 min on 16 CPU cores, with the cell's relaxation |
| Li₂SnBr₆ | P-31m | −13.1376 | −1.210 | −1.228 | DFT | 1 min on 16 CPU cores, with the cell held |
| Br | Cmce | −13.0617 | 0.000 | 0.000 | DFT | 4 min on 16 CPU cores, with the cell's relaxation |
| Sn | Fd-3m | −24.3356 | 0.000 | 0.000 | DFT | 3 min on 16 CPU cores, with the cell's relaxation |
| Li₄Fe₂SnBr₁₄ | P-1 | −12.6795 | −1.173 |  | DFT |  |

With these settings the crystal ties with a mixture of FeBr₃, LiBr and Li₂SnBr₆, to within 0.1 meV per atom, so its potentials can move only about as far as that mixture's own.

Writing Δμ for a potential less the pure element's, the crystal requires 0.1905 Δμ(Li) + 0.0952 Δμ(Fe) + 0.0476 Δμ(Sn) + 0.6667 Δμ(Br) = −1.173 eV. The region's corners are these, in eV.

| Δμ(Li) | Δμ(Fe) | Δμ(Sn) | Δμ(Br) | Phases that it touches |
|---|---|---|---|---|
| −3.48 | −3.38 | −3.93 | 0.00 | FeBr₃, LiBr, Li₂SnBr₆, Br |
| −3.20 | −2.53 | −2.79 | −0.29 | FeBr₃, FeBr₂, LiBr, Li₂SnBr₆ |

Two conditions are followed in full, each the mean of the corners at one extreme. Br-rich, where the crystal touches FeBr₃, LiBr, Li₂SnBr₆ and Br, has Δμ = −3.48 eV for Li, −3.38 eV for Fe, −3.93 eV for Sn and 0.00 eV for Br. Br-poor, where the crystal touches FeBr₃, FeBr₂, LiBr and Li₂SnBr₆, has Δμ = −3.20 eV for Li, −2.53 eV for Fe, −2.79 eV for Sn and −0.29 eV for Br.

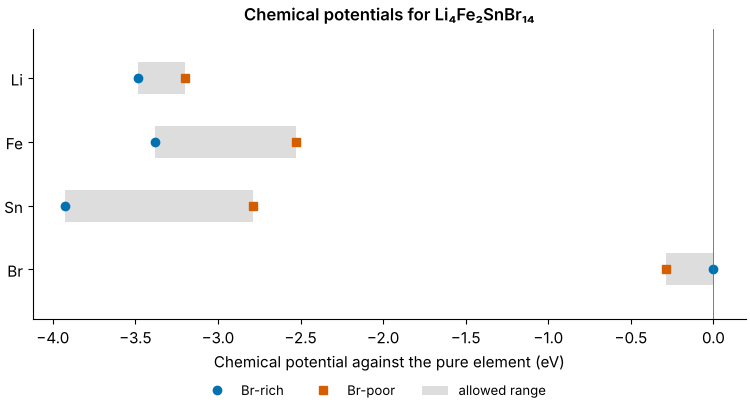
The range over which each element's chemical potential can vary, and its values under the two conditions that are used. The ranges aren't independent, since the potentials must add up to the crystal's own energy.

### Choosing each defect's site

The small cell has 11 distinct sites, and the widest corners of the atoms' Voronoi cells give 8 distinct voids. Its vectors are (6.524, −0.003, 0.002), (3.259, −0.277, −11.343) and (0.007, 14.586, 0.011) Å.

| Site | Fractional coordinates | In the small cell | Nearest atom (Å) |
|---|---|---|---|
| Li1 | 0.356 0.787 0.394 | 4 |  |
| Li2 | 0.925 0.647 0.323 | 4 |  |
| Fe1 | 0.209 0.082 0.041 | 4 |  |
| Sn1 | 0.500 0.500 0.250 | 2 |  |
| Br1 | 0.574 0.998 0.115 | 4 |  |
| Br2 | 0.970 0.865 0.311 | 4 |  |
| Br3 | 0.139 0.870 0.050 | 4 |  |
| Br4 | 0.555 0.711 0.234 | 4 |  |
| Br5 | 0.734 0.726 0.484 | 4 |  |
| Br6 | 0.139 0.570 0.162 | 4 |  |
| Br7 | 0.300 0.570 0.407 | 4 |  |
| void 1 | 0.579 0.346 0.433 | 4 | 2.71 |
| void 2 | 0.004 0.495 0.499 | 2 | 2.71 |
| void 3 | 0.133 0.215 0.352 | 4 | 2.68 |
| void 4 | 0.712 0.074 0.770 | 4 | 2.66 |
| void 5 | 0.808 0.240 0.812 | 4 | 2.38 |
| void 6 | 0.616 0.899 0.256 | 4 | 2.37 |
| void 7 | 0.654 0.544 0.459 | 4 | 2.37 |
| void 8 | 0.904 0.321 0.972 | 4 | 2.35 |

Every vacancy, interstitial and antisite was first relaxed, shaken and neutral, in the potential PET-OMat, with the far atoms held, and the lowest site of each kind went on to DFT. Cations and anions were put on one another's sites only where their electronegativities are close. Such a potential knows no charge states, so a charged defect may prefer another site. The table gives the energy that it returned for each, in eV, with a star where the relaxation hadn't ended. The perfect supercell's was −279.863.

| Defect | Sites | Chosen |
|---|---|---|
| Li vacancy | Li1 −274.683; Li2 −274.481 | Li1 |
| Li interstitial | void 1 −284.460; void 2 −284.424; void 3 −284.539; void 4 −284.562; void 5 −284.313; void 6 −284.266; void 7 −284.254; void 8 −284.186 | void 4 |
| Li-on-Fe antisite | Fe1 −274.346 | Fe1 |
| Li-on-Sn antisite | Sn1 −275.397 | Sn1 |
| Fe vacancy | Fe1 −268.714 | Fe1 |
| Fe interstitial | void 1 −288.172; void 2 −288.184; void 3 −288.591; void 4 −288.667; void 5 −287.990; void 6 −288.235; void 7 −287.830; void 8 −288.103 | void 4 |
| Fe-on-Li antisite | Li1 −284.398; Li2 −284.366 | Li1 |
| Fe-on-Sn antisite | Sn1 −282.721 | Sn1 |
| Sn vacancy | Sn1 −269.800 | Sn1 |
| Sn interstitial | void 1 −284.310; void 2 −284.329; void 3 −284.555; void 4 −284.739; void 5 −284.658*; void 6 −283.492; void 7 −284.114*; void 8 −283.340 | void 4 |
| Sn-on-Li antisite | Li1 −280.494; Li2 −280.271 | Li1 |
| Sn-on-Fe antisite | Fe1 −276.744 | Fe1 |
| Br vacancy | Br1 −277.870; Br2 −277.888; Br3 −277.875; Br4 −277.440; Br5 −277.876; Br6 −277.440; Br7 −277.440 | Br2 |
| Br interstitial | void 1 −280.061; void 2 −280.125; void 3 −279.869*; void 4 −280.255; void 5 −279.991; void 6 −280.046; void 7 −280.144; void 8 −280.188 | void 4 |

Together these 51 relaxations took 1 min of wall time on 60 CPU cores.

### How a charged supercell is read

A charged supercell has a neutralising background, and its charge meets its own images. The correction is that of Kumagai and Oba: the energy of a point charge's lattice in the permittivity above is taken away, and so is q times the constant by which the potential at the far atoms differs from that point charge's. The scatter about that constant, to which strain, shifted layers and any carrier held far from the defect also add, goes into the error bar. One thing is added to their method. A host atom whose potential misses the far atoms' median by over 1.5 V, and five times their median miss, has usually changed its charge or its bonds. So it and its nearest neighbours aren't counted among the far atoms.

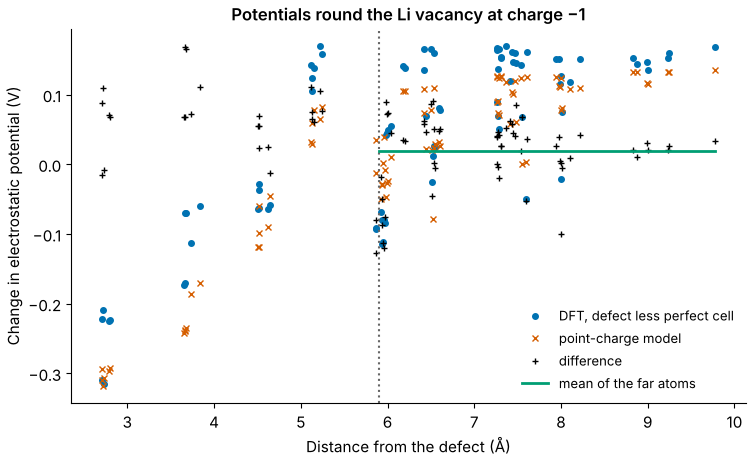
The change in potential at each atom round the Li vacancy at charge −1, against that of a screened point charge. Beyond the dotted line, at 5.90 Å, the difference averages 0.020 V and scatters by 0.049 V.

Each defect's orbitals are measured from the perfect supercell's highest filled level, 0.039 eV, after aligning the two cells' mean potentials. Those well inside its gap, which ends at 1.82 eV on this scale, are listed, with the last filled and first empty ones. That highest level isn't E_v, since the supercell's one k-point misses the true band edges. In the same functional those lie at 0.06 and 1.82 eV on this scale. Atoms are numbered as in each supercell.

An orbital spans 1/Σw² atoms, where w are its shares in the atoms' spheres. The perfect supercell's highest filled and lowest empty orbitals span 43.1 and 5.1. A carrier counts as gone to a band if its orbital spans over 40% as many atoms as that band's, and lies no more than 0.35 eV into the gap from it. If the orbital closely resembles the band's own, twice that depth is allowed. An orbital that spans at most 12 atoms, and is centred within 3.2 Å of the defect, always counts as the defect's own. So does one that is mostly on a single ion, or whose band's edge is itself a level of single ions.

### The defects, one by one

Each energy's error bar adds these in quadrature, in this order: its change with the second sampling of k, the charge times the scatter of the far atoms' potentials, and the energy that the optimiser still expected to gain, or that of the last three steps where a large force was left. The sum goes up to the next 0.01 eV, unless it's within 0.003 eV of the one below, and is never under 0.01 eV. In VASP's lines F is the free energy and E0 the energy without smearing, which is the one used, and the count of steps starts again whenever the program did. Each defect's first charges were guessed from its ions' nominal charges or valence electrons, and go up to three steps towards neutral or just past it. The cheaper defects at least got a further charge where the last was stable and wouldn't repel another carrier, or lost a carrier to a band, and some a second start where two charges had relaxed to different structures. Where a cation can lose or gain a lone pair, a charge two away from the nominal one was also started that way, though its carriers may have ended elsewhere, as its orbitals show. A transition level's error bar is found in the same way, from the difference of its two states' changes with k and from their other parts, over the change of charge.

The nominal charges, +1 for Li, +3 for Fe, +4 for Sn and −1 for Br, balance the formula and choose the charges and dopants that are tried. They needn't be the ions' real ones.

#### The Li vacancy, on site Li1

##### Charge +1

VASP printed this energy after each step of the relaxation, in eV, and then these last iterations.

```
   1 F= -.10566663E+04 E0= -.10566597E+04  d E =-.133755E-01  mag=     0.0196
   1 F= -.10581202E+04 E0= -.10581130E+04  d E =-.105812E+04  mag=    -0.4301
   2 F= -.10582480E+04 E0= -.10582413E+04  d E =-.105825E+04  mag=    -0.2068
   3 F= -.10582879E+04 E0= -.10582817E+04  d E =-.105829E+04  mag=    -0.1203
   4 F= -.10583001E+04 E0= -.10582944E+04  d E =-.105830E+04  mag=    -0.1151
   5 F= -.10583034E+04 E0= -.10582982E+04  d E =-.105830E+04  mag=    -0.0688
   6 F= -.10583078E+04 E0= -.10583025E+04  d E =-.105831E+04  mag=    -0.0887
   7 F= -.10583069E+04 E0= -.10583015E+04  d E =-.105831E+04  mag=    -0.1254
   8 F= -.10583095E+04 E0= -.10583041E+04  d E =-.105831E+04  mag=    -0.1187
   9 F= -.10583088E+04 E0= -.10583037E+04  d E =-.105831E+04  mag=    -0.1246
  10 F= -.10583095E+04 E0= -.10583043E+04  d E =-.105831E+04  mag=    -0.1318
  11 F= -.10583054E+04 E0= -.10583002E+04  d E =-.105831E+04  mag=    -0.1526
  12 F= -.10583102E+04 E0= -.10583051E+04  d E =-.105831E+04  mag=    -0.1472
   1 F= -.10583106E+04 E0= -.10583053E+04  d E =-.106459E-01  mag=    -0.1655

       N       E                     dE             d eps       ncg     rms          rms(c)
...
DAV:   2    -0.105835822581E+04    0.27507E-01   -0.18560E-01  1230   0.105E+00    0.184E+00
DAV:   3    -0.105832128296E+04    0.36943E-01   -0.63235E-02  1200   0.498E-01    0.968E-01
DAV:   4    -0.105831204819E+04    0.92348E-02   -0.51135E-02  1155   0.374E-01    0.580E-01
DAV:   5    -0.105831106844E+04    0.97975E-03   -0.13409E-02  1350   0.211E-01    0.421E-01
DAV:   6    -0.105831062358E+04    0.44486E-03   -0.48301E-03  1260   0.130E-01    0.242E-01
DAV:   7    -0.105831058158E+04    0.42001E-04   -0.14077E-03  1155   0.757E-02
   1 F= -.10583106E+04 E0= -.10583053E+04  d E =-.106459E-01  mag=    -0.1655

  free  energy   TOTEN  =     -1058.31058158 eV
  energy  without entropy=    -1058.29993570  energy(sigma->0) =    -1058.30525864
```

It started from the perfect crystal's positions, with the bonds round one or two ions bent to hold the extra charge, slightly shaken. In 14 steps F fell by 1.64 eV, E0 ended at −1058.3053 eV, and the largest force ended at 0.025 eV/Å. The cell's moment is −0.15 μB, against 0.00 without the defect. The relaxation and the second sampling of k took 11 min of wall time on 60 CPU cores.

Its atoms are Li 1 to 15, Fe 16 to 23, Br 24 to 79 and Sn 80 to 83. These are the relaxed atoms nearest to the defect, and any others that moved far, with the moments that VASP found in their spheres.

| Atom | From the defect (Å) | Offset x, y, z (Å) | Moved (Å) | Moment (μB) |
|---|---|---|---|---|
| Br58 | 2.64 | −1.04 0.22 2.42 | 0.06 | 0.10 |
| Br55 | 2.67 | 1.02 −2.33 0.83 | 0.03 | 0.13 |
| Br37 | 2.70 | 1.16 −0.16 −2.43 | 0.04 | −0.29 |
| Br56 | 2.71 | 2.27 1.32 0.65 | 0.04 | −0.28 |
| Br68 | 2.72 | −1.14 2.27 −0.95 | 0.00 | −0.25 |
| Br25 | 2.75 | −2.28 −1.22 −0.94 | 0.04 | −0.21 |
| Fe17 | 3.70 | −3.22 0.94 −1.55 | 0.04 | −4.01 |
| Li9 | 3.71 | 3.22 −1.01 1.54 | 0.05 | 0.00 |
| Li2 | 3.71 | −3.22 −1.00 1.55 | 0.05 | 0.00 |
| Fe21 | 3.75 | 3.28 0.94 −1.56 | 0.03 | −4.02 |
| Sn82 | 3.82 | 0.00 −2.03 3.24 | 0.02 | 0.00 |
| Fe18 | 3.87 | 0.00 2.06 −3.27 | 0.06 | −4.02 |
| Br28 | 4.49 | −4.24 1.32 0.67 | 0.03 | −0.13 |
| Br63 | 4.51 | −2.10 0.71 −3.92 | 0.02 | −0.19 |

VASP's levels round the last filled one were these, in eV.

```
 spin component 1
 k-point     1 :       0.2300   -0.2300    0.3330
  band No.  band energies     occupation
    258      -0.1145      1.00000
    259      -0.1048      1.00000
    260      -0.0960      1.00000
    261      -0.0836      1.00000
    262      -0.0518      1.00000
    263       0.0033      0.72624
    264       0.0237      0.19998
    265       1.8092      0.00000
    266       1.8383      0.00000
    267       1.8614      0.00000
    268       1.8899      0.00000
    269       1.8977      0.00000
 spin component 2
 k-point     1 :       0.2300   -0.2300    0.3330
  band No.  band energies     occupation
    258      -0.1291      1.00000
    259      -0.1061      1.00000
    260      -0.0971      1.00000
    261      -0.0894      1.00000
    262      -0.0644      1.00000
    263      -0.0471      0.99998
    264       0.0323      0.07380
    265       1.7937      0.00000
    266       1.8286      0.00000
    267       1.8458      0.00000
    268       1.8676      0.00000
    269       1.8792      0.00000
```

The mean potential at the atoms differs from the perfect cell's so that +0.078 eV is added to each, and the perfect cell's highest filled level, 0.039 eV, is taken away. The shares are from VASP's projections on the atoms.

| Spin | Band | Level (eV) | Filling | Atoms spanned | Largest shares |
|---|---|---|---|---|---|
| up | 263 | 0.04 | 0.73 | 21.5 | Br25 14%, Br68 12%, Br37 4% |
| up | 264 | 0.06 | 0.20 | 11.4 | Br56 20%, Br37 17%, Br25 9% |
| down | 263 | −0.01 | 1.00 | 40.3 | Br55 6%, Br70 5%, Br64 5% |
| down | 264 | 0.07 | 0.07 | 14.3 | Br55 18%, Br58 15%, Br70 5% |

The orbital that holds the hole, or part of it, spans 21.5 atoms and lies near the valence band's edge, so the hole has gone to the band. From this start the defect doesn't localise that carrier, so this isn't counted as a charge state of its own. The carrier is taken as free, which leaves out any weaker binding.

##### Charge 0

VASP printed this energy after each step of the relaxation, in eV, and then these last iterations.

```
   1 F= -.10571445E+04 E0= -.10571414E+04  d E =-.628033E-02  mag=     1.0000
   1 F= -.10580556E+04 E0= -.10580534E+04  d E =-.105806E+04  mag=     0.9896
   2 F= -.10581813E+04 E0= -.10581790E+04  d E =-.105818E+04  mag=     0.8343
   3 F= -.10582465E+04 E0= -.10582415E+04  d E =-.105825E+04  mag=     0.4550
   4 F= -.10582640E+04 E0= -.10582583E+04  d E =-.105826E+04  mag=     0.2722
   5 F= -.10582714E+04 E0= -.10582654E+04  d E =-.105827E+04  mag=     0.0098
   6 F= -.10582751E+04 E0= -.10582693E+04  d E =-.105828E+04  mag=    -0.0302
   7 F= -.10582739E+04 E0= -.10582680E+04  d E =-.105827E+04  mag=    -0.0445
   8 F= -.10582765E+04 E0= -.10582706E+04  d E =-.105828E+04  mag=    -0.0749
   9 F= -.10582723E+04 E0= -.10582664E+04  d E =-.105827E+04  mag=    -0.0890
  10 F= -.10582780E+04 E0= -.10582722E+04  d E =-.105828E+04  mag=    -0.0780
   1 F= -.10582783E+04 E0= -.10582724E+04  d E =-.117116E-01  mag=    -0.1094

       N       E                     dE             d eps       ncg     rms          rms(c)
...
DAV:   5    -0.105827959288E+04    0.39638E-02   -0.75596E-02  1230   0.421E-01    0.717E-01
DAV:   6    -0.105827783834E+04    0.17545E-02   -0.17187E-02  1185   0.265E-01    0.462E-01
DAV:   7    -0.105827875177E+04   -0.91344E-03   -0.54956E-03  1170   0.128E-01    0.305E-01
DAV:   8    -0.105827857175E+04    0.18002E-03   -0.96653E-04  1095   0.726E-02    0.209E-01
DAV:   9    -0.105827832256E+04    0.24919E-03   -0.10174E-03  1185   0.624E-02    0.114E-01
DAV:  10    -0.105827830188E+04    0.20684E-04   -0.38035E-04   705   0.470E-02
   1 F= -.10582783E+04 E0= -.10582724E+04  d E =-.117116E-01  mag=    -0.1094

  free  energy   TOTEN  =     -1058.27830188 eV
  energy  without entropy=    -1058.26659026  energy(sigma->0) =    -1058.27244607
```

It has 1 hole more than the nominal charges would give. It started from PET-OMat's structure, with the bonds round one or two ions bent to hold the extra charge, slightly shaken. In 12 steps F fell by 1.13 eV, E0 ended at −1058.2724 eV, and the largest force ended at 0.023 eV/Å. The cell's moment is −0.13 μB, against 0.00 without the defect. The relaxation and the second sampling of k took 10 min of wall time on 60 CPU cores.

Its atoms are Li 1 to 15, Fe 16 to 23, Br 24 to 79 and Sn 80 to 83. These are the relaxed atoms nearest to the defect, and any others that moved far, with the moments that VASP found in their spheres.

| Atom | From the defect (Å) | Offset x, y, z (Å) | Moved (Å) | Moment (μB) |
|---|---|---|---|---|
| Br55 | 2.66 | 1.04 −2.30 0.84 | 0.02 | 0.07 |
| Br68 | 2.71 | −1.14 2.26 −0.96 | 0.02 | −0.24 |
| Br58 | 2.71 | −1.08 0.25 2.47 | 0.03 | 0.05 |
| Br37 | 2.73 | 1.16 −0.17 −2.46 | 0.02 | −0.24 |
| Br25 | 2.76 | −2.29 −1.23 −0.93 | 0.04 | −0.22 |
| Br56 | 2.76 | 2.31 1.36 0.67 | 0.05 | −0.23 |
| Fe17 | 3.69 | −3.22 0.93 −1.54 | 0.03 | −4.02 |
| Li9 | 3.69 | 3.21 −0.97 1.54 | 0.06 | 0.00 |
| Li2 | 3.70 | −3.22 −0.97 1.55 | 0.05 | 0.00 |
| Fe21 | 3.70 | 3.24 0.93 −1.53 | 0.03 | −4.02 |
| Sn82 | 3.78 | 0.00 −1.99 3.21 | 0.03 | 0.00 |
| Fe18 | 3.86 | 0.01 2.02 −3.30 | 0.06 | −4.02 |
| Br28 | 4.51 | −4.25 1.34 0.66 | 0.01 | −0.14 |
| Br63 | 4.52 | −2.11 0.70 −3.93 | 0.02 | −0.18 |

VASP's levels round the last filled one were these, in eV.

```
 spin component 1
 k-point     1 :       0.2300   -0.2300    0.3330
  band No.  band energies     occupation
    258      -0.1018      1.00000
    259      -0.0896      1.00000
    260      -0.0725      1.00000
    261      -0.0630      1.00000
    262      -0.0238      1.00000
    263       0.0288      0.98482
    264       0.0612      0.45161
    265       1.8592      0.00000
    266       1.8862      0.00000
    267       1.9016      0.00000
    268       1.9380      0.00000
    269       1.9444      0.00000
 spin component 2
 k-point     1 :       0.2300   -0.2300    0.3330
  band No.  band energies     occupation
    259      -0.0962      1.00000
    260      -0.0777      1.00000
    261      -0.0720      1.00000
    262      -0.0313      1.00000
    263      -0.0240      1.00000
    264       0.0572      0.56358
    265       1.7731      0.00000
    266       1.8072      0.00000
    267       1.8259      0.00000
    268       1.8466      0.00000
    269       1.8589      0.00000
    270       1.8756      0.00000
```

The mean potential at the atoms differs from the perfect cell's so that +0.059 eV is added to each, and the perfect cell's highest filled level, 0.039 eV, is taken away. The shares are from VASP's projections on the atoms.

| Spin | Band | Level (eV) | Filling | Atoms spanned | Largest shares |
|---|---|---|---|---|---|
| up | 263 | 0.05 | 0.98 | 18.6 | Br37 13%, Br68 10%, Br56 10% |
| up | 264 | 0.08 | 0.45 | 11.8 | Br25 17%, Br56 16%, Br68 11% |
| down | 264 | 0.08 | 0.56 | 11.8 | Br55 21%, Br58 17%, Br25 4% |
| down | 265 | 1.79 | 0.00 | 5.1 | Fe23 24%, Fe20 22%, Fe19 21% |

Some of these orbitals are only partly filled, so a further distortion or another spin state could lower the energy.

E_defect − E_perfect = −1058.2724 − (−1065.0912) = 6.819 eV.

With the second sampling of k the same atoms gave this.

```
   1 F= -.10583415E+04 E0= -.10583359E+04  d E =-.112861E-01  mag=    -0.0000
```

There the difference is −1058.3359 − (−1065.1392) = 6.803 eV. The error bar is √(0.015² + 0.000²), which is rounded to 0.02 eV.

Against the pure elements, with E_F = 0, E_f = 6.819 + (−2.320) = 4.50 ± 0.02 eV. It becomes 4.50 + (−3.48) = 1.02 eV when Br-rich and 4.50 + (−3.20) = 1.30 eV when Br-poor.

##### Charge −1

VASP printed this energy after each step of the relaxation, in eV, and then these last iterations.

```
   1 F= -.10579783E+04 E0= -.10579783E+04  d E =-.104131E-13  mag=     0.0000
   1 F= -.10581128E+04 E0= -.10581128E+04  d E =-.105811E+04  mag=    -0.0000
   2 F= -.10581486E+04 E0= -.10581486E+04  d E =-.105815E+04  mag=    -0.0000
   3 F= -.10581598E+04 E0= -.10581598E+04  d E =-.105816E+04  mag=     0.0000
   4 F= -.10581633E+04 E0= -.10581633E+04  d E =-.105816E+04  mag=     0.0000
   5 F= -.10581644E+04 E0= -.10581644E+04  d E =-.105816E+04  mag=    -0.0000
   6 F= -.10581647E+04 E0= -.10581647E+04  d E =-.105816E+04  mag=    -0.0000
   7 F= -.10581675E+04 E0= -.10581675E+04  d E =-.105817E+04  mag=     0.0000
   8 F= -.10581666E+04 E0= -.10581666E+04  d E =-.105817E+04  mag=     0.0000
   9 F= -.10581687E+04 E0= -.10581687E+04  d E =-.105817E+04  mag=    -0.0000
  10 F= -.10581684E+04 E0= -.10581684E+04  d E =-.105817E+04  mag=    -0.0000
  11 F= -.10581690E+04 E0= -.10581690E+04  d E =-.105817E+04  mag=    -0.0000
   1 F= -.10581686E+04 E0= -.10581686E+04  d E =-.175718E-22  mag=     0.0000

       N       E                     dE             d eps       ncg     rms          rms(c)
...
DAV:   4    -0.105817063340E+04    0.30494E-01   -0.14344E-01  1140   0.603E-01    0.727E-01
DAV:   5    -0.105816989806E+04    0.73534E-03   -0.37434E-02  1440   0.337E-01    0.520E-01
DAV:   6    -0.105816983450E+04    0.63554E-04   -0.25365E-03  1530   0.135E-01    0.302E-01
DAV:   7    -0.105816887733E+04    0.95717E-03   -0.15864E-03  1215   0.101E-01    0.145E-01
DAV:   8    -0.105816862034E+04    0.25698E-03   -0.15056E-03  1200   0.815E-02    0.707E-02
DAV:   9    -0.105816859587E+04    0.24476E-04   -0.31087E-04   705   0.406E-02
   1 F= -.10581686E+04 E0= -.10581686E+04  d E =-.175718E-22  mag=     0.0000

  free  energy   TOTEN  =     -1058.16859587 eV
  energy  without entropy=    -1058.16859587  energy(sigma->0) =    -1058.16859587
```

At this charge every ion could keep its nominal one. It started from the perfect crystal's positions, slightly shaken. In 13 steps F fell by 0.19 eV, E0 ended at −1058.1686 eV, and the largest force ended at 0.030 eV/Å. The cell's moment is 0.00 μB, against 0.00 without the defect. The relaxation and the second sampling of k took 16 min of wall time on 60 CPU cores.

Its atoms are Li 1 to 15, Fe 16 to 23, Br 24 to 79 and Sn 80 to 83. These are the relaxed atoms nearest to the defect, and any others that moved far, with the moments that VASP found in their spheres.

| Atom | From the defect (Å) | Offset x, y, z (Å) | Moved (Å) | Moment (μB) |
|---|---|---|---|---|
| Br55 | 2.70 | 1.07 −2.33 0.85 | 0.03 | 0.00 |
| Br68 | 2.71 | −1.15 2.25 −0.96 | 0.03 | −0.21 |
| Br37 | 2.72 | 1.16 −0.17 −2.46 | 0.02 | −0.21 |
| Br58 | 2.73 | −1.09 0.25 2.49 | 0.04 | −0.01 |
| Br56 | 2.79 | 2.32 1.38 0.70 | 0.07 | −0.18 |
| Br25 | 2.80 | −2.32 −1.27 −0.93 | 0.08 | −0.18 |
| Fe17 | 3.65 | −3.20 0.89 −1.52 | 0.07 | −4.02 |
| Fe21 | 3.66 | 3.21 0.94 −1.48 | 0.08 | −4.02 |
| Li9 | 3.67 | 3.19 −0.95 1.53 | 0.09 | 0.00 |
| Li2 | 3.67 | −3.20 −0.97 1.53 | 0.08 | 0.00 |
| Sn82 | 3.73 | 0.00 −1.97 3.17 | 0.08 | 0.00 |
| Fe18 | 3.84 | 0.00 2.01 −3.27 | 0.08 | −4.04 |
| Br28 | 4.51 | −4.26 1.33 0.67 | 0.01 | −0.14 |
| Br63 | 4.52 | −2.11 0.69 −3.93 | 0.02 | −0.18 |

VASP's levels round the last filled one were these, in eV.

```
 spin component 1
 k-point     1 :       0.2300   -0.2300    0.3330
  band No.  band energies     occupation
    259      -0.0333      1.00000
    260      -0.0100      1.00000
    261       0.0127      1.00000
    262       0.0702      1.00000
    263       0.1172      1.00000
    264       0.1531      1.00000
    265       1.9569      0.00000
    266       1.9819      0.00000
    267       1.9906      0.00000
    268       2.0326      0.00000
    269       2.0405      0.00000
    270       2.0669      0.00000
 spin component 2
 k-point     1 :       0.2300   -0.2300    0.3330
  band No.  band energies     occupation
    259      -0.0375      1.00000
    260      -0.0117      1.00000
    261       0.0169      1.00000
    262       0.0410      1.00000
    263       0.0903      1.00000
    264       0.1384      1.00000
    265       1.7098      0.00000
    266       1.7418      0.00000
    267       1.7618      0.00000
    268       1.7801      0.00000
    269       1.7957      0.00000
    270       1.8123      0.00000
```

The mean potential at the atoms differs from the perfect cell's so that +0.040 eV is added to each, and the perfect cell's highest filled level, 0.039 eV, is taken away. The shares are from VASP's projections on the atoms.

| Spin | Band | Level (eV) | Filling | Atoms spanned | Largest shares |
|---|---|---|---|---|---|
| up | 263 | 0.12 | 1.00 | 11.9 | Br37 17%, Br56 14%, Br68 12% |
| up | 264 | 0.15 | 1.00 | 11.7 | Br25 18%, Br56 15%, Br68 12% |
| up | 265 | 1.96 | 0.00 | 4.6 | Fe18 34%, Fe22 24%, Fe21 16% |
| down | 264 | 0.14 | 1.00 | 11.5 | Br55 22%, Br58 14%, Br25 6% |
| down | 265 | 1.71 | 0.00 | 5.2 | Fe19 23%, Fe23 23%, Fe16 21% |

VASP's potentials at the atoms were these, in eV.

```
       1 -30.0162       2 -29.7706       3 -29.9173       4 -30.1416       5 -30.1730
       6 -30.0073       7 -29.8910       8 -30.0295       9 -29.7702      10 -29.9204
      11 -30.0730      12 -30.1702      13 -30.0042      14 -29.9289      15 -30.0303
      16 -56.1147      17 -55.8026      18 -55.9165      19 -56.1285      20 -56.1123
      21 -55.8065      22 -55.9262      23 -56.1297      24 -69.0350      25 -68.2201
      26 -69.0335      27 -68.6767      28 -68.3726      29 -68.6762      30 -68.6682
      31 -68.7017      32 -68.6706      33 -68.5874      34 -68.7000      35 -68.7583
      36 -68.5866      37 -68.6615      38 -68.7583      39 -68.6041      40 -68.7937
      41 -68.7781      42 -68.6064      43 -68.7569      44 -68.7795      45 -68.7467
      46 -68.7647      47 -68.3445      48 -68.7489      49 -69.0256      50 -68.3520
      51 -69.0317      52 -69.0407      53 -68.3814      54 -69.0311      55 -68.3220
      56 -68.2116      57 -68.5634      58 -68.3110      59 -68.5466      60 -68.5568
      61 -68.5881      62 -68.5473      63 -68.8442      64 -68.5894      65 -68.8018
      66 -68.8336      67 -68.6034      68 -68.6511      69 -68.7699      70 -68.6020
      71 -68.7458      72 -68.7693      73 -68.7318      74 -68.7481      75 -68.4112
      76 -68.7462      77 -69.0242      78 -68.4223      79 -69.0291      80-111.9506
      81-112.0288      82-111.7688      83-112.0226
```

The point-charge model gives +0.206 eV for the images. Beyond 5.90 Å the 57 far atoms' potentials differ from the model's by +0.020 V, with a scatter of 0.049 V. So E_corr = 0.206 − (−1)(0.020) = +0.226 eV.

E_defect − E_perfect = −1058.1686 − (−1065.0912) = 6.923 eV.

With the second sampling of k the same atoms gave this.

```
   1 F= -.10582164E+04 E0= -.10582164E+04  d E =-.707216E-23  mag=    -0.0001
```

There the difference is −1058.2164 − (−1065.1392) = 6.923 eV. The error bar is √(0.000² + 0.049² + 0.001²), which is rounded to 0.05 eV.

Against the pure elements, with E_F = 0, E_f = 6.923 + (0.226) + (−2.320) + (−1)(0.099) = 4.73 ± 0.05 eV. It becomes 4.73 + (−3.48) = 1.25 eV when Br-rich and 4.73 + (−3.20) = 1.53 eV when Br-poor.

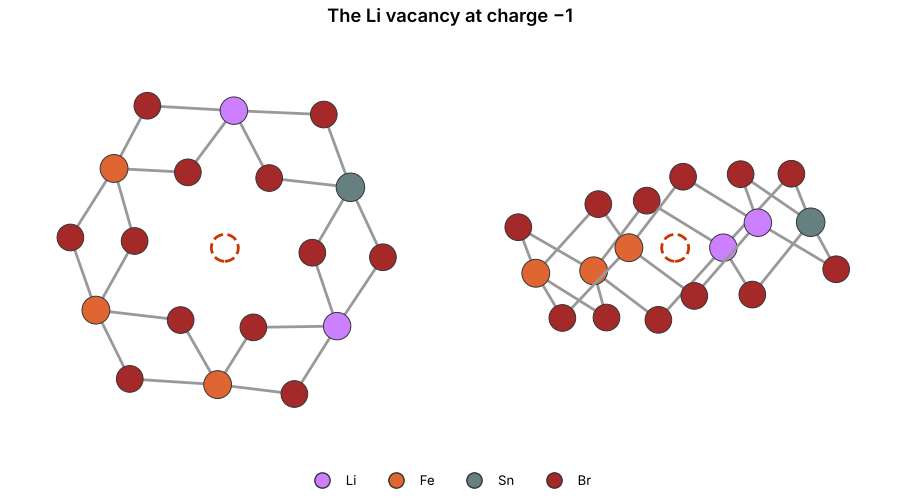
The relaxed atoms within 4.7 Å of the Li vacancy at charge −1, in two views. The dashed ring is the site that was emptied. No atom here has moved over 0.1 Å.

##### Its transition levels

Its lowest states cross where E_F = (4.73 − (4.50))/1 = 0.23 eV, from 0 to −1.

#### The Li interstitial, from void 4

##### Charge +1

VASP printed this energy after each step of the relaxation, in eV, and then these last iterations.

```
   1 F= -.10714137E+04 E0= -.10714137E+04  d E =-.223996E-22  mag=    -0.0000
   1 F= -.10714556E+04 E0= -.10714556E+04  d E =-.107146E+04  mag=    -0.0000
   2 F= -.10714699E+04 E0= -.10714699E+04  d E =-.107147E+04  mag=     0.0000
   3 F= -.10714726E+04 E0= -.10714726E+04  d E =-.107147E+04  mag=     0.0000
   4 F= -.10714467E+04 E0= -.10714467E+04  d E =-.107145E+04  mag=     0.0000
   5 F= -.10714756E+04 E0= -.10714756E+04  d E =-.107148E+04  mag=     0.0000
   6 F= -.10714789E+04 E0= -.10714789E+04  d E =-.107148E+04  mag=     0.0000
   7 F= -.10714799E+04 E0= -.10714799E+04  d E =-.107148E+04  mag=     0.0000
   8 F= -.10714812E+04 E0= -.10714812E+04  d E =-.107148E+04  mag=    -0.0000
   9 F= -.10714733E+04 E0= -.10714733E+04  d E =-.107147E+04  mag=    -0.0000
  10 F= -.10714821E+04 E0= -.10714821E+04  d E =-.107148E+04  mag=     0.0000
  11 F= -.10714826E+04 E0= -.10714826E+04  d E =-.107148E+04  mag=     0.0000
   1 F= -.10714830E+04 E0= -.10714830E+04  d E =-.904058E-12  mag=     0.0000

       N       E                     dE             d eps       ncg     rms          rms(c)
DAV:   1    -0.107151363431E+04   -0.10715E+04   -0.11454E+00  1140   0.177E+00    0.210E+00
DAV:   2    -0.107150434047E+04    0.92938E-02   -0.75778E-02  1260   0.640E-01    0.108E+00
DAV:   3    -0.107148813068E+04    0.16210E-01   -0.22322E-02  1260   0.293E-01    0.543E-01
DAV:   4    -0.107148288929E+04    0.52414E-02   -0.25846E-02  1185   0.281E-01    0.237E-01
DAV:   5    -0.107148305764E+04   -0.16836E-03   -0.65846E-03  1440   0.153E-01    0.219E-01
DAV:   6    -0.107148298879E+04    0.68859E-04   -0.30066E-04   600   0.558E-02
   1 F= -.10714830E+04 E0= -.10714830E+04  d E =-.904058E-12  mag=     0.0000

  free  energy   TOTEN  =     -1071.48298879 eV
  energy  without entropy=    -1071.48298879  energy(sigma->0) =    -1071.48298879
```

At this charge every ion could keep its nominal one. It started from PET-OMat's structure, slightly shaken. In 13 steps F fell by 0.07 eV, E0 ended at −1071.4830 eV, and the largest force ended at 0.029 eV/Å. The cell's moment is 0.00 μB, against 0.00 without the defect. The relaxation and the second sampling of k took 9 min of wall time on 60 CPU cores.

Its atoms are Li 1 to 17, Fe 18 to 25, Br 26 to 81 and Sn 82 to 85. These are the relaxed atoms nearest to the defect, and any others that moved far, with the moments that VASP found in their spheres.

| Atom | From the defect (Å) | Offset x, y, z (Å) | Moved (Å) | Moment (μB) |
|---|---|---|---|---|
| Li17 (the defect's) | 0.00 | 0.00 0.00 0.00 |  | 0.00 |
| Br41 | 2.61 | 0.87 0.60 2.38 | 0.04 | 0.11 |
| Br52 | 2.61 | 2.11 −1.32 −0.77 | 0.06 | −0.10 |
| Br78 | 2.72 | −1.19 −0.25 −2.43 | 0.05 | 0.00 |
| Br40 | 2.76 | −1.26 −2.31 0.81 | 0.04 | −0.14 |
| Br79 | 2.78 | 0.99 2.51 −0.64 | 0.03 | 0.15 |
| Br81 | 2.84 | −2.20 1.59 0.83 | 0.06 | 0.15 |
| Li16 | 3.24 | −0.16 −2.73 −1.74 | 0.25 | 0.00 |
| Fe21 | 3.36 | −0.14 2.85 1.79 | 0.14 | 4.03 |
| Br70 | 4.44 | 1.99 −3.24 2.29 | 0.02 | −0.18 |
| Br76 | 4.58 | 1.98 0.79 −4.05 | 0.02 | 0.00 |
| Br53 | 4.64 | 4.28 1.61 0.81 | 0.01 | 0.18 |
| Br80 | 4.65 | −4.41 −1.29 −0.72 | 0.02 | −0.15 |
| Fe20 | 4.73 | 3.15 −3.53 −0.06 | 0.08 | −4.04 |

VASP's levels round the last filled one were these, in eV.

```
 spin component 1
 k-point     1 :       0.2300   -0.2300    0.3330
  band No.  band energies     occupation
    259      -0.0315      1.00000
    260      -0.0137      1.00000
    261       0.0007      1.00000
    262       0.0171      1.00000
    263       0.0338      1.00000
    264       0.0772      1.00000
    265       1.8693      0.00000
    266       1.9057      0.00000
    267       1.9211      0.00000
    268       1.9411      0.00000
    269       1.9680      0.00000
    270       1.9819      0.00000
 spin component 2
 k-point     1 :       0.2300   -0.2300    0.3330
  band No.  band energies     occupation
    259      -0.0346      1.00000
    260      -0.0202      1.00000
    261       0.0011      1.00000
    262       0.0220      1.00000
    263       0.0324      1.00000
    264       0.0701      1.00000
    265       1.8326      0.00000
    266       1.8610      0.00000
    267       1.8832      0.00000
    268       1.8975      0.00000
    269       1.9230      0.00000
    270       1.9456      0.00000
```

The mean potential at the atoms differs from the perfect cell's so that −0.038 eV is added to each, and the perfect cell's highest filled level, 0.039 eV, is taken away. The shares are from VASP's projections on the atoms.

| Spin | Band | Level (eV) | Filling | Atoms spanned | Largest shares |
|---|---|---|---|---|---|
| up | 264 | 0.00 | 1.00 | 38.3 | Br55 7%, Br38 4%, Br58 4% |
| up | 265 | 1.79 | 0.00 | 4.2 | Fe20 39%, Fe24 21%, Fe23 15% |
| down | 264 | −0.01 | 1.00 | 38.5 | Br55 6%, Br58 5%, Br38 5% |
| down | 265 | 1.76 | 0.00 | 4 | Fe21 42%, Fe18 17%, Fe22 17% |

VASP's potentials at the atoms were these, in eV.

```
       1 -29.8774       2 -29.7058       3 -29.7226       4 -29.9186       5 -29.9739
       6 -29.8530       7 -29.7973       8 -29.9145       9 -29.9010      10 -29.6897
      11 -29.7252      12 -29.9363      13 -30.0056      14 -29.7843      15 -29.7869
      16 -30.0458      17 -30.5230      18 -55.9809      19 -55.9282      20 -56.0250
      21 -56.0662      22 -55.9648      23 -55.9093      24 -55.9747      25 -55.9494
      26 -68.9318      27 -68.4216      28 -68.8639      29 -68.4920      30 -68.3678
      31 -68.4793      32 -68.4806      33 -68.4912      34 -68.4854      35 -68.4054
      36 -68.5006      37 -68.8477      38 -68.3966      39 -68.8894      40 -68.9190
      41 -68.6638      42 -68.8268      43 -68.5654      44 -68.5237      45 -68.5561
      46 -68.5585      47 -68.5523      48 -68.5581      49 -68.4102      50 -68.5585
      51 -68.8544      52 -68.5722      53 -68.8678      54 -68.8848      55 -68.3611
      56 -68.8955      57 -68.5048      58 -68.3561      59 -68.4976      60 -68.4962
      61 -68.4999      62 -68.4957      63 -68.4102      64 -68.5106      65 -68.8497
      66 -68.4676      67 -68.8049      68 -68.8280      69 -68.4053      70 -68.8571
      71 -68.6318      72 -68.3882      73 -68.6393      74 -68.6376      75 -68.6579
      76 -68.6439      77 -68.4073      78 -68.7595      79 -68.9659      80 -68.4112
      81 -68.9602      82-111.7312      83-111.8007      84-111.7421      85-111.9087
```

The point-charge model gives +0.206 eV for the images. Beyond 5.90 Å the 47 far atoms' potentials differ from the model's by −0.001 V, with a scatter of 0.052 V. So E_corr = 0.206 − (+1)(−0.001) = +0.208 eV.

E_defect − E_perfect = −1071.4830 − (−1065.0912) = −6.392 eV.

With the second sampling of k the same atoms gave this.

```
   1 F= -.10715293E+04 E0= -.10715293E+04  d E =-.144465E-12  mag=    -0.0001
```

There the difference is −1071.5293 − (−1065.1392) = −6.390 eV. The error bar is √(0.002² + 0.052² + 0.001²), which is rounded to 0.05 eV.

Against the pure elements, with E_F = 0, E_f = −6.392 + (0.208) − (−2.320) + (+1)(0.099) = −3.77 ± 0.05 eV. It becomes −3.77 − (−3.48) = −0.28 eV when Br-rich and −3.77 − (−3.20) = −0.57 eV when Br-poor.

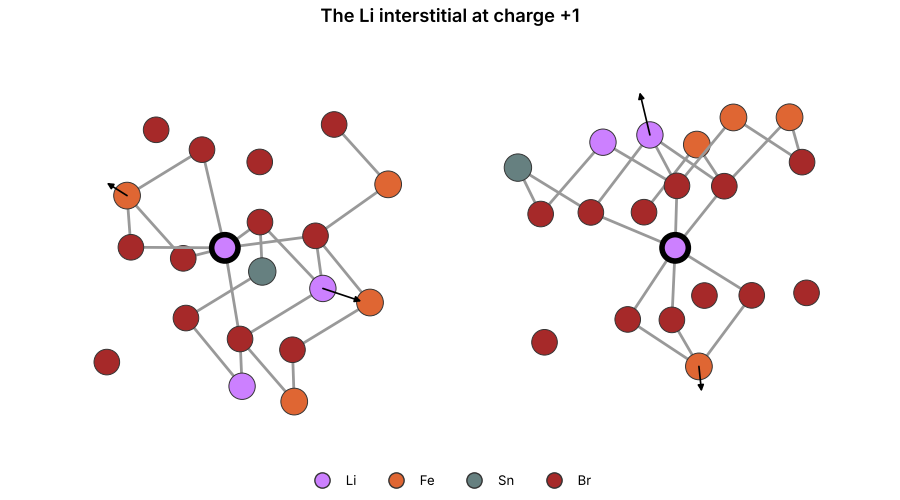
The relaxed atoms within 4.9 Å of the Li interstitial at charge +1, in two views. The defect's own atom has a thick black ring. An arrow starts at an atom's new place and shows the move that brought it there, 5 times enlarged, where that is over 0.1 Å.

##### Charge 0

VASP printed this energy after each step of the relaxation, in eV, and then these last iterations.

```
   1 F= -.10697676E+04 E0= -.10697676E+04  d E =-.327325E-12  mag=    -0.9995
   1 F= -.10701235E+04 E0= -.10701235E+04  d E =-.107012E+04  mag=    -1.0019
   2 F= -.10701861E+04 E0= -.10701861E+04  d E =-.107019E+04  mag=    -1.0001
   3 F= -.10702017E+04 E0= -.10702017E+04  d E =-.107020E+04  mag=    -1.0001
   4 F= -.10702089E+04 E0= -.10702089E+04  d E =-.107021E+04  mag=    -1.0000
   5 F= -.10702003E+04 E0= -.10702003E+04  d E =-.107020E+04  mag=    -1.0001
   6 F= -.10702046E+04 E0= -.10702046E+04  d E =-.107020E+04  mag=    -1.0000
   7 F= -.10702081E+04 E0= -.10702081E+04  d E =-.107021E+04  mag=    -1.0000
   1 F= -.10702123E+04 E0= -.10702123E+04  d E =-.162552E-21  mag=    -1.0000
   1 F= -.10702106E+04 E0= -.10702106E+04  d E =-.200349E-25  mag=    -1.0000
   1 F= -.10702150E+04 E0= -.10702150E+04  d E =-.160156E-24  mag=    -1.0000
   1 F= -.10701724E+04 E0= -.10701724E+04  d E =-.166314E-24  mag=    -1.0075
   1 F= -.10702226E+04 E0= -.10702226E+04  d E =-.616180E-23  mag=    -1.0000

       N       E                     dE             d eps       ncg     rms          rms(c)
...
DAV:  13    -0.107022538223E+04    0.53975E-03   -0.22384E-02  1260   0.302E-01    0.335E-01
DAV:  14    -0.107022477670E+04    0.60553E-03   -0.41196E-03  1500   0.141E-01    0.353E-01
DAV:  15    -0.107022337235E+04    0.14043E-02   -0.16137E-03  1185   0.152E-01    0.263E-01
DAV:  16    -0.107022234759E+04    0.10248E-02   -0.63866E-03  1440   0.207E-01    0.108E-01
DAV:  17    -0.107022261521E+04   -0.26763E-03   -0.25741E-03  1230   0.100E-01    0.106E-01
DAV:  18    -0.107022264192E+04   -0.26708E-04   -0.13332E-04   690   0.313E-02
   1 F= -.10702226E+04 E0= -.10702226E+04  d E =-.616180E-23  mag=    -1.0000

  free  energy   TOTEN  =     -1070.22264192 eV
  energy  without entropy=    -1070.22264192  energy(sigma->0) =    -1070.22264192
```

It has 1 electron more than the nominal charges would give. It started from PET-OMat's structure, with the bonds round one or two ions bent to hold the extra charge, slightly shaken. In 13 steps F fell by 0.46 eV, E0 ended at −1070.2226 eV, and the largest force ended at 0.039 eV/Å. The cell's moment is −1.00 μB, against 0.00 without the defect. The relaxation and the second sampling of k took 20 min of wall time on 60 CPU cores.

Its atoms are Li 1 to 17, Fe 18 to 25, Br 26 to 81 and Sn 82 to 85. These are the relaxed atoms nearest to the defect, and any others that moved far, with the moments that VASP found in their spheres.

| Atom | From the defect (Å) | Offset x, y, z (Å) | Moved (Å) | Moment (μB) |
|---|---|---|---|---|
| Li17 (the defect's) | 0.00 | 0.00 0.00 0.00 |  | 0.00 |
| Br41 | 2.54 | 0.92 0.43 2.32 | 0.06 | 0.03 |
| Br52 | 2.69 | 2.11 −1.44 −0.83 | 0.05 | −0.11 |
| Br79 | 2.71 | 1.02 2.40 −0.76 | 0.03 | 0.11 |
| Br78 | 2.79 | −1.18 −0.37 −2.50 | 0.05 | 0.00 |
| Br81 | 2.79 | −2.28 1.45 0.72 | 0.04 | 0.10 |
| Br40 | 2.85 | −1.27 −2.44 0.74 | 0.04 | −0.15 |
| Fe21 | 3.25 | −0.14 2.76 1.71 | 0.17 | 3.67 |
| Li16 | 3.34 | −0.15 −2.80 −1.81 | 0.20 | 0.00 |
| Br70 | 4.50 | 1.99 −3.37 2.22 | 0.02 | −0.18 |
| Br53 | 4.61 | 4.31 1.47 0.72 | 0.03 | 0.17 |
| Br76 | 4.63 | 1.99 0.66 −4.12 | 0.01 | 0.00 |
| Br80 | 4.71 | −4.41 −1.43 −0.80 | 0.03 | −0.15 |
| Br43 | 4.71 | −2.33 −0.65 4.04 | 0.01 | 0.00 |

VASP's levels round the last filled one were these, in eV.

```
 spin component 1
 k-point     1 :       0.2300   -0.2300    0.3330
  band No.  band energies     occupation
    259       0.0364      1.00000
    260       0.0500      1.00000
    261       0.0886      1.00000
    262       0.1038      1.00000
    263       0.3539      1.00000
    264       0.4414      1.00000
    265       1.7553      0.00000
    266       1.7913      0.00000
    267       1.8078      0.00000
    268       1.8259      0.00000
    269       1.8544      0.00000
    270       1.8676      0.00000
 spin component 2
 k-point     1 :       0.2300   -0.2300    0.3330
  band No.  band energies     occupation
    260       0.0221      1.00000
    261       0.0484      1.00000
    262       0.0552      1.00000
    263       0.0822      1.00000
    264       0.1033      1.00000
    265       1.0653      1.00000
    266       2.0269      0.00000
    267       2.0549      0.00000
    268       2.0938      0.00000
    269       2.1035      0.00000
    270       2.1266      0.00000
    271       2.1849      0.00000
```

The mean potential at the atoms differs from the perfect cell's so that −0.080 eV is added to each, and the perfect cell's highest filled level, 0.039 eV, is taken away. The shares are from VASP's projections on the atoms.

| Spin | Band | Level (eV) | Filling | Atoms spanned | Largest shares |
|---|---|---|---|---|---|
| up | 263 | 0.24 | 1.00 | 7 | Fe21 21%, Br44 20%, Br56 17% |
| up | 264 | 0.32 | 1.00 | 6.2 | Br41 26%, Fe21 23%, Br26 16% |
| up | 265 | 1.64 | 0.00 | 4.1 | Fe20 41%, Fe24 18%, Fe23 15% |
| up | 266 | 1.67 | 0.00 | 3.8 | Fe20 43%, Fe19 17%, Fe23 16% |
| up | 267 | 1.69 | 0.00 | 4.4 | Fe20 33%, Fe19 24%, Fe24 19% |
| up | 268 | 1.71 | 0.00 | 3.9 | Fe20 42%, Fe19 21%, Fe24 13% |
| down | 265 | 0.95 | 1.00 | 1.3 | Fe21 89%, Br56 3%, Br41 3% |
| down | 266 | 1.91 | 0.00 | 2.9 | Fe18 50%, Fe25 29%, Fe22 10% |

E_defect − E_perfect = −1070.2226 − (−1065.0912) = −5.131 eV.

With the second sampling of k the same atoms gave this.

```
   1 F= -.10702150E+04 E0= -.10702150E+04  d E =-.809506E-15  mag=    -1.0021
```

There the difference is −1070.2150 − (−1065.1392) = −5.076 eV. The error bar is √(0.056² + 0.001²), which is rounded to 0.06 eV.

Against the pure elements, with E_F = 0, E_f = −5.131 − (−2.320) = −2.81 ± 0.06 eV. It becomes −2.81 − (−3.48) = 0.67 eV when Br-rich and −2.81 − (−3.20) = 0.39 eV when Br-poor.

##### Its transition levels

Its lowest states cross where E_F = (−2.81 − (−3.77))/1 = 0.95 eV, from +1 to 0. This leaves out charge −1, for which no run reached a usable energy, and which could add a level or replace one.

#### The Li-on-Fe antisite, on site Fe1

##### Charge +1

VASP printed this energy after each step of the relaxation, in eV, and then these last iterations.

```
   1 F= -.10518754E+04 E0= -.10518703E+04  d E =-.102149E-01  mag=    -3.3490
   1 F= -.10519677E+04 E0= -.10519648E+04  d E =-.105197E+04  mag=    -9.9854
   2 F= -.10523013E+04 E0= -.10523012E+04  d E =-.105230E+04  mag=   -10.0005
   3 F= -.10523922E+04 E0= -.10523922E+04  d E =-.105239E+04  mag=   -10.0001
   4 F= -.10524404E+04 E0= -.10524404E+04  d E =-.105244E+04  mag=   -10.0014
   5 F= -.10524614E+04 E0= -.10524614E+04  d E =-.105246E+04  mag=   -10.0000
   6 F= -.10524713E+04 E0= -.10524713E+04  d E =-.105247E+04  mag=   -10.0018
   7 F= -.10524765E+04 E0= -.10524765E+04  d E =-.105248E+04  mag=    -9.9984
   8 F= -.10524806E+04 E0= -.10524806E+04  d E =-.105248E+04  mag=    -9.9997
   9 F= -.10524828E+04 E0= -.10524828E+04  d E =-.105248E+04  mag=   -10.0001
  10 F= -.10524844E+04 E0= -.10524844E+04  d E =-.105248E+04  mag=   -10.0009
  11 F= -.10524850E+04 E0= -.10524850E+04  d E =-.105249E+04  mag=    -9.9996
  12 F= -.10524858E+04 E0= -.10524858E+04  d E =-.105249E+04  mag=    -9.9996
  13 F= -.10524840E+04 E0= -.10524840E+04  d E =-.105248E+04  mag=   -10.0006
  14 F= -.10524870E+04 E0= -.10524870E+04  d E =-.105249E+04  mag=    -9.9996
  15 F= -.10524872E+04 E0= -.10524872E+04  d E =-.105249E+04  mag=    -9.9991
  16 F= -.10524876E+04 E0= -.10524876E+04  d E =-.105249E+04  mag=   -10.0004
   1 F= -.10524880E+04 E0= -.10524880E+04  d E =-.260543E-11  mag=   -10.0000

       N       E                     dE             d eps       ncg     rms          rms(c)
...
DAV:   3    -0.105250168584E+04    0.54221E-01   -0.71182E-02  1365   0.533E-01    0.100E+00
DAV:   4    -0.105248736666E+04    0.14319E-01   -0.82787E-02  1185   0.489E-01    0.436E-01
DAV:   5    -0.105248838335E+04   -0.10167E-02   -0.15305E-02  1395   0.234E-01    0.426E-01
DAV:   6    -0.105248833127E+04    0.52087E-04   -0.18990E-03  1200   0.865E-02    0.223E-01
DAV:   7    -0.105248801302E+04    0.31824E-03   -0.79366E-04  1065   0.683E-02    0.133E-01
DAV:   8    -0.105248800614E+04    0.68845E-05   -0.74486E-04  1065   0.547E-02
   1 F= -.10524880E+04 E0= -.10524880E+04  d E =-.260543E-11  mag=   -10.0000

  free  energy   TOTEN  =     -1052.48800614 eV
  energy  without entropy=    -1052.48800614  energy(sigma->0) =    -1052.48800614
```

It has 3 holes more than the nominal charges would give. It started from the perfect crystal's positions, with the bonds round one or two ions bent to hold the extra charge, slightly shaken. In 18 steps F fell by 0.61 eV, E0 ended at −1052.4880 eV, and the largest force ended at 0.030 eV/Å. The cell's moment is −10.00 μB, against 0.00 without the defect. The relaxation and the second sampling of k took 31 min of wall time on 60 CPU cores.

Its atoms are Li 1 to 17, Fe 18 to 24, Br 25 to 80 and Sn 81 to 84. These are the relaxed atoms nearest to the defect, and any others that moved far, with the moments that VASP found in their spheres.

| Atom | From the defect (Å) | Offset x, y, z (Å) | Moved (Å) | Moment (μB) |
|---|---|---|---|---|
| Li13 (the defect's) | 0.00 | 0.00 0.00 0.00 | 0.13 | 0.00 |
| Br62 | 2.53 | 1.05 −0.78 −2.17 | 0.35 | 0.37 |
| Br65 | 2.55 | −1.24 2.18 −0.48 | 0.34 | 0.38 |
| Br25 | 2.61 | 2.22 1.08 0.86 | 0.16 | 0.14 |
| Br27 | 2.64 | −1.39 0.33 2.22 | 0.28 | 0.29 |
| Br80 | 2.67 | 1.24 −2.32 0.46 | 0.35 | 0.39 |
| Br50 | 2.80 | −2.35 −1.40 −0.61 | 0.19 | 0.07 |
| Li12 | 3.64 | 3.18 0.79 −1.58 | 0.08 | 0.00 |
| Fe21 | 3.77 | 3.22 −1.08 1.63 | 0.14 | 4.03 |
| Li11 | 3.78 | −0.04 1.86 −3.29 | 0.10 | 0.00 |
| Li4 | 3.80 | −3.33 0.88 −1.61 | 0.04 | 0.00 |
| Fe24 | 3.85 | −3.35 −1.07 1.57 | 0.20 | −2.83 |
| Li5 | 3.93 | −0.07 −2.11 3.32 | 0.08 | 0.00 |
| Br63 | 4.43 | 2.10 3.05 −2.42 | 0.13 | 0.02 |

On the way, 1 of the magnetic ions' moments turned over, so this energy also has that change of spin order in it.

VASP's levels round the last filled one were these, in eV.

```
 spin component 1
 k-point     1 :       0.2300   -0.2300    0.3330
  band No.  band energies     occupation
    250      -0.0935      1.00000
    251      -0.0784      1.00000
    252      -0.0601      1.00000
    253      -0.0485      1.00000
    254      -0.0309      1.00000
    255       0.0293      1.00000
    256       1.8763      0.00000
    257       1.9077      0.00000
    258       1.9314      0.00000
    259       1.9461      0.00000
    260       1.9607      0.00000
    261       1.9771      0.00000
 spin component 2
 k-point     1 :       0.2300   -0.2300    0.3330
  band No.  band energies     occupation
    260      -0.0787      1.00000
    261      -0.0684      1.00000
    262      -0.0543      1.00000
    263      -0.0198      1.00000
    264      -0.0073      1.00000
    265       0.0280      1.00000
    266       0.2344      0.00000
    267       0.3908      0.00000
    268       0.4576      0.00000
    269       0.6357      0.00000
    270       1.8855      0.00000
    271       1.9046      0.00000
```

The mean potential at the atoms differs from the perfect cell's so that +0.060 eV is added to each, and the perfect cell's highest filled level, 0.039 eV, is taken away. The shares are from VASP's projections on the atoms.

| Spin | Band | Level (eV) | Filling | Atoms spanned | Largest shares |
|---|---|---|---|---|---|
| up | 255 | 0.05 | 1.00 | 29.9 | Br40 9%, Br25 7%, Br43 5% |
| up | 256 | 1.90 | 0.00 | 5.1 | Fe20 25%, Fe22 25%, Fe19 19% |
| down | 265 | 0.05 | 1.00 | 30.7 | Br26 7%, Br51 7%, Br25 6% |
| down | 266 | 0.26 | 0.00 | 4.1 | Br65 44%, Br27 21%, Br54 4% |
| down | 267 | 0.41 | 0.00 | 5.8 | Fe24 30%, Br27 21%, Br52 17% |
| down | 268 | 0.48 | 0.00 | 5.6 | Fe24 30%, Br50 17%, Br71 17% |
| down | 269 | 0.66 | 0.00 | 3 | Br62 45%, Br80 36%, Br40 3% |

VASP's potentials at the atoms were these, in eV.

```
       1 -30.0123       2 -29.8932       3 -29.8380       4 -29.9896       5 -30.1922
       6 -29.8671       7 -29.8238       8 -29.9801       9 -29.9963      10 -29.8842
      11 -30.2276      12 -29.9782      13 -29.8130      14 -30.0202      15 -29.9616
      16 -29.8240      17 -29.9733      18 -56.0215      19 -55.9579      20 -55.9777
      21 -55.9553      22 -55.9841      23 -55.9547      24 -54.8484      25 -68.3844
      26 -68.4134      27 -69.4753      28 -68.7269      29 -68.4195      30 -68.7171
      31 -68.6716      32 -68.7890      33 -68.7810      34 -68.4975      35 -68.7111
      36 -68.8553      37 -68.6032      38 -68.8637      39 -68.8400      40 -68.4083
      41 -68.8438      42 -68.6887      43 -68.5489      44 -68.6620      45 -68.6722
      46 -68.6225      47 -68.6492      48 -68.4097      49 -68.6216      50 -69.0204
      51 -68.4456      52 -69.3377      53 -69.4609      54 -68.5120      55 -68.9141
      56 -68.6689      57 -68.4501      58 -68.7390      59 -68.6769      60 -68.6966
      61 -68.6758      62 -68.8204      63 -68.7574      64 -68.8558      65 -68.8934
      66 -68.8401      67 -68.8805      68 -69.0116      69 -68.8297      70 -68.6734
      71 -69.0538      72 -68.6130      73 -68.6468      74 -68.6036      75 -68.6363
      76 -68.4059      77 -68.6258      78 -69.0486      79 -68.4033      80 -69.2397
      81-111.9605      82-111.8914      83-111.9370      84-111.8672
```

The point-charge model gives +0.206 eV for the images. Beyond 5.90 Å the 55 far atoms' potentials differ from the model's by +0.101 V, with a scatter of 0.060 V. So E_corr = 0.206 − (+1)(0.101) = +0.105 eV.

E_defect − E_perfect = −1052.4880 − (−1065.0912) = 12.603 eV.

With the second sampling of k the same atoms gave this.

```
   1 F= -.10529852E+04 E0= -.10529838E+04  d E =-.266081E-02  mag=   -14.0480
```

There the difference is −1052.9838 − (−1065.1392) = 12.155 eV. The error bar is √(0.448² + 0.060² + 0.001²), which is rounded to 0.45 eV.

Against the pure elements, with E_F = 0, E_f = 12.603 + (0.105) − (−2.320) + (−12.580) + (+1)(0.099) = 2.55 ± 0.45 eV. It becomes 2.55 − (−3.48) + (−3.38) = 2.65 eV when Br-rich and 2.55 − (−3.20) + (−2.53) = 3.21 eV when Br-poor.

##### Charge 0

VASP printed this energy after each step of the relaxation, in eV, and then these last iterations.

```
   1 F= -.10513470E+04 E0= -.10513413E+04  d E =-.114437E-01  mag=    -3.6645
   1 F= -.10526626E+04 E0= -.10526626E+04  d E =-.105266E+04  mag=    -4.9846
   2 F= -.10528139E+04 E0= -.10528139E+04  d E =-.105281E+04  mag=    -4.9959
   3 F= -.10528820E+04 E0= -.10528820E+04  d E =-.105288E+04  mag=    -5.0019
   4 F= -.10529193E+04 E0= -.10529193E+04  d E =-.105292E+04  mag=    -5.0084
   5 F= -.10529390E+04 E0= -.10529390E+04  d E =-.105294E+04  mag=    -4.9958
   6 F= -.10529439E+04 E0= -.10529439E+04  d E =-.105294E+04  mag=    -4.9992
   7 F= -.10529505E+04 E0= -.10529505E+04  d E =-.105295E+04  mag=    -4.9989
   8 F= -.10529540E+04 E0= -.10529540E+04  d E =-.105295E+04  mag=    -5.0008
   9 F= -.10529582E+04 E0= -.10529582E+04  d E =-.105296E+04  mag=    -5.0025
  10 F= -.10529598E+04 E0= -.10529598E+04  d E =-.105296E+04  mag=    -4.9972
  11 F= -.10529618E+04 E0= -.10529618E+04  d E =-.105296E+04  mag=    -4.9984
  12 F= -.10529622E+04 E0= -.10529622E+04  d E =-.105296E+04  mag=    -5.0041
  13 F= -.10529655E+04 E0= -.10529655E+04  d E =-.105297E+04  mag=    -5.0006
  14 F= -.10529656E+04 E0= -.10529656E+04  d E =-.105297E+04  mag=    -5.0002
  15 F= -.10529668E+04 E0= -.10529668E+04  d E =-.105297E+04  mag=    -5.0004
  16 F= -.10529672E+04 E0= -.10529672E+04  d E =-.105297E+04  mag=    -5.0001
  17 F= -.10529685E+04 E0= -.10529685E+04  d E =-.105297E+04  mag=    -4.9995
  18 F= -.10529687E+04 E0= -.10529687E+04  d E =-.105297E+04  mag=    -5.0001
   1 F= -.10529701E+04 E0= -.10529701E+04  d E =-.106969E-15  mag=    -5.0000
   1 F= -.10529234E+04 E0= -.10529234E+04  d E =-.457149E-36  mag=    -5.0000
   1 F= -.10529443E+04 E0= -.10529443E+04  d E =-.782867E-23  mag=    -2.9996
   1 F= -.10529616E+04 E0= -.10529616E+04  d E =-.105296E+04  mag=    -3.0000
   2 F= -.10529955E+04 E0= -.10529955E+04  d E =-.105300E+04  mag=    -3.0000
   3 F= -.10529898E+04 E0= -.10529898E+04  d E =-.105299E+04  mag=    -3.0000
   4 F= -.10529961E+04 E0= -.10529961E+04  d E =-.105300E+04  mag=    -3.0000
   5 F= -.10529919E+04 E0= -.10529919E+04  d E =-.105299E+04  mag=    -3.0000
   6 F= -.10529974E+04 E0= -.10529974E+04  d E =-.105300E+04  mag=    -3.0000
   7 F= -.10529398E+04 E0= -.10529398E+04  d E =-.105294E+04  mag=    -3.0000
   8 F= -.10530008E+04 E0= -.10530008E+04  d E =-.105300E+04  mag=    -3.0000
   9 F= -.10530012E+04 E0= -.10530012E+04  d E =-.105300E+04  mag=    -3.0000
  10 F= -.10530003E+04 E0= -.10530003E+04  d E =-.105300E+04  mag=    -3.0000
  11 F= -.10530016E+04 E0= -.10530016E+04  d E =-.105300E+04  mag=    -3.0000
  12 F= -.10530008E+04 E0= -.10530008E+04  d E =-.105300E+04  mag=    -3.0000
   1 F= -.10530029E+04 E0= -.10530029E+04  d E =-.720580E-16  mag=    -3.0000

       N       E                     dE             d eps       ncg     rms          rms(c)
DAV:   1    -0.105309147863E+04   -0.10531E+04   -0.28072E+00  1185   0.281E+00    0.377E+00
DAV:   2    -0.105306168187E+04    0.29797E-01   -0.20131E-01  1275   0.100E+00    0.189E+00
DAV:   3    -0.105301522989E+04    0.46452E-01   -0.69887E-02  1245   0.463E-01    0.878E-01
DAV:   4    -0.105300167221E+04    0.13558E-01   -0.82528E-02  1185   0.461E-01    0.294E-01
DAV:   5    -0.105300291244E+04   -0.12402E-02   -0.15922E-02  1395   0.238E-01    0.400E-01
DAV:   6    -0.105300288993E+04    0.22505E-04   -0.12247E-03  1125   0.764E-02
   1 F= -.10530029E+04 E0= -.10530029E+04  d E =-.720580E-16  mag=    -3.0000

  free  energy   TOTEN  =     -1053.00288993 eV
  energy  without entropy=    -1053.00288993  energy(sigma->0) =    -1053.00288993
```

It has 2 holes more than the nominal charges would give. It started from PET-OMat's structure, with the bonds round one or two ions bent to hold the extra charge, slightly shaken. In 35 steps F fell by 1.66 eV, E0 ended at −1053.0029 eV, and the largest force ended at 0.040 eV/Å. The cell's moment is −3.00 μB, against 0.00 without the defect. The last 14 of those steps, a run of their own, and the second sampling of k took 18 min of wall time on 60 CPU cores.

Its atoms are Li 1 to 17, Fe 18 to 24, Br 25 to 80 and Sn 81 to 84. These are the relaxed atoms nearest to the defect, and any others that moved far, with the moments that VASP found in their spheres.

| Atom | From the defect (Å) | Offset x, y, z (Å) | Moved (Å) | Moment (μB) |
|---|---|---|---|---|
| Li13 (the defect's) | 0.00 | 0.00 0.00 0.00 | 0.04 | 0.00 |
| Br62 | 2.54 | 1.17 −0.66 −2.16 | 0.35 | 0.36 |
| Br65 | 2.54 | −1.17 2.23 −0.39 | 0.33 | 0.35 |
| Br80 | 2.63 | 1.30 −2.23 0.50 | 0.38 | 0.38 |
| Br27 | 2.63 | −1.32 0.56 2.21 | 0.39 | 0.38 |
| Br25 | 2.69 | 2.25 1.17 0.90 | 0.15 | 0.13 |
| Br50 | 2.70 | −2.26 −1.32 −0.65 | 0.14 | 0.13 |
| Li11 | 3.70 | −0.02 1.96 −3.14 | 0.02 | 0.00 |
| Li12 | 3.71 | 3.27 0.91 −1.50 | 0.08 | 0.00 |
| Li4 | 3.72 | −3.27 0.93 −1.50 | 0.07 | 0.00 |
| Fe24 | 3.80 | −3.28 −1.05 1.60 | 0.17 | 4.03 |
| Fe21 | 3.80 | 3.28 −0.97 1.67 | 0.16 | 4.03 |
| Li5 | 3.93 | −0.01 −2.05 3.35 | 0.06 | 0.00 |
| Br68 | 4.47 | −2.15 −3.13 2.36 | 0.18 | 0.14 |

VASP's levels round the last filled one were these, in eV.

```
 spin component 1
 k-point     1 :       0.2300   -0.2300    0.3330
  band No.  band energies     occupation
    254      -0.0711      1.00000
    255      -0.0643      1.00000
    256      -0.0318      1.00000
    257       0.0074      1.00000
    258       0.0541      1.00000
    259       0.0686      1.00000
    260       1.8078      0.00000
    261       1.8404      0.00000
    262       1.8628      0.00000
    263       1.8797      0.00000
    264       1.8931      0.00000
    265       1.9096      0.00000
 spin component 2
 k-point     1 :       0.2300   -0.2300    0.3330
  band No.  band energies     occupation
    257      -0.0636      1.00000
    258      -0.0333      1.00000
    259      -0.0042      1.00000
    260       0.0016      1.00000
    261       0.0417      1.00000
    262       0.0758      1.00000
    263       0.6033      0.00000
    264       0.6222      0.00000
    265       1.9669      0.00000
    266       1.9951      0.00000
    267       2.0080      0.00000
    268       2.0687      0.00000
```

The mean potential at the atoms differs from the perfect cell's so that +0.047 eV is added to each, and the perfect cell's highest filled level, 0.039 eV, is taken away. The shares are from VASP's projections on the atoms.

| Spin | Band | Level (eV) | Filling | Atoms spanned | Largest shares |
|---|---|---|---|---|---|
| up | 259 | 0.08 | 1.00 | 18.1 | Br71 12%, Br50 12%, Br68 8% |
| up | 260 | 1.82 | 0.00 | 5.2 | Fe20 24%, Fe19 23%, Fe23 21% |
| down | 262 | 0.08 | 1.00 | 16.8 | Br50 15%, Br25 11%, Br37 7% |
| down | 263 | 0.61 | 0.00 | 5.5 | Br65 26%, Br62 21%, Br27 20% |
| down | 264 | 0.63 | 0.00 | 6.1 | Br62 25%, Br80 20%, Br65 19% |

E_defect − E_perfect = −1053.0029 − (−1065.0912) = 12.088 eV.

With the second sampling of k the same atoms gave this.

```
   1 F= -.10530557E+04 E0= -.10530557E+04  d E =-.787641E-27  mag=    -2.9998
```

There the difference is −1053.0557 − (−1065.1392) = 12.084 eV. The error bar is √(0.005² + 0.002²), which is rounded to 0.01 eV.

Against the pure elements, with E_F = 0, E_f = 12.088 − (−2.320) + (−12.580) = 1.83 ± 0.01 eV. It becomes 1.83 − (−3.48) + (−3.38) = 1.93 eV when Br-rich and 1.83 − (−3.20) + (−2.53) = 2.50 eV when Br-poor.

##### Charge −1

VASP printed this energy after each step of the relaxation, in eV, and then these last iterations.

```
   1 F= -.10520541E+04 E0= -.10520541E+04  d E =-.107807E-05  mag=    -4.0004
   1 F= -.10525493E+04 E0= -.10525493E+04  d E =-.105255E+04  mag=    -4.0002
   2 F= -.10527089E+04 E0= -.10527089E+04  d E =-.105271E+04  mag=    -4.0007
   3 F= -.10527609E+04 E0= -.10527609E+04  d E =-.105276E+04  mag=    -3.9992
   4 F= -.10528038E+04 E0= -.10528038E+04  d E =-.105280E+04  mag=    -4.0007
   5 F= -.10529020E+04 E0= -.10529020E+04  d E =-.105290E+04  mag=    -4.0002
   6 F= -.10529813E+04 E0= -.10529813E+04  d E =-.105298E+04  mag=    -4.0008
   7 F= -.10530565E+04 E0= -.10530565E+04  d E =-.105306E+04  mag=    -3.9991
   8 F= -.10530743E+04 E0= -.10530743E+04  d E =-.105307E+04  mag=    -4.0011
   9 F= -.10530738E+04 E0= -.10530738E+04  d E =-.105307E+04  mag=    -3.9996
  10 F= -.10530864E+04 E0= -.10530864E+04  d E =-.105309E+04  mag=    -4.0007
  11 F= -.10530901E+04 E0= -.10530901E+04  d E =-.105309E+04  mag=    -4.0006
  12 F= -.10530922E+04 E0= -.10530922E+04  d E =-.105309E+04  mag=    -4.0000
  13 F= -.10530932E+04 E0= -.10530932E+04  d E =-.105309E+04  mag=    -4.0000
  14 F= -.10530938E+04 E0= -.10530938E+04  d E =-.105309E+04  mag=    -4.0002
  15 F= -.10530934E+04 E0= -.10530934E+04  d E =-.105309E+04  mag=    -3.9999
  16 F= -.10530946E+04 E0= -.10530946E+04  d E =-.105309E+04  mag=    -4.0000
  17 F= -.10530930E+04 E0= -.10530930E+04  d E =-.105309E+04  mag=    -4.0001
   1 F= -.10530954E+04 E0= -.10530954E+04  d E =-.574757E-31  mag=    -4.0000

       N       E                     dE             d eps       ncg     rms          rms(c)
DAV:   1    -0.105321430421E+04   -0.10532E+04   -0.35297E+00  1185   0.304E+00    0.407E+00
DAV:   2    -0.105317200841E+04    0.42296E-01   -0.24349E-01  1200   0.113E+00    0.206E+00
DAV:   3    -0.105311168485E+04    0.60324E-01   -0.92406E-02  1275   0.525E-01    0.975E-01
DAV:   4    -0.105309400783E+04    0.17677E-01   -0.10218E-01  1185   0.521E-01    0.384E-01
DAV:   5    -0.105309541281E+04   -0.14050E-02   -0.18134E-02  1365   0.247E-01    0.425E-01
DAV:   6    -0.105309542271E+04   -0.99039E-05   -0.15291E-03  1140   0.777E-02
   1 F= -.10530954E+04 E0= -.10530954E+04  d E =-.574757E-31  mag=    -4.0000

  free  energy   TOTEN  =     -1053.09542271 eV
  energy  without entropy=    -1053.09542271  energy(sigma->0) =    -1053.09542271
```

It has 1 hole more than the nominal charges would give. It started from the perfect crystal's positions, with the bonds round one or two ions bent to hold the extra charge, slightly shaken. In 19 steps F fell by 1.04 eV, E0 ended at −1053.0954 eV, and the largest force ended at 0.031 eV/Å. The cell's moment is −4.00 μB, against 0.00 without the defect. The relaxation and the second sampling of k took 12 min of wall time on 60 CPU cores.

Its atoms are Li 1 to 17, Fe 18 to 24, Br 25 to 80 and Sn 81 to 84. These are the relaxed atoms nearest to the defect, and any others that moved far, with the moments that VASP found in their spheres.

| Atom | From the defect (Å) | Offset x, y, z (Å) | Moved (Å) | Moment (μB) |
|---|---|---|---|---|
| Li13 (the defect's) | 0.00 | 0.00 0.00 0.00 | 0.42 | 0.00 |
| Br80 | 2.57 | 1.25 −2.15 0.63 | 0.21 | 0.12 |
| Br27 | 2.57 | −1.24 0.44 2.21 | 0.19 | 0.13 |
| Br62 | 2.64 | 0.84 0.14 −2.50 | 0.33 | 0.36 |
| Br65 | 2.67 | −0.83 2.24 −1.19 | 0.32 | 0.36 |
| Br50 | 2.67 | −2.24 −1.19 −0.85 | 0.18 | 0.12 |
| Br25 | 2.70 | 2.23 1.34 0.71 | 0.16 | 0.12 |
| Li5 | 3.45 | −0.01 −1.78 2.96 | 0.05 | 0.00 |
| Fe24 | 3.62 | −3.20 −0.88 1.44 | 0.06 | 4.04 |
| Fe21 | 3.63 | 3.20 −0.84 1.47 | 0.07 | 4.04 |
| Li4 | 3.82 | −3.18 1.02 −1.85 | 0.18 | 0.00 |
| Li12 | 3.84 | 3.20 1.24 −1.71 | 0.18 | 0.00 |
| Li11 | 4.32 | 0.00 2.31 −3.65 | 0.25 | 0.00 |
| Br68 | 4.40 | −2.27 −3.08 2.17 | 0.09 | 0.13 |

VASP's levels round the last filled one were these, in eV.

```
 spin component 1
 k-point     1 :       0.2300   -0.2300    0.3330
  band No.  band energies     occupation
    254       0.0082      1.00000
    255       0.0382      1.00000
    256       0.0759      1.00000
    257       0.1115      1.00000
    258       0.1712      1.00000
    259       0.2305      1.00000
    260       1.6757      0.00000
    261       1.7103      0.00000
    262       1.7267      0.00000
    263       1.7506      0.00000
    264       1.7628      0.00000
    265       1.7801      0.00000
 spin component 2
 k-point     1 :       0.2300   -0.2300    0.3330
  band No.  band energies     occupation
    258       0.0128      1.00000
    259       0.0369      1.00000
    260       0.0570      1.00000
    261       0.1008      1.00000
    262       0.1457      1.00000
    263       0.2037      1.00000
    264       1.1374      0.00000
    265       2.0761      0.00000
    266       2.0858      0.00000
    267       2.1407      0.00000
    268       2.1605      0.00000
    269       2.1628      0.00000
```

The mean potential at the atoms differs from the perfect cell's so that +0.031 eV is added to each, and the perfect cell's highest filled level, 0.039 eV, is taken away. The shares are from VASP's projections on the atoms.

| Spin | Band | Level (eV) | Filling | Atoms spanned | Largest shares |
|---|---|---|---|---|---|
| up | 257 | 0.10 | 1.00 | 17.8 | Br43 13%, Br25 8%, Br50 8% |
| up | 258 | 0.16 | 1.00 | 14.3 | Br50 13%, Br25 11%, Br40 11% |
| up | 259 | 0.22 | 1.00 | 12.8 | Br71 13%, Br50 12%, Br40 11% |
| up | 260 | 1.67 | 0.00 | 5.1 | Fe22 27%, Fe20 21%, Fe23 20% |
| up | 261 | 1.70 | 0.00 | 4.7 | Fe22 29%, Fe20 22%, Fe23 22% |
| up | 262 | 1.72 | 0.00 | 4.7 | Fe22 26%, Fe20 25%, Fe23 21% |
| down | 262 | 0.14 | 1.00 | 14.3 | Br50 15%, Br25 14%, Br27 6% |
| down | 263 | 0.20 | 1.00 | 12.4 | Br50 15%, Br25 15%, Br27 9% |
| down | 264 | 1.13 | 0.00 | 2.2 | Br65 47%, Br62 47% |

VASP's potentials at the atoms were these, in eV.

```
       1 -30.1861       2 -30.0014       3 -29.8927       4 -29.9406       5 -29.8617
       6 -29.8077       7 -29.9736       8 -30.1626       9 -30.1648      10 -30.0051
      11 -29.7970      12 -29.9488      13 -29.4589      14 -29.7502      15 -29.7936
      16 -29.9837      17 -30.1832      18 -55.8875      19 -56.1434      20 -56.1494
      21 -55.7091      22 -56.1699      23 -56.1426      24 -55.6973      25 -68.1070
      26 -68.6172      27 -68.2404      28 -68.7450      29 -68.6254      30 -68.7255
      31 -68.7934      32 -68.7017      33 -68.7693      34 -68.3408      35 -68.7257
      36 -69.0793      37 -68.3513      38 -69.0860      39 -69.0537      40 -68.1349
      41 -69.0735      42 -68.6859      43 -68.2636      44 -68.7015      45 -68.6723
      46 -68.7426      47 -68.6944      48 -68.6243      49 -68.7267      50 -68.1041
      51 -68.6097      52 -68.6155      53 -68.7270      54 -68.6493      55 -68.6286
      56 -68.7786      57 -68.6429      58 -68.7638      59 -68.7582      60 -68.7103
      61 -68.7415      62 -68.6769      63 -68.7135      64 -69.0753      65 -68.6684
      66 -69.0436      67 -69.0749      68 -68.2539      69 -69.0648      70 -68.7042
      71 -68.1053      72 -68.7453      73 -68.6985      74 -68.7643      75 -68.7259
      76 -68.6323      77 -68.7767      78 -68.7024      79 -68.6181      80 -68.2615
      81-112.0096      82-111.9729      83-112.0176      84-112.0063
```

The point-charge model gives +0.206 eV for the images. Beyond 5.90 Å the 53 far atoms' potentials differ from the model's by +0.042 V, with a scatter of 0.058 V. So E_corr = 0.206 − (−1)(0.042) = +0.248 eV.

E_defect − E_perfect = −1053.0954 − (−1065.0912) = 11.996 eV.

With the second sampling of k the same atoms gave this.

```
   1 F= -.10531346E+04 E0= -.10531346E+04  d E =-.580492E-15  mag=    -3.9999
```

There the difference is −1053.1346 − (−1065.1392) = 12.005 eV. The error bar is √(0.009² + 0.058² + 0.002²), which is rounded to 0.06 eV.

Against the pure elements, with E_F = 0, E_f = 11.996 + (0.248) − (−2.320) + (−12.580) + (−1)(0.099) = 1.89 ± 0.06 eV. It becomes 1.89 − (−3.48) + (−3.38) = 1.98 eV when Br-rich and 1.89 − (−3.20) + (−2.53) = 2.55 eV when Br-poor.

##### Charge −2

VASP printed this energy after each step of the relaxation, in eV, and then these last iterations.

```
   1 F= -.10516248E+04 E0= -.10516248E+04  d E =-.216103E-14  mag=    -5.0000
   1 F= -.10521347E+04 E0= -.10521347E+04  d E =-.105213E+04  mag=    -5.0016
   2 F= -.10522909E+04 E0= -.10522909E+04  d E =-.105229E+04  mag=    -5.0026
   3 F= -.10523345E+04 E0= -.10523345E+04  d E =-.105233E+04  mag=    -5.0026
   4 F= -.10523634E+04 E0= -.10523634E+04  d E =-.105236E+04  mag=    -5.0028
   5 F= -.10523806E+04 E0= -.10523806E+04  d E =-.105238E+04  mag=    -5.0013
   6 F= -.10523854E+04 E0= -.10523854E+04  d E =-.105239E+04  mag=    -4.9993
   7 F= -.10523859E+04 E0= -.10523859E+04  d E =-.105239E+04  mag=    -4.9998
   8 F= -.10523867E+04 E0= -.10523867E+04  d E =-.105239E+04  mag=    -4.9996
   9 F= -.10523872E+04 E0= -.10523872E+04  d E =-.105239E+04  mag=    -4.9999
  10 F= -.10523886E+04 E0= -.10523886E+04  d E =-.105239E+04  mag=    -5.0002
   1 F= -.10523899E+04 E0= -.10523899E+04  d E =-.263079E-28  mag=    -5.0000

       N       E                     dE             d eps       ncg     rms          rms(c)
DAV:   1    -0.105254439814E+04   -0.10525E+04   -0.44202E+00  1185   0.362E+00    0.448E+00
DAV:   2    -0.105248798647E+04    0.56412E-01   -0.33599E-01  1320   0.157E+00    0.227E+00
DAV:   3    -0.105241614226E+04    0.71844E-01   -0.10342E-01  1380   0.607E-01    0.117E+00
DAV:   4    -0.105238950985E+04    0.26632E-01   -0.11867E-01  1185   0.589E-01    0.507E-01
DAV:   5    -0.105239000231E+04   -0.49246E-03   -0.28952E-02  1410   0.303E-01    0.438E-01
DAV:   6    -0.105238987658E+04    0.12573E-03   -0.14010E-03  1200   0.104E-01
   1 F= -.10523899E+04 E0= -.10523899E+04  d E =-.263079E-28  mag=    -5.0000

  free  energy   TOTEN  =     -1052.38987658 eV
  energy  without entropy=    -1052.38987658  energy(sigma->0) =    -1052.38987658
```

At this charge every ion could keep its nominal one. It started from the perfect crystal's positions, slightly shaken. In 12 steps F fell by 0.77 eV, E0 ended at −1052.3899 eV, and the largest force ended at 0.037 eV/Å. The cell's moment is −5.00 μB, against 0.00 without the defect. The relaxation and the second sampling of k took 15 min of wall time on 60 CPU cores.

Its atoms are Li 1 to 17, Fe 18 to 24, Br 25 to 80 and Sn 81 to 84. These are the relaxed atoms nearest to the defect, and any others that moved far, with the moments that VASP found in their spheres.

| Atom | From the defect (Å) | Offset x, y, z (Å) | Moved (Å) | Moment (μB) |
|---|---|---|---|---|
| Li13 (the defect's) | 0.00 | 0.00 0.00 0.00 | 0.08 | 0.00 |
| Br62 | 2.55 | 1.07 −0.44 −2.27 | 0.15 | 0.01 |
| Br65 | 2.57 | −1.06 2.26 −0.61 | 0.16 | 0.00 |
| Br50 | 2.69 | −2.24 −1.40 −0.49 | 0.13 | 0.12 |
| Br25 | 2.69 | 2.24 1.07 1.04 | 0.12 | 0.12 |
| Br27 | 2.84 | −1.22 0.17 2.56 | 0.14 | 0.14 |
| Br80 | 2.87 | 1.23 −2.39 0.99 | 0.15 | 0.14 |
| Li11 | 3.30 | 0.01 1.74 −2.80 | 0.27 | 0.00 |
| Li4 | 3.48 | −3.08 0.95 −1.32 | 0.23 | 0.00 |
| Li12 | 3.49 | 3.09 0.76 −1.43 | 0.22 | 0.00 |
| Fe24 | 3.82 | −3.16 −1.14 1.81 | 0.11 | 4.03 |
| Fe21 | 3.83 | 3.18 −1.12 1.82 | 0.11 | 4.03 |
| Li5 | 3.85 | 0.00 −2.02 3.28 | 0.14 | 0.00 |
| Br32 | 4.55 | −2.19 0.65 −3.93 | 0.02 | 0.00 |

VASP's levels round the last filled one were these, in eV.

```
 spin component 1
 k-point     1 :       0.2300   -0.2300    0.3330
  band No.  band energies     occupation
    254       0.2164      1.00000
    255       0.2985      1.00000
    256       0.3908      1.00000
    257       0.4156      1.00000
    258       0.4840      1.00000
    259       0.6085      1.00000
    260       1.5791      0.00000
    261       1.6121      0.00000
    262       1.6291      0.00000
    263       1.6470      0.00000
    264       1.6634      0.00000
    265       1.6853      0.00000
 spin component 2
 k-point     1 :       0.2300   -0.2300    0.3330
  band No.  band energies     occupation
    259       0.2498      1.00000
    260       0.2975      1.00000
    261       0.3808      1.00000
    262       0.4330      1.00000
    263       0.4797      1.00000
    264       0.6093      1.00000
    265       2.1091      0.00000
    266       2.1178      0.00000
    267       2.1815      0.00000
    268       2.2008      0.00000
    269       2.2030      0.00000
    270       2.3038      0.00000
```

The mean potential at the atoms differs from the perfect cell's so that +0.016 eV is added to each, and the perfect cell's highest filled level, 0.039 eV, is taken away. The shares are from VASP's projections on the atoms.

| Spin | Band | Level (eV) | Filling | Atoms spanned | Largest shares |
|---|---|---|---|---|---|
| up | 254 | 0.19 | 1.00 | 13 | Br50 16%, Br65 11%, Br62 10% |
| up | 255 | 0.27 | 1.00 | 10.4 | Br65 21%, Br62 16%, Br25 8% |
| up | 256 | 0.37 | 1.00 | 6.3 | Br62 29%, Br65 25%, Br50 7% |
| up | 257 | 0.39 | 1.00 | 5.1 | Br62 33%, Br65 27%, Br27 6% |
| up | 258 | 0.46 | 1.00 | 5 | Br65 33%, Br62 28%, Br25 8% |
| up | 259 | 0.58 | 1.00 | 3 | Br62 43%, Br65 38% |
| up | 260 | 1.56 | 0.00 | 5 | Fe20 27%, Fe23 24%, Fe22 21% |
| up | 261 | 1.59 | 0.00 | 4.6 | Fe20 29%, Fe22 23%, Fe23 23% |
| up | 262 | 1.61 | 0.00 | 4.7 | Fe22 26%, Fe20 26%, Fe23 21% |
| up | 263 | 1.62 | 0.00 | 4.9 | Fe20 25%, Fe23 23%, Fe22 22% |
| up | 264 | 1.64 | 0.00 | 4.7 | Fe20 28%, Fe22 26%, Fe23 22% |
| up | 265 | 1.66 | 0.00 | 5.4 | Fe19 25%, Fe20 22%, Fe23 20% |
| down | 259 | 0.23 | 1.00 | 4.8 | Br65 34%, Br62 29%, Br50 6% |
| down | 260 | 0.27 | 1.00 | 10.1 | Br25 18%, Br50 17%, Br27 11% |
| down | 261 | 0.36 | 1.00 | 6.4 | Br65 27%, Br62 26%, Br50 7% |
| down | 262 | 0.41 | 1.00 | 5.7 | Br62 29%, Br65 28%, Br27 9% |
| down | 263 | 0.46 | 1.00 | 5.5 | Br65 30%, Br62 29%, Br25 5% |
| down | 264 | 0.59 | 1.00 | 2.9 | Br62 45%, Br65 37% |
| down | 265 | 2.09 | 0.00 | 1.6 | Fe18 78%, Fe24 8%, Fe21 5% |

VASP's potentials at the atoms were these, in eV.

```
       1 -30.2664       2 -30.0103       3 -29.8250       4 -29.6158       5 -29.8691
       6 -29.8824       7 -30.1257       8 -30.3186       9 -30.2641      10 -30.0497
      11 -29.2744      12 -29.6072      13 -29.1146      14 -29.7905      15 -29.8976
      16 -30.1292      17 -30.3069      18 -55.8301      19 -56.2135      20 -56.2649
      21 -55.6736      22 -56.2337      23 -56.2465      24 -55.6768      25 -68.0603
      26 -68.6917      27 -68.1583      28 -68.7482      29 -68.7269      30 -68.7112
      31 -68.7596      32 -68.6449      33 -68.6642      34 -68.2894      35 -68.6697
      36 -69.1614      37 -68.3020      38 -69.1840      39 -69.1856      40 -68.1220
      41 -69.1930      42 -68.7862      43 -68.2773      44 -68.8155      45 -68.7635
      46 -68.8515      47 -68.7987      48 -68.7516      49 -68.8355      50 -68.0550
      51 -68.7429      52 -68.6054      53 -68.7061      54 -68.7236      55 -68.5988
      56 -68.7551      57 -68.7362      58 -68.6629      59 -68.7652      60 -68.6592
      61 -68.7342      62 -66.9995      63 -68.6659      64 -69.1820      65 -67.0251
      66 -69.1678      67 -69.1658      68 -68.3013      69 -69.1688      70 -68.8007
      71 -68.1246      72 -68.8317      73 -68.7545      74 -68.8625      75 -68.8215
      76 -68.7418      77 -68.8331      78 -68.6853      79 -68.7213      80 -68.1677
      81-111.9846      82-112.0846      83-111.9908      84-112.1033
```

The point-charge model gives +0.825 eV for the images. Beyond 5.90 Å the 57 far atoms' potentials differ from the model's by +0.007 V, with a scatter of 0.091 V. So E_corr = 0.825 − (−2)(0.007) = +0.839 eV.

E_defect − E_perfect = −1052.3899 − (−1065.0912) = 12.701 eV.

With the second sampling of k the same atoms gave this.

```
   1 F= -.10524281E+04 E0= -.10524281E+04  d E =-.126435E-32  mag=    -5.0000
```

There the difference is −1052.4281 − (−1065.1392) = 12.711 eV. The error bar is √(0.010² + 0.182² + 0.001²), which is rounded to 0.18 eV.

Against the pure elements, with E_F = 0, E_f = 12.701 + (0.839) − (−2.320) + (−12.580) + (−2)(0.099) = 3.08 ± 0.18 eV. It becomes 3.08 − (−3.48) + (−3.38) = 3.18 eV when Br-rich and 3.08 − (−3.20) + (−2.53) = 3.75 eV when Br-poor.

##### Its transition levels

Its lowest states cross where E_F = (1.89 − (1.83))/1 = 0.06 eV, from 0 to −1 and E_F = (3.08 − (1.89))/1 = 1.20 eV, from −1 to −2.

#### The Li-on-Sn antisite, on site Sn1

##### Charge 0

VASP printed this energy after each step of the relaxation, in eV, and then these last iterations.

```
   1 F= -.10388247E+04 E0= -.10388246E+04  d E =-.344933E-03  mag=     3.0000
   1 F= -.10392173E+04 E0= -.10392135E+04  d E =-.774910E-02  mag=     1.3911
   1 F= -.10393831E+04 E0= -.10393824E+04  d E =-.157363E-02  mag=     3.0010
   1 F= -.10394524E+04 E0= -.10394508E+04  d E =-.317557E-02  mag=     3.0000
   1 F= -.10395094E+04 E0= -.10395076E+04  d E =-.365142E-02  mag=     3.0000
   1 F= -.10395598E+04 E0= -.10395583E+04  d E =-.283582E-02  mag=     3.0000
   1 F= -.10395884E+04 E0= -.10395872E+04  d E =-.224395E-02  mag=     3.0000
   1 F= -.10396077E+04 E0= -.10396068E+04  d E =-.175909E-02  mag=     2.9996
   1 F= -.10396211E+04 E0= -.10396206E+04  d E =-.106688E-02  mag=     3.0000
   1 F= -.10395664E+04 E0= -.10395664E+04  d E =-.282571E-14  mag=     1.0402
   1 F= -.10395968E+04 E0= -.10395964E+04  d E =-.789362E-03  mag=     1.3068
   1 F= -.10396102E+04 E0= -.10396102E+04  d E =-.120171E-25  mag=     1.0034
   1 F= -.10396432E+04 E0= -.10396432E+04  d E =-.199283E-12  mag=     1.0000
   1 F= -.10396542E+04 E0= -.10396542E+04  d E =-.831434E-11  mag=     1.0000
   1 F= -.10396661E+04 E0= -.10396661E+04  d E =-.766124E-11  mag=     1.0008
   1 F= -.10396709E+04 E0= -.10396709E+04  d E =-.499073E-12  mag=     1.0000
   1 F= -.10394989E+04 E0= -.10394989E+04  d E =-.293342E-09  mag=    -1.0010
   1 F= -.10396660E+04 E0= -.10396660E+04  d E =-.784276E-11  mag=    -1.0051

       N       E                     dE             d eps       ncg     rms          rms(c)
...
DAV:  18    -0.103966898374E+04    0.60090E-02   -0.86218E-03  1470   0.442E-01    0.316E-01
DAV:  19    -0.103966662398E+04    0.23598E-02   -0.10605E-02  1365   0.294E-01    0.280E-01
DAV:  20    -0.103966663196E+04   -0.79770E-05   -0.43938E-03  1470   0.205E-01    0.179E-01
DAV:  21    -0.103966619469E+04    0.43727E-03   -0.52542E-04   930   0.109E-01    0.116E-01
DAV:  22    -0.103966596443E+04    0.23026E-03   -0.12736E-03  1230   0.118E-01    0.946E-02
DAV:  23    -0.103966601816E+04   -0.53735E-04   -0.71948E-04  1065   0.779E-02
   1 F= -.10396660E+04 E0= -.10396660E+04  d E =-.784276E-11  mag=    -1.0051

  free  energy   TOTEN  =     -1039.66601816 eV
  energy  without entropy=    -1039.66601816  energy(sigma->0) =    -1039.66601816
```

It has 3 holes more than the nominal charges would give. It started from PET-OMat's structure, with the bonds round one or two ions bent to hold the extra charge, slightly shaken. In 18 steps F fell by 0.84 eV, E0 ended at −1039.6660 eV, and the largest force ended at 0.085 eV/Å. The cell's moment is −1.00 μB, against 0.00 without the defect. The relaxation and the second sampling of k took 42 min of wall time on 60 CPU cores.

Its atoms are Li 1 to 17, Fe 18 to 25, Br 26 to 81 and Sn 82 to 84. These are the relaxed atoms nearest to the defect, and any others that moved far, with the moments that VASP found in their spheres.

| Atom | From the defect (Å) | Offset x, y, z (Å) | Moved (Å) | Moment (μB) |
|---|---|---|---|---|
| Li13 (the defect's) | 0.00 | 0.00 0.00 0.00 | 0.51 | 0.00 |
| Br60 | 2.41 | −0.86 2.14 −0.70 | 0.27 | −0.04 |
| Br59 | 2.49 | −1.58 −1.61 −1.04 | 0.42 | −0.34 |
| Br62 | 2.52 | 2.15 0.49 1.21 | 0.62 | 0.10 |
| Br57 | 2.64 | 1.00 −0.76 −2.33 | 0.41 | −0.34 |
| Br64 | 2.76 | −0.63 0.04 2.69 | 0.20 | −0.39 |
| Br61 | 3.03 | 1.51 −2.43 0.99 | 0.22 | 0.42 |
| Li2 | 3.31 | −2.81 0.79 −1.57 | 0.16 | 0.00 |
| Li9 | 3.39 | 0.16 1.66 −2.95 | 0.24 | 0.00 |
| Li11 | 3.54 | −2.79 −1.38 1.68 | 0.16 | 0.00 |
| Li10 | 3.87 | 3.50 0.55 −1.57 | 0.17 | 0.00 |
| Li12 | 4.11 | 0.44 −2.29 3.38 | 0.12 | 0.00 |
| Br34 | 4.19 | −4.00 0.93 0.87 | 0.08 | −0.01 |
| Br58 | 4.50 | 2.53 2.88 −2.37 | 0.16 | −0.15 |

VASP's levels round the last filled one were these, in eV.

```
 spin component 1
 k-point     1 :       0.2300   -0.2300    0.3330
  band No.  band energies     occupation
    252      -0.1498      1.00000
    253      -0.1179      1.00000
    254      -0.0975      1.00000
    255       0.0239      1.00000
    256       0.1138      1.00000
    257       0.1477      1.00000
    258       0.3370      0.00000
    259       0.9508      0.00000
    260       1.7577      0.00000
    261       1.7895      0.00000
    262       1.8133      0.00000
    263       1.8294      0.00000
 spin component 2
 k-point     1 :       0.2300   -0.2300    0.3330
  band No.  band energies     occupation
    253      -0.1390      1.00000
    254      -0.1059      1.00000
    255      -0.0908      1.00000
    256       0.0254      1.00000
    257       0.0915      1.00000
    258       0.1358      1.00000
    259       0.7732      0.00000
    260       1.6874      0.00000
    261       1.7155      0.00000
    262       1.7401      0.00000
    263       1.7515      0.00000
    264       1.7669      0.00000
```

The mean potential at the atoms differs from the perfect cell's so that +0.141 eV is added to each, and the perfect cell's highest filled level, 0.039 eV, is taken away. The shares are from VASP's projections on the atoms.

| Spin | Band | Level (eV) | Filling | Atoms spanned | Largest shares |
|---|---|---|---|---|---|
| up | 255 | 0.13 | 1.00 | 4.4 | Br60 46%, Br64 5%, Br70 5% |
| up | 256 | 0.22 | 1.00 | 3.4 | Br60 53%, Br59 8%, Br75 5% |
| up | 257 | 0.25 | 1.00 | 3.4 | Br60 52%, Br30 10%, Br57 8% |
| up | 258 | 0.44 | 0.00 | 3.1 | Br64 50%, Br62 24%, Br66 8% |
| up | 259 | 1.05 | 0.00 | 2.5 | Br59 45%, Br57 45% |
| down | 256 | 0.13 | 1.00 | 4.6 | Br60 45%, Br70 7%, Br59 5% |
| down | 257 | 0.19 | 1.00 | 3.8 | Br60 50%, Br57 6%, Br73 5% |
| down | 258 | 0.24 | 1.00 | 3.5 | Br60 52%, Br30 10%, Br57 5% |
| down | 259 | 0.88 | 0.00 | 2.3 | Br61 54%, Br62 38% |

E_defect − E_perfect = −1039.6660 − (−1065.0912) = 25.425 eV.

With the second sampling of k the same atoms gave this.

```
   1 F= -.10397031E+04 E0= -.10397031E+04  d E =-.164561E-10  mag=    -0.9996
```

There the difference is −1039.7031 − (−1065.1392) = 25.436 eV. The error bar is √(0.011² + 0.008²), which is rounded to 0.02 eV.

Against the pure elements, with E_F = 0, E_f = 25.425 − (−2.320) + (−24.336) = 3.41 ± 0.02 eV. It becomes 3.41 − (−3.48) + (−3.93) = 2.97 eV when Br-rich and 3.41 − (−3.20) + (−2.79) = 3.82 eV when Br-poor.

##### Charge −1

VASP printed this energy after each step of the relaxation, in eV, and then these last iterations.

```
   1 F= -.10384520E+04 E0= -.10384520E+04  d E =-.914606E-05  mag=     2.0004
   1 F= -.10389515E+04 E0= -.10389515E+04  d E =-.103895E+04  mag=     1.9999
   2 F= -.10391910E+04 E0= -.10391910E+04  d E =-.103919E+04  mag=     1.9998
   3 F= -.10392365E+04 E0= -.10392365E+04  d E =-.103924E+04  mag=     2.0000
   4 F= -.10392578E+04 E0= -.10392578E+04  d E =-.103926E+04  mag=     2.0003
   5 F= -.10392671E+04 E0= -.10392671E+04  d E =-.103927E+04  mag=     1.9999
   6 F= -.10392711E+04 E0= -.10392711E+04  d E =-.103927E+04  mag=     2.0000
   7 F= -.10392763E+04 E0= -.10392763E+04  d E =-.103928E+04  mag=     2.0000
   8 F= -.10392760E+04 E0= -.10392760E+04  d E =-.103928E+04  mag=     2.0002
   9 F= -.10392788E+04 E0= -.10392788E+04  d E =-.103928E+04  mag=     2.0000
  10 F= -.10392783E+04 E0= -.10392783E+04  d E =-.103928E+04  mag=     2.0001
  11 F= -.10392803E+04 E0= -.10392803E+04  d E =-.103928E+04  mag=     2.0000
  12 F= -.10392769E+04 E0= -.10392769E+04  d E =-.103928E+04  mag=     1.9998
  13 F= -.10392810E+04 E0= -.10392810E+04  d E =-.103928E+04  mag=     2.0000
   1 F= -.10392816E+04 E0= -.10392816E+04  d E =-.104801E-15  mag=     2.0000

       N       E                     dE             d eps       ncg     rms          rms(c)
DAV:   1    -0.103937843025E+04   -0.10394E+04   -0.33600E+00  1185   0.309E+00    0.380E+00
DAV:   2    -0.103934507070E+04    0.33360E-01   -0.22136E-01  1290   0.113E+00    0.197E+00
DAV:   3    -0.103929653983E+04    0.48531E-01   -0.64961E-02  1215   0.510E-01    0.996E-01
DAV:   4    -0.103928131875E+04    0.15221E-01   -0.73260E-02  1200   0.443E-01    0.454E-01
DAV:   5    -0.103928158234E+04   -0.26359E-03   -0.16331E-02  1440   0.234E-01    0.370E-01
DAV:   6    -0.103928157657E+04    0.57717E-05   -0.93579E-04  1095   0.851E-02
   1 F= -.10392816E+04 E0= -.10392816E+04  d E =-.104801E-15  mag=     2.0000

  free  energy   TOTEN  =     -1039.28157657 eV
  energy  without entropy=    -1039.28157657  energy(sigma->0) =    -1039.28157657
```

It has 2 holes more than the nominal charges would give. It started from the perfect crystal's positions, with the bonds round one or two ions bent to hold the extra charge, slightly shaken. In 15 steps F fell by 0.83 eV, E0 ended at −1039.2816 eV, and the largest force ended at 0.039 eV/Å. The cell's moment is 2.00 μB, against 0.00 without the defect. The relaxation and the second sampling of k took 10 min of wall time on 60 CPU cores.

Its atoms are Li 1 to 17, Fe 18 to 25, Br 26 to 81 and Sn 82 to 84. These are the relaxed atoms nearest to the defect, and any others that moved far, with the moments that VASP found in their spheres.

| Atom | From the defect (Å) | Offset x, y, z (Å) | Moved (Å) | Moment (μB) |
|---|---|---|---|---|
| Li13 (the defect's) | 0.00 | 0.00 0.00 0.00 | 0.01 | 0.00 |
| Br59 | 2.60 | −1.93 −1.30 −1.16 | 0.42 | 0.35 |
| Br62 | 2.60 | 1.94 1.29 1.16 | 0.41 | 0.34 |
| Br57 | 2.62 | 0.71 −0.45 −2.48 | 0.38 | 0.32 |
| Br64 | 2.62 | −0.71 0.44 2.48 | 0.37 | 0.32 |
| Br60 | 2.69 | −1.12 2.32 −0.78 | 0.07 | 0.00 |
| Br61 | 2.70 | 1.13 −2.33 0.78 | 0.07 | 0.03 |
| Li10 | 3.55 | 3.05 0.93 −1.55 | 0.25 | 0.00 |
| Li11 | 3.55 | −3.04 −0.94 1.57 | 0.26 | 0.00 |
| Li9 | 3.60 | −0.16 1.96 −3.02 | 0.27 | 0.00 |
| Li12 | 3.61 | 0.16 −1.97 3.03 | 0.27 | 0.00 |
| Li2 | 3.65 | −3.08 1.07 −1.64 | 0.19 | 0.00 |
| Li3 | 3.66 | 3.09 −1.08 1.65 | 0.19 | 0.00 |
| Br34 | 4.60 | −4.35 1.28 0.75 | 0.07 | 0.01 |

VASP's levels round the last filled one were these, in eV.

```
 spin component 1
 k-point     1 :       0.2300   -0.2300    0.3330
  band No.  band energies     occupation
    254       0.1856      1.00000
    255       0.2184      1.00000
    256       0.2640      1.00000
    257       0.2848      1.00000
    258       0.3799      1.00000
    259       0.4541      1.00000
    260       1.6830      0.00000
    261       1.7145      0.00000
    262       1.7341      0.00000
    263       1.7574      0.00000
    264       1.7621      0.00000
    265       1.7879      0.00000
 spin component 2
 k-point     1 :       0.2300   -0.2300    0.3330
  band No.  band energies     occupation
    252       0.1877      1.00000
    253       0.2319      1.00000
    254       0.2794      1.00000
    255       0.3319      1.00000
    256       0.4215      1.00000
    257       0.5116      1.00000
    258       0.8867      0.00000
    259       0.9240      0.00000
    260       1.6960      0.00000
    261       1.7264      0.00000
    262       1.7501      0.00000
    263       1.7667      0.00000
```

The mean potential at the atoms differs from the perfect cell's so that +0.126 eV is added to each, and the perfect cell's highest filled level, 0.039 eV, is taken away. The shares are from VASP's projections on the atoms.

| Spin | Band | Level (eV) | Filling | Atoms spanned | Largest shares |
|---|---|---|---|---|---|
| up | 254 | 0.27 | 1.00 | 4.2 | Br60 44%, Br61 19%, Br64 6% |
| up | 255 | 0.31 | 1.00 | 5 | Br61 40%, Br60 19%, Br57 5% |
| up | 256 | 0.35 | 1.00 | 5.2 | Br60 34%, Br61 26%, Br59 5% |
| up | 257 | 0.37 | 1.00 | 4.5 | Br61 39%, Br60 25%, Br59 6% |
| up | 258 | 0.47 | 1.00 | 4.7 | Br61 32%, Br60 32%, Br62 5% |
| up | 259 | 0.54 | 1.00 | 3.7 | Br61 37%, Br60 36%, Br59 4% |
| up | 260 | 1.77 | 0.00 | 5 | Fe23 29%, Fe24 23%, Fe20 20% |
| down | 252 | 0.28 | 1.00 | 4.9 | Br61 37%, Br60 25%, Br57 4% |
| down | 253 | 0.32 | 1.00 | 4.5 | Br60 37%, Br61 28%, Br57 7% |
| down | 254 | 0.37 | 1.00 | 5.4 | Br60 33%, Br61 26%, Br27 4% |
| down | 255 | 0.42 | 1.00 | 4.7 | Br61 32%, Br60 31%, Br62 8% |
| down | 256 | 0.51 | 1.00 | 4.8 | Br60 35%, Br61 27%, Br59 6% |
| down | 257 | 0.60 | 1.00 | 3.8 | Br61 40%, Br60 31%, Br64 5% |
| down | 258 | 0.97 | 0.00 | 2.8 | Br62 43%, Br64 40% |
| down | 259 | 1.01 | 0.00 | 2.8 | Br59 44%, Br57 41% |

VASP's potentials at the atoms were these, in eV.

```
       1 -30.2402       2 -29.5944       3 -29.5898       4 -30.2287       5 -30.2423
       6 -30.0367       7 -30.0378       8 -30.2510       9 -29.6943      10 -30.4602
      11 -30.4630      12 -29.6906      13 -29.3289      14 -30.2082      15 -30.0766
      16 -30.0789      17 -30.2163      18 -56.0550      19 -56.0711      20 -56.1372
      21 -56.1236      22 -56.1742      23 -56.1767      24 -56.1631      25 -56.1518
      26 -69.0272      27 -68.5641      28 -69.0635      29 -68.7867      30 -68.5635
      31 -68.8278      32 -68.8406      33 -68.8372      34 -68.8332      35 -68.5474
      36 -68.7827      37 -69.0661      38 -68.5531      39 -69.0384      40 -69.0749
      41 -68.6222      42 -69.0547      43 -68.8789      44 -68.5953      45 -68.8621
      46 -68.8716      47 -68.8765      48 -68.8591      49 -68.6097      50 -68.8801
      51 -69.0537      52 -68.6342      53 -69.0646      54 -69.0614      55 -68.6937
      56 -69.0463      57 -68.5701      58 -68.6694      59 -68.5640      60 -67.1162
      61 -67.1105      62 -68.5637      63 -68.6465      64 -68.5535      65 -69.0472
      66 -68.6837      67 -69.0764      68 -69.0900      69 -68.6452      70 -69.0160
      71 -68.8310      72 -68.6310      73 -68.7786      74 -68.7884      75 -68.7935
      76 -68.7764      77 -68.6389      78 -68.8330      79 -69.0103      80 -68.6544
      81 -69.0896      82-112.0781      83-112.1450      84-112.0664
```

The point-charge model gives +0.206 eV for the images. Beyond 5.90 Å the 55 far atoms' potentials differ from the model's by +0.116 V, with a scatter of 0.049 V. So E_corr = 0.206 − (−1)(0.116) = +0.323 eV.

E_defect − E_perfect = −1039.2816 − (−1065.0912) = 25.810 eV.

With the second sampling of k the same atoms gave this.

```
   1 F= -.10393139E+04 E0= -.10393139E+04  d E =-.175061E-14  mag=     2.0001
```

There the difference is −1039.3139 − (−1065.1392) = 25.825 eV. The error bar is √(0.016² + 0.049² + 0.001²), which is rounded to 0.05 eV.

Against the pure elements, with E_F = 0, E_f = 25.810 + (0.323) − (−2.320) + (−24.336) + (−1)(0.099) = 4.02 ± 0.05 eV. It becomes 4.02 − (−3.48) + (−3.93) = 3.58 eV when Br-rich and 4.02 − (−3.20) + (−2.79) = 4.43 eV when Br-poor.

##### Charge −2

VASP printed this energy after each step of the relaxation, in eV, and then these last iterations.

```
   1 F= -.10376677E+04 E0= -.10376666E+04  d E =-.220300E-02  mag=     1.0003
   1 F= -.10381966E+04 E0= -.10381966E+04  d E =-.103820E+04  mag=     1.0021
   2 F= -.10385623E+04 E0= -.10385623E+04  d E =-.103856E+04  mag=     0.9978
   3 F= -.10386569E+04 E0= -.10386569E+04  d E =-.103866E+04  mag=     1.0004
   4 F= -.10387272E+04 E0= -.10387272E+04  d E =-.103873E+04  mag=     0.9981
   5 F= -.10387583E+04 E0= -.10387583E+04  d E =-.103876E+04  mag=     1.0032
   6 F= -.10387659E+04 E0= -.10387659E+04  d E =-.103877E+04  mag=     1.0006
   7 F= -.10387738E+04 E0= -.10387738E+04  d E =-.103877E+04  mag=     0.9999
   8 F= -.10387737E+04 E0= -.10387737E+04  d E =-.103877E+04  mag=     0.9999
   9 F= -.10387770E+04 E0= -.10387770E+04  d E =-.103878E+04  mag=     1.0003
  10 F= -.10387759E+04 E0= -.10387759E+04  d E =-.103878E+04  mag=     1.0009
  11 F= -.10387806E+04 E0= -.10387806E+04  d E =-.103878E+04  mag=     1.0001
  12 F= -.10387754E+04 E0= -.10387754E+04  d E =-.103878E+04  mag=     1.0002
  13 F= -.10387832E+04 E0= -.10387832E+04  d E =-.103878E+04  mag=     0.9997
  14 F= -.10387839E+04 E0= -.10387839E+04  d E =-.103878E+04  mag=     0.9995
  15 F= -.10387833E+04 E0= -.10387833E+04  d E =-.103878E+04  mag=     1.0003
   1 F= -.10387844E+04 E0= -.10387844E+04  d E =-.223891E-15  mag=     1.0000

       N       E                     dE             d eps       ncg     rms          rms(c)
DAV:   1    -0.103884105508E+04   -0.10388E+04   -0.17115E+00  1185   0.217E+00    0.294E+00
DAV:   2    -0.103882095371E+04    0.20101E-01   -0.11712E-01  1275   0.823E-01    0.150E+00
DAV:   3    -0.103879195227E+04    0.29001E-01   -0.42326E-02  1215   0.381E-01    0.715E-01
DAV:   4    -0.103878421009E+04    0.77422E-02   -0.40715E-02  1170   0.318E-01    0.313E-01
DAV:   5    -0.103878440171E+04   -0.19162E-03   -0.77275E-03  1485   0.159E-01    0.272E-01
DAV:   6    -0.103878442655E+04   -0.24839E-04   -0.32328E-04   720   0.459E-02
   1 F= -.10387844E+04 E0= -.10387844E+04  d E =-.223891E-15  mag=     1.0000

  free  energy   TOTEN  =     -1038.78442655 eV
  energy  without entropy=    -1038.78442655  energy(sigma->0) =    -1038.78442655
```

It has 1 hole more than the nominal charges would give. It started from the perfect crystal's positions, with the bonds round one or two ions bent to hold the extra charge, slightly shaken. In 17 steps F fell by 1.12 eV, E0 ended at −1038.7844 eV, and the largest force ended at 0.034 eV/Å. The cell's moment is 1.00 μB, against 0.00 without the defect. The relaxation and the second sampling of k took 16 min of wall time on 60 CPU cores.

Its atoms are Li 1 to 17, Fe 18 to 25, Br 26 to 81 and Sn 82 to 84. These are the relaxed atoms nearest to the defect, and any others that moved far, with the moments that VASP found in their spheres.

| Atom | From the defect (Å) | Offset x, y, z (Å) | Moved (Å) | Moment (μB) |
|---|---|---|---|---|
| Li13 (the defect's) | 0.00 | 0.00 0.00 0.00 | 0.41 | 0.00 |
| Br62 | 2.52 | 2.16 1.17 0.54 | 0.18 | −0.01 |
| Br64 | 2.54 | −1.16 0.07 2.26 | 0.18 | 0.00 |
| Br60 | 2.70 | −1.21 2.16 −1.09 | 0.17 | −0.01 |
| Br59 | 2.81 | −1.90 −1.49 −1.43 | 0.44 | 0.36 |
| Br61 | 2.81 | 1.08 −2.55 0.52 | 0.09 | 0.02 |
| Br57 | 2.87 | 0.64 −0.67 −2.72 | 0.35 | 0.33 |
| Li12 | 3.38 | −0.01 −2.09 2.65 | 0.34 | 0.00 |
| Li3 | 3.39 | 2.96 −1.11 1.23 | 0.32 | 0.00 |
| Li10 | 3.56 | 3.01 0.76 −1.73 | 0.30 | 0.00 |
| Li11 | 3.60 | −3.12 −1.14 1.40 | 0.26 | 0.00 |
| Li9 | 3.69 | −0.19 1.70 −3.27 | 0.30 | 0.00 |
| Li2 | 3.73 | −3.10 0.80 −1.91 | 0.25 | 0.00 |
| Br34 | 4.55 | −4.41 1.02 0.43 | 0.08 | 0.00 |

VASP's levels round the last filled one were these, in eV.

```
 spin component 1
 k-point     1 :       0.2300   -0.2300    0.3330
  band No.  band energies     occupation
    254       0.3341      1.00000
    255       0.4195      1.00000
    256       0.4939      1.00000
    257       0.5465      1.00000
    258       0.6150      1.00000
    259       0.7273      1.00000
    260       1.6389      0.00000
    261       1.6696      0.00000
    262       1.6851      0.00000
    263       1.7074      0.00000
    264       1.7229      0.00000
    265       1.7451      0.00000
 spin component 2
 k-point     1 :       0.2300   -0.2300    0.3330
  band No.  band energies     occupation
    253       0.3521      1.00000
    254       0.4386      1.00000
    255       0.5040      1.00000
    256       0.5516      1.00000
    257       0.6204      1.00000
    258       0.7456      1.00000
    259       1.3450      0.00000
    260       1.6556      0.00000
    261       1.6853      0.00000
    262       1.6997      0.00000
    263       1.7275      0.00000
    264       1.7466      0.00000
```

The mean potential at the atoms differs from the perfect cell's so that +0.106 eV is added to each, and the perfect cell's highest filled level, 0.039 eV, is taken away. The shares are from VASP's projections on the atoms.

| Spin | Band | Level (eV) | Filling | Atoms spanned | Largest shares |
|---|---|---|---|---|---|
| up | 254 | 0.40 | 1.00 | 4.8 | Br60 40%, Br64 18%, Br61 10% |
| up | 255 | 0.49 | 1.00 | 6.1 | Br60 30%, Br61 21%, Br64 12% |
| up | 256 | 0.56 | 1.00 | 3.5 | Br61 51%, Br62 10%, Br64 6% |
| up | 257 | 0.61 | 1.00 | 5.8 | Br64 27%, Br60 20%, Br62 19% |
| up | 258 | 0.68 | 1.00 | 4.8 | Br60 34%, Br62 28%, Br61 11% |
| up | 259 | 0.79 | 1.00 | 2.7 | Br61 58%, Br62 11%, Br64 11% |
| up | 260 | 1.71 | 0.00 | 4.9 | Fe24 29%, Fe23 22%, Fe20 21% |
| down | 253 | 0.42 | 1.00 | 4.7 | Br60 39%, Br64 19%, Br61 12% |
| down | 254 | 0.51 | 1.00 | 6 | Br60 32%, Br61 19%, Br62 11% |
| down | 255 | 0.57 | 1.00 | 4.2 | Br61 45%, Br62 13%, Br60 7% |
| down | 256 | 0.62 | 1.00 | 5.8 | Br64 27%, Br62 22%, Br61 16% |
| down | 257 | 0.69 | 1.00 | 4.4 | Br60 39%, Br62 23%, Br61 10% |
| down | 258 | 0.81 | 1.00 | 2.7 | Br61 59%, Br62 10%, Br64 9% |
| down | 259 | 1.41 | 0.00 | 2.4 | Br59 47%, Br57 44% |

VASP's potentials at the atoms were these, in eV.

```
       1 -30.2075       2 -29.5452       3 -29.3117       4 -30.2089       5 -30.3428
       6 -30.1631       7 -30.1711       8 -30.3349       9 -29.6767      10 -29.8625
      11 -29.8488      12 -29.3844      13 -28.8980      14 -30.3191      15 -30.2169
      16 -30.2114      17 -30.3124      18 -56.0519      19 -56.0931      20 -56.1835
      21 -56.1751      22 -56.1438      23 -56.1775      24 -56.2240      25 -56.2195
      26 -69.0664      27 -68.5934      28 -69.0959      29 -68.7358      30 -68.5700
      31 -68.7331      32 -68.7285      33 -68.7772      34 -68.7707      35 -68.5339
      36 -68.7096      37 -69.1378      38 -68.5581      39 -69.0969      40 -69.1572
      41 -68.6892      42 -69.1297      43 -69.0245      44 -68.6649      45 -69.0161
      46 -69.0221      47 -69.0175      48 -69.0099      49 -68.6625      50 -69.0167
      51 -69.1105      52 -68.6966      53 -69.0954      54 -69.1066      55 -68.6921
      56 -69.1042      57 -68.3645      58 -68.6757      59 -68.3716      60 -67.0188
      61 -66.8996      62 -67.0756      63 -68.6367      64 -67.1317      65 -69.0810
      66 -68.6462      67 -69.1335      68 -69.1175      69 -68.7182      70 -69.0741
      71 -68.9575      72 -68.7058      73 -68.8976      74 -68.9165      75 -68.9102
      76 -68.9021      77 -68.7007      78 -68.9616      79 -69.0350      80 -68.7439
      81 -69.1283      82-112.0250      83-112.3058      84-112.1974
```

The point-charge model gives +0.825 eV for the images. Beyond 5.90 Å the 56 far atoms' potentials differ from the model's by +0.114 V, with a scatter of 0.071 V. So E_corr = 0.825 − (−2)(0.114) = +1.052 eV.

E_defect − E_perfect = −1038.7844 − (−1065.0912) = 26.307 eV.

With the second sampling of k the same atoms gave this.

```
   1 F= -.10388262E+04 E0= -.10388262E+04  d E =-.213686E-13  mag=     1.0000
```

There the difference is −1038.8262 − (−1065.1392) = 26.313 eV. The error bar is √(0.006² + 0.142² + 0.002²), which is rounded to 0.14 eV.

Against the pure elements, with E_F = 0, E_f = 26.307 + (1.052) − (−2.320) + (−24.336) + (−2)(0.099) = 5.15 ± 0.14 eV. It becomes 5.15 − (−3.48) + (−3.93) = 4.71 eV when Br-rich and 5.15 − (−3.20) + (−2.79) = 5.56 eV when Br-poor.

##### Charge −3

VASP printed this energy after each step of the relaxation, in eV, and then these last iterations.

```
   1 F= -.10368858E+04 E0= -.10368858E+04  d E =-.336801E-17  mag=     0.0000
   1 F= -.10373781E+04 E0= -.10373781E+04  d E =-.103738E+04  mag=    -0.0000
   2 F= -.10377470E+04 E0= -.10377470E+04  d E =-.103775E+04  mag=     0.0000
   3 F= -.10378527E+04 E0= -.10378527E+04  d E =-.103785E+04  mag=     0.0000
   4 F= -.10379236E+04 E0= -.10379236E+04  d E =-.103792E+04  mag=     0.0000
   5 F= -.10379441E+04 E0= -.10379441E+04  d E =-.103794E+04  mag=     0.0000
   6 F= -.10379493E+04 E0= -.10379493E+04  d E =-.103795E+04  mag=     0.0000
   7 F= -.10379520E+04 E0= -.10379520E+04  d E =-.103795E+04  mag=     0.0000
   8 F= -.10379443E+04 E0= -.10379443E+04  d E =-.103794E+04  mag=    -0.0000
   9 F= -.10379551E+04 E0= -.10379551E+04  d E =-.103796E+04  mag=    -0.0000
  10 F= -.10379551E+04 E0= -.10379551E+04  d E =-.103796E+04  mag=    -0.0000
  11 F= -.10379569E+04 E0= -.10379569E+04  d E =-.103796E+04  mag=    -0.0000
  12 F= -.10379531E+04 E0= -.10379531E+04  d E =-.103795E+04  mag=    -0.0000
  13 F= -.10379573E+04 E0= -.10379573E+04  d E =-.103796E+04  mag=    -0.0000
   1 F= -.10379573E+04 E0= -.10379573E+04  d E =-.917784E-35  mag=    -0.0000

       N       E                     dE             d eps       ncg     rms          rms(c)
...
DAV:   4    -0.103796191846E+04    0.56329E-01   -0.24700E-01  1215   0.848E-01    0.820E-01
DAV:   5    -0.103796154578E+04    0.37268E-03   -0.78402E-02  1440   0.514E-01    0.702E-01
DAV:   6    -0.103796004563E+04    0.15002E-02   -0.41118E-03  1560   0.236E-01    0.350E-01
DAV:   7    -0.103795779069E+04    0.22549E-02   -0.48340E-03  1200   0.160E-01    0.185E-01
DAV:   8    -0.103795737463E+04    0.41607E-03   -0.25601E-03  1305   0.993E-02    0.118E-01
DAV:   9    -0.103795727374E+04    0.10089E-03   -0.29568E-04   675   0.418E-02
   1 F= -.10379573E+04 E0= -.10379573E+04  d E =-.917784E-35  mag=    -0.0000

  free  energy   TOTEN  =     -1037.95727374 eV
  energy  without entropy=    -1037.95727374  energy(sigma->0) =    -1037.95727374
```

At this charge every ion could keep its nominal one. It started from the perfect crystal's positions, slightly shaken. In 15 steps F fell by 1.07 eV, E0 ended at −1037.9573 eV, and the largest force ended at 0.041 eV/Å. The cell's moment is 0.00 μB, against 0.00 without the defect. The relaxation and the second sampling of k took 15 min of wall time on 60 CPU cores.

Its atoms are Li 1 to 17, Fe 18 to 25, Br 26 to 81 and Sn 82 to 84. These are the relaxed atoms nearest to the defect, and any others that moved far, with the moments that VASP found in their spheres.

| Atom | From the defect (Å) | Offset x, y, z (Å) | Moved (Å) | Moment (μB) |
|---|---|---|---|---|
| Li13 (the defect's) | 0.00 | 0.00 0.00 0.00 | 0.01 | 0.00 |
| Br59 | 2.69 | −2.14 −1.40 −0.82 | 0.11 | 0.01 |
| Br62 | 2.69 | 2.14 1.40 0.84 | 0.11 | −0.01 |
| Br60 | 2.75 | −1.16 2.36 −0.81 | 0.13 | −0.02 |
| Br61 | 2.75 | 1.16 −2.35 0.82 | 0.13 | 0.02 |
| Br57 | 2.75 | 1.09 −0.30 −2.51 | 0.13 | −0.01 |
| Br64 | 2.77 | −1.09 0.30 2.52 | 0.13 | 0.01 |
| Li10 | 3.43 | 2.95 0.95 −1.46 | 0.37 | 0.00 |
| Li11 | 3.43 | −2.95 −0.94 1.47 | 0.38 | 0.00 |
| Li9 | 3.44 | −0.03 1.84 −2.91 | 0.37 | 0.00 |
| Li2 | 3.44 | −2.98 0.83 −1.50 | 0.38 | 0.00 |
| Li3 | 3.44 | 2.98 −0.83 1.52 | 0.39 | 0.00 |
| Li12 | 3.45 | 0.03 −1.83 2.92 | 0.37 | 0.00 |
| Br31 | 4.66 | 4.41 −1.30 −0.78 | 0.01 | 0.00 |

VASP's levels round the last filled one were these, in eV.

```
 spin component 1
 k-point     1 :       0.2300   -0.2300    0.3330
  band No.  band energies     occupation
    254       0.5636      1.00000
    255       0.6859      1.00000
    256       0.7629      1.00000
    257       0.8190      1.00000
    258       0.8451      1.00000
    259       0.8880      1.00000
    260       1.6066      0.00000
    261       1.6372      0.00000
    262       1.6470      0.00000
    263       1.6716      0.00000
    264       1.6979      0.00000
    265       1.7181      0.00000
 spin component 2
 k-point     1 :       0.2300   -0.2300    0.3330
  band No.  band energies     occupation
    254       0.5635      1.00000
    255       0.6857      1.00000
    256       0.7629      1.00000
    257       0.8195      1.00000
    258       0.8444      1.00000
    259       0.8880      1.00000
    260       1.6122      0.00000
    261       1.6422      0.00000
    262       1.6521      0.00000
    263       1.6776      0.00000
    264       1.7032      0.00000
    265       1.7234      0.00000
```

The mean potential at the atoms differs from the perfect cell's so that +0.088 eV is added to each, and the perfect cell's highest filled level, 0.039 eV, is taken away. The shares are from VASP's projections on the atoms.

| Spin | Band | Level (eV) | Filling | Atoms spanned | Largest shares |
|---|---|---|---|---|---|
| up | 254 | 0.61 | 1.00 | 7.2 | Br59 19%, Br62 19%, Br60 16% |
| up | 255 | 0.73 | 1.00 | 8.2 | Br61 16%, Br62 15%, Br60 15% |
| up | 256 | 0.81 | 1.00 | 8 | Br57 17%, Br61 17%, Br60 16% |
| up | 257 | 0.87 | 1.00 | 5.5 | Br57 26%, Br60 21%, Br64 21% |
| up | 258 | 0.89 | 1.00 | 6.9 | Br59 21%, Br62 20%, Br64 18% |
| up | 259 | 0.94 | 1.00 | 5.7 | Br62 28%, Br59 24%, Br60 15% |
| up | 260 | 1.66 | 0.00 | 4.2 | Fe24 39%, Fe20 23%, Fe23 15% |
| up | 261 | 1.69 | 0.00 | 3.5 | Fe24 45%, Fe20 23%, Fe23 15% |
| up | 262 | 1.70 | 0.00 | 3.6 | Fe24 44%, Fe23 24%, Fe19 12% |
| up | 263 | 1.72 | 0.00 | 3.9 | Fe24 42%, Fe20 21%, Fe19 15% |
| down | 254 | 0.61 | 1.00 | 7.2 | Br62 20%, Br59 19%, Br61 16% |
| down | 255 | 0.73 | 1.00 | 8.2 | Br60 16%, Br59 15%, Br62 15% |
| down | 256 | 0.81 | 1.00 | 8 | Br61 17%, Br60 16%, Br57 16% |
| down | 257 | 0.87 | 1.00 | 5.4 | Br64 25%, Br57 23%, Br60 19% |
| down | 258 | 0.89 | 1.00 | 7 | Br59 22%, Br62 20%, Br57 15% |
| down | 259 | 0.94 | 1.00 | 5.7 | Br62 26%, Br59 25%, Br61 15% |
| down | 260 | 1.66 | 0.00 | 4.3 | Fe25 37%, Fe21 24%, Fe22 16% |
| down | 261 | 1.69 | 0.00 | 3.7 | Fe25 41%, Fe21 24%, Fe22 17% |
| down | 262 | 1.70 | 0.00 | 3.6 | Fe25 45%, Fe22 22%, Fe18 13% |

VASP's potentials at the atoms were these, in eV.

```
       1 -30.1942       2 -29.2945       3 -29.2870       4 -30.1870       5 -30.4281
       6 -30.2838       7 -30.2822       8 -30.4317       9 -29.3788      10 -29.3251
      11 -29.3259      12 -29.3731      13 -28.7561      14 -30.4010      15 -30.3312
      16 -30.3356      17 -30.4053      18 -56.0767      19 -56.0828      20 -56.2189
      21 -56.2164      22 -56.1186      23 -56.1202      24 -56.2758      25 -56.2692
      26 -69.1211      27 -68.6164      28 -69.1616      29 -68.6756      30 -68.5931
      31 -68.6956      32 -68.6661      33 -68.6650      34 -68.6931      35 -68.5825
      36 -68.6759      37 -69.1737      38 -68.6170      39 -69.1207      40 -69.1647
      41 -68.7635      42 -69.1610      43 -69.1518      44 -68.7306      45 -69.1445
      46 -69.1513      47 -69.1555      48 -69.1454      49 -68.7302      50 -69.1482
      51 -69.1492      52 -68.7666      53 -69.1539      54 -69.1418      55 -68.6383
      56 -69.1202      57 -66.9492      58 -68.6313      59 -66.9089      60 -66.9182
      61 -66.9159      62 -66.9091      63 -68.6382      64 -66.9449      65 -69.1187
      66 -68.6462      67 -69.1553      68 -69.1562      69 -68.8249      70 -69.1008
      71 -69.0690      72 -68.7830      73 -69.0160      74 -69.0230      75 -69.0248
      76 -69.0143      77 -68.7854      78 -69.0679      79 -69.0990      80 -68.8240
      81 -69.1453      82-111.9952      83-112.4470      84-112.3002
```

The point-charge model gives +1.857 eV for the images. Beyond 5.90 Å the 59 far atoms' potentials differ from the model's by +0.099 V, with a scatter of 0.089 V. So E_corr = 1.857 − (−3)(0.099) = +2.155 eV.

E_defect − E_perfect = −1037.9573 − (−1065.0912) = 27.134 eV.

With the second sampling of k the same atoms gave this.

```
   1 F= -.10380044E+04 E0= -.10380044E+04  d E =-.536113E-22  mag=     0.0000
```

There the difference is −1038.0044 − (−1065.1392) = 27.135 eV. The error bar is √(0.001² + 0.267² + 0.001²), which is rounded to 0.27 eV.

Against the pure elements, with E_F = 0, E_f = 27.134 + (2.155) − (−2.320) + (−24.336) + (−3)(0.099) = 6.98 ± 0.27 eV. It becomes 6.98 − (−3.48) + (−3.93) = 6.54 eV when Br-rich and 6.98 − (−3.20) + (−2.79) = 7.39 eV when Br-poor.

##### Its transition levels

Its lowest states cross where E_F = (4.02 − (3.41))/1 = 0.61 eV, from 0 to −1 and E_F = (5.15 − (4.02))/1 = 1.13 eV, from −1 to −2.

#### The Fe vacancy, on site Fe1

##### Charge +1

VASP printed this energy after each step of the relaxation, in eV, and then these last iterations.

```
   1 F= -.10454522E+04 E0= -.10454474E+04  d E =-.945437E-02  mag=    -4.4564
   1 F= -.10462269E+04 E0= -.10462210E+04  d E =-.104623E+04  mag=    -3.9019
   2 F= -.10463868E+04 E0= -.10463803E+04  d E =-.104639E+04  mag=    -3.6953
   3 F= -.10465106E+04 E0= -.10465084E+04  d E =-.104651E+04  mag=    -3.1538
   4 F= -.10465405E+04 E0= -.10465392E+04  d E =-.104654E+04  mag=    -2.8916
   5 F= -.10466448E+04 E0= -.10466437E+04  d E =-.104664E+04  mag=    -2.9893
   6 F= -.10467148E+04 E0= -.10467145E+04  d E =-.104671E+04  mag=    -3.0101
   7 F= -.10467350E+04 E0= -.10467349E+04  d E =-.104673E+04  mag=    -3.0087
   8 F= -.10467472E+04 E0= -.10467472E+04  d E =-.104675E+04  mag=    -3.0138
   9 F= -.10467496E+04 E0= -.10467496E+04  d E =-.104675E+04  mag=    -3.0055
  10 F= -.10467596E+04 E0= -.10467595E+04  d E =-.104676E+04  mag=    -2.9999
  11 F= -.10467582E+04 E0= -.10467581E+04  d E =-.104676E+04  mag=    -2.9991
  12 F= -.10467632E+04 E0= -.10467632E+04  d E =-.104676E+04  mag=    -3.0008
  13 F= -.10467641E+04 E0= -.10467641E+04  d E =-.104676E+04  mag=    -3.0001
  14 F= -.10467672E+04 E0= -.10467672E+04  d E =-.104677E+04  mag=    -3.0010
  15 F= -.10467669E+04 E0= -.10467669E+04  d E =-.104677E+04  mag=    -3.0014
  16 F= -.10467687E+04 E0= -.10467687E+04  d E =-.104677E+04  mag=    -3.0003
  17 F= -.10467665E+04 E0= -.10467664E+04  d E =-.104677E+04  mag=    -2.9997
  18 F= -.10467701E+04 E0= -.10467700E+04  d E =-.104677E+04  mag=    -3.0018
   1 F= -.10467705E+04 E0= -.10467705E+04  d E =-.253165E-04  mag=    -3.0000

       N       E                     dE             d eps       ncg     rms          rms(c)
...
DAV:   2    -0.104680401464E+04    0.17404E-01   -0.12886E-01  1230   0.813E-01    0.142E+00
DAV:   3    -0.104677925997E+04    0.24755E-01   -0.35215E-02  1230   0.377E-01    0.781E-01
DAV:   4    -0.104677125358E+04    0.80064E-02   -0.34060E-02  1170   0.326E-01    0.400E-01
DAV:   5    -0.104677073133E+04    0.52226E-03   -0.13072E-02  1335   0.196E-01    0.316E-01
DAV:   6    -0.104677056484E+04    0.16649E-03   -0.15681E-03  1185   0.908E-02    0.223E-01
DAV:   7    -0.104677051617E+04    0.48669E-04   -0.68466E-04  1005   0.527E-02
   1 F= -.10467705E+04 E0= -.10467705E+04  d E =-.253165E-04  mag=    -3.0000

  free  energy   TOTEN  =     -1046.77051617 eV
  energy  without entropy=    -1046.77049085  energy(sigma->0) =    -1046.77050351
```

It has 4 holes more than the nominal charges would give. It started from the perfect crystal's positions, with the bonds round one or two ions bent to hold the extra charge, slightly shaken. In 20 steps F fell by 1.32 eV, E0 ended at −1046.7705 eV, and the largest force ended at 0.018 eV/Å. The cell's moment is −3.00 μB, against 0.00 without the defect. The relaxation and the second sampling of k took 22 min of wall time on 60 CPU cores.

Its atoms are Li 1 to 16, Fe 17 to 23, Br 24 to 79 and Sn 80 to 83. These are the relaxed atoms nearest to the defect, and any others that moved far, with the moments that VASP found in their spheres.

| Atom | From the defect (Å) | Offset x, y, z (Å) | Moved (Å) | Moment (μB) |
|---|---|---|---|---|
| Br61 | 1.79 | 0.79 −0.42 −1.55 | 0.71 | 0.60 |
| Br64 | 1.85 | −0.76 1.67 −0.21 | 0.70 | 0.60 |
| Br79 | 2.61 | 1.26 −2.15 0.75 | 0.18 | 0.46 |
| Br26 | 2.70 | −1.30 0.32 2.34 | 0.19 | 0.48 |
| Br49 | 2.88 | −2.38 −1.50 −0.62 | 0.31 | 0.00 |
| Br24 | 2.99 | 2.46 1.31 1.08 | 0.42 | −0.09 |
| Li4 | 3.74 | −3.32 0.77 −1.54 | 0.18 | 0.00 |
| Li12 | 3.78 | 3.35 1.04 −1.38 | 0.21 | 0.00 |
| Li5 | 3.87 | −0.02 −2.02 3.31 | 0.04 | 0.00 |
| Fe23 | 3.88 | −3.31 −1.20 1.64 | 0.17 | 4.01 |
| Fe20 | 3.90 | 3.32 −0.95 1.81 | 0.18 | 4.03 |
| Li11 | 3.94 | 0.01 2.10 −3.33 | 0.28 | 0.00 |
| Br31 | 4.47 | −2.10 0.71 −3.89 | 0.15 | 0.01 |
| Br62 | 4.49 | 2.14 3.17 −2.35 | 0.11 | 0.01 |

These pairs are much closer than any of their kind in the perfect crystal: Br–Br at 2.92 Å, Br–Br at 2.93 Å and Br–Br at 2.94 Å.

VASP's levels round the last filled one were these, in eV.

```
 spin component 1
 k-point     1 :       0.2300   -0.2300    0.3330
  band No.  band energies     occupation
    253      -0.1190      1.00000
    254      -0.0954      1.00000
    255      -0.0747      1.00000
    256      -0.0383      1.00000
    257      -0.0251      1.00000
    258       0.0124      0.99976
    259       0.1112      0.00024
    260       1.8229      0.00000
    261       1.8570      0.00000
    262       1.8804      0.00000
    263       1.8958      0.00000
    264       1.9123      0.00000
 spin component 2
 k-point     1 :       0.2300   -0.2300    0.3330
  band No.  band energies     occupation
    256      -0.1230      1.00000
    257      -0.0917      1.00000
    258      -0.0828      1.00000
    259      -0.0707      1.00000
    260      -0.0289      1.00000
    261      -0.0111      1.00000
    262       0.5701      0.00000
    263       0.7490      0.00000
    264       0.9359      0.00000
    265       1.8413      0.00000
    266       1.8702      0.00000
    267       1.8835      0.00000
```

The mean potential at the atoms differs from the perfect cell's so that +0.113 eV is added to each, and the perfect cell's highest filled level, 0.039 eV, is taken away. The shares are from VASP's projections on the atoms.

| Spin | Band | Level (eV) | Filling | Atoms spanned | Largest shares |
|---|---|---|---|---|---|
| up | 258 | 0.09 | 1.00 | 20.3 | Br49 11%, Br70 11%, Fe23 7% |
| up | 259 | 0.18 | 0.00 | 8.7 | Br24 26%, Br49 18%, Br25 7% |
| down | 261 | 0.06 | 1.00 | 28.5 | Br39 10%, Br49 8%, Br42 5% |
| down | 262 | 0.64 | 0.00 | 6.3 | Br79 25%, Br26 21%, Br61 18% |
| down | 263 | 0.82 | 0.00 | 4.5 | Br64 31%, Br61 29%, Br26 16% |
| down | 264 | 1.01 | 0.00 | 3.7 | Br64 37%, Br61 34%, Br26 10% |

VASP's potentials at the atoms were these, in eV.

```
       1 -30.0728       2 -29.9477       3 -29.9350       4 -30.0940       5 -30.2109
       6 -29.8253       7 -29.8311       8 -30.0114       9 -30.0890      10 -29.9674
      11 -30.2582      12 -30.1005      13 -30.0111      14 -29.8247      15 -29.8263
      16 -30.0154      17 -56.0668      18 -56.0468      19 -56.0048      20 -55.9999
      21 -56.0325      22 -56.0005      23 -55.9694      24 -68.8335      25 -68.6364
      26 -69.4074      27 -68.7575      28 -68.4912      29 -68.7731      30 -68.7258
      31 -68.8429      32 -68.8180      33 -68.5661      34 -68.7655      35 -68.9121
      36 -68.5842      37 -68.9128      38 -68.9465      39 -68.5253      40 -68.9008
      41 -68.6590      42 -68.5095      43 -68.6279      44 -68.6579      45 -68.6282
      46 -68.6236      47 -68.4662      48 -68.6589      49 -68.6605      50 -68.4765
      51 -69.0173      52 -69.0005      53 -68.5254      54 -69.0136      55 -68.7386
      56 -68.4898      57 -68.8159      58 -68.7600      59 -68.7572      60 -68.7561
      61 -69.7583      62 -68.8544      63 -68.9105      64 -69.7333      65 -68.9183
      66 -68.9096      67 -68.5314      68 -68.9582      69 -68.6604      70 -68.5353
      71 -68.6240      72 -68.6589      73 -68.6323      74 -68.6310      75 -68.4540
      76 -68.6665      77 -68.9850      78 -68.4684      79 -69.4465      80-112.0132
      81-111.8824      82-112.0158      83-111.8782
```

The point-charge model gives +0.206 eV for the images. Beyond 5.90 Å the 55 far atoms' potentials differ from the model's by +0.137 V, with a scatter of 0.060 V. So E_corr = 0.206 − (+1)(0.137) = +0.069 eV.

E_defect − E_perfect = −1046.7705 − (−1065.0912) = 18.321 eV.

With the second sampling of k the same atoms gave this.

```
   1 F= -.10468458E+04 E0= -.10468455E+04  d E =-.535865E-03  mag=    -1.0029
```

There the difference is −1046.8455 − (−1065.1392) = 18.294 eV. The error bar is √(0.027² + 0.060² + 0.000²), which is rounded to 0.07 eV.

Against the pure elements, with E_F = 0, E_f = 18.321 + (0.069) + (−12.580) + (+1)(0.099) = 5.91 ± 0.07 eV. It becomes 5.91 + (−3.38) = 2.52 eV when Br-rich and 5.91 + (−2.53) = 3.38 eV when Br-poor.

##### Charge 0

VASP printed this energy after each step of the relaxation, in eV, and then these last iterations.

```
   1 F= -.10456760E+04 E0= -.10456757E+04  d E =-.620385E-03  mag=    -6.0000
   1 F= -.10464010E+04 E0= -.10463957E+04  d E =-.104640E+04  mag=    -4.5863
   2 F= -.10466674E+04 E0= -.10466618E+04  d E =-.104667E+04  mag=    -3.1536
   3 F= -.10468600E+04 E0= -.10468586E+04  d E =-.104686E+04  mag=    -4.1160
   4 F= -.10469637E+04 E0= -.10469628E+04  d E =-.104696E+04  mag=    -3.9619
   5 F= -.10471378E+04 E0= -.10471374E+04  d E =-.104714E+04  mag=    -3.9995
   6 F= -.10471885E+04 E0= -.10471879E+04  d E =-.104719E+04  mag=    -3.9973
   7 F= -.10472379E+04 E0= -.10472368E+04  d E =-.104724E+04  mag=    -3.9992
   8 F= -.10472536E+04 E0= -.10472519E+04  d E =-.104725E+04  mag=    -3.9997
   9 F= -.10472611E+04 E0= -.10472592E+04  d E =-.104726E+04  mag=    -3.9994
  10 F= -.10472640E+04 E0= -.10472622E+04  d E =-.104726E+04  mag=    -4.0006
  11 F= -.10472681E+04 E0= -.10472664E+04  d E =-.104727E+04  mag=    -4.0027
  12 F= -.10472659E+04 E0= -.10472652E+04  d E =-.104727E+04  mag=    -3.9973
  13 F= -.10472746E+04 E0= -.10472742E+04  d E =-.104727E+04  mag=    -3.9962
  14 F= -.10472555E+04 E0= -.10472555E+04  d E =-.104726E+04  mag=    -4.0022
  15 F= -.10472811E+04 E0= -.10472811E+04  d E =-.104728E+04  mag=    -3.9969
  16 F= -.10472816E+04 E0= -.10472816E+04  d E =-.104728E+04  mag=    -3.9997
  17 F= -.10472844E+04 E0= -.10472844E+04  d E =-.104728E+04  mag=    -3.9993
  18 F= -.10472846E+04 E0= -.10472846E+04  d E =-.104728E+04  mag=    -3.9993
   1 F= -.10472864E+04 E0= -.10472864E+04  d E =-.118990E-05  mag=    -4.0000

       N       E                     dE             d eps       ncg     rms          rms(c)
...
DAV:   3    -0.104730375204E+04    0.72583E-01   -0.12686E-01  1260   0.605E-01    0.102E+00
DAV:   4    -0.104728850147E+04    0.15251E-01   -0.95028E-02  1215   0.483E-01    0.600E-01
DAV:   5    -0.104728630982E+04    0.21916E-02   -0.36338E-02  1380   0.309E-01    0.511E-01
DAV:   6    -0.104728649053E+04   -0.18071E-03   -0.57919E-03  1170   0.157E-01    0.334E-01
DAV:   7    -0.104728650730E+04   -0.16774E-04   -0.26542E-03  1200   0.822E-02    0.229E-01
DAV:   8    -0.104728639166E+04    0.11565E-03   -0.82475E-04  1035   0.563E-02
   1 F= -.10472864E+04 E0= -.10472864E+04  d E =-.118990E-05  mag=    -4.0000

  free  energy   TOTEN  =     -1047.28639166 eV
  energy  without entropy=    -1047.28639047  energy(sigma->0) =    -1047.28639106
```

It has 3 holes more than the nominal charges would give. It started from PET-OMat's structure, slightly shaken. In 20 steps F fell by 1.61 eV, E0 ended at −1047.2864 eV, and the largest force ended at 0.030 eV/Å. The cell's moment is −4.00 μB, against 0.00 without the defect. The relaxation and the second sampling of k took 25 min of wall time on 60 CPU cores.

Its atoms are Li 1 to 16, Fe 17 to 23, Br 24 to 79 and Sn 80 to 83. These are the relaxed atoms nearest to the defect, and any others that moved far, with the moments that VASP found in their spheres.

| Atom | From the defect (Å) | Offset x, y, z (Å) | Moved (Å) | Moment (μB) |
|---|---|---|---|---|
| Br61 | 1.95 | 0.61 −0.01 −1.85 | 0.66 | 0.01 |
| Br64 | 1.95 | −0.60 1.66 −0.82 | 0.65 | 0.01 |
| Br26 | 2.65 | −1.21 0.05 2.35 | 0.19 | 0.34 |
| Br79 | 2.67 | 1.20 −2.17 1.00 | 0.16 | 0.32 |
| Br49 | 2.86 | −2.35 −1.54 −0.59 | 0.30 | 0.21 |
| Br24 | 2.88 | 2.35 1.23 1.10 | 0.31 | 0.19 |
| Li4 | 3.82 | −3.40 0.60 −1.63 | 0.38 | 0.00 |
| Li12 | 3.83 | 3.41 1.19 −1.26 | 0.40 | 0.00 |
| Fe20 | 3.84 | 3.21 −0.97 1.86 | 0.18 | 4.03 |
| Fe23 | 3.87 | −3.24 −1.26 1.70 | 0.17 | 4.03 |
| Li5 | 3.93 | −0.01 −2.08 3.34 | 0.03 | 0.00 |
| Li11 | 4.06 | 0.01 2.14 −3.45 | 0.41 | 0.00 |
| Br77 | 4.56 | 4.35 −1.25 −0.58 | 0.11 | 0.18 |
| Br52 | 4.57 | −4.36 1.07 0.86 | 0.09 | 0.17 |

These pairs are much closer than any of their kind in the perfect crystal: Br–Br at 2.31 Å.

VASP's levels round the last filled one were these, in eV.

```
 spin component 1
 k-point     1 :       0.2300   -0.2300    0.3330
  band No.  band energies     occupation
    253      -0.0693      1.00000
    254      -0.0440      1.00000
    255       0.0222      1.00000
    256       0.0422      1.00000
    257       0.0951      1.00000
    258       0.1463      1.00000
    259       1.5358      0.00000
    260       1.7450      0.00000
    261       1.7802      0.00000
    262       1.7993      0.00000
    263       1.8234      0.00000
    264       1.8339      0.00000
 spin component 2
 k-point     1 :       0.2300   -0.2300    0.3330
  band No.  band energies     occupation
    257      -0.0375      1.00000
    258      -0.0204      1.00000
    259      -0.0076      1.00000
    260       0.0263      1.00000
    261       0.1521      1.00000
    262       0.2649      0.99999
    263       0.3859      0.00001
    264       1.5527      0.00000
    265       1.9923      0.00000
    266       2.0023      0.00000
    267       2.0602      0.00000
    268       2.0630      0.00000
```

The mean potential at the atoms differs from the perfect cell's so that +0.092 eV is added to each, and the perfect cell's highest filled level, 0.039 eV, is taken away. The shares are from VASP's projections on the atoms.

| Spin | Band | Level (eV) | Filling | Atoms spanned | Largest shares |
|---|---|---|---|---|---|
| up | 257 | 0.15 | 1.00 | 12.6 | Br70 16%, Br49 15%, Fe23 10% |
| up | 258 | 0.20 | 1.00 | 12.5 | Br39 16%, Br24 15%, Fe20 9% |
| up | 259 | 1.59 | 0.00 | 2.3 | Br61 46%, Br64 46%, Fe21 3% |
| down | 261 | 0.20 | 1.00 | 13.4 | Br49 14%, Br24 13%, Br79 10% |
| down | 262 | 0.32 | 1.00 | 7.1 | Br24 25%, Br49 22%, Br79 10% |
| down | 263 | 0.44 | 0.00 | 6 | Br26 28%, Br79 24%, Br49 12% |
| down | 264 | 1.61 | 0.00 | 2.2 | Br64 48%, Br61 48% |

E_defect − E_perfect = −1047.2864 − (−1065.0912) = 17.805 eV.

With the second sampling of k the same atoms gave this.

```
   1 F= -.10473450E+04 E0= -.10473450E+04  d E =-.777748E-08  mag=    -4.0001
```

There the difference is −1047.3450 − (−1065.1392) = 17.794 eV. The error bar is √(0.011² + 0.004²), which is rounded to 0.01 eV.

Against the pure elements, with E_F = 0, E_f = 17.805 + (−12.580) = 5.22 ± 0.01 eV. It becomes 5.22 + (−3.38) = 1.84 eV when Br-rich and 5.22 + (−2.53) = 2.69 eV when Br-poor.

##### Charge 0, another start, from the atoms of charge −1

VASP printed this energy after each step of the relaxation, in eV, and then these last iterations.

```
   1 F= -.10464428E+04 E0= -.10464417E+04  d E =-.218257E-02  mag=    -4.0010
   1 F= -.10465005E+04 E0= -.10465003E+04  d E =-.104650E+04  mag=    -4.0000
   2 F= -.10465323E+04 E0= -.10465323E+04  d E =-.104653E+04  mag=    -4.0000
   3 F= -.10465419E+04 E0= -.10465419E+04  d E =-.104654E+04  mag=    -4.0000
   4 F= -.10465451E+04 E0= -.10465451E+04  d E =-.104655E+04  mag=    -4.0000
   5 F= -.10465458E+04 E0= -.10465458E+04  d E =-.104655E+04  mag=    -4.0000
   6 F= -.10465457E+04 E0= -.10465457E+04  d E =-.104655E+04  mag=    -4.0000
   7 F= -.10465513E+04 E0= -.10465513E+04  d E =-.104655E+04  mag=    -4.0000
   8 F= -.10465521E+04 E0= -.10465520E+04  d E =-.104655E+04  mag=    -4.0000
   9 F= -.10465529E+04 E0= -.10465529E+04  d E =-.104655E+04  mag=    -4.0000
  10 F= -.10465528E+04 E0= -.10465528E+04  d E =-.104655E+04  mag=    -4.0000
  11 F= -.10465544E+04 E0= -.10465544E+04  d E =-.104655E+04  mag=    -4.0000
  12 F= -.10465524E+04 E0= -.10465524E+04  d E =-.104655E+04  mag=    -4.0000
  13 F= -.10465551E+04 E0= -.10465551E+04  d E =-.104656E+04  mag=    -4.0000
   1 F= -.10465556E+04 E0= -.10465556E+04  d E =-.611207E-05  mag=    -4.0000

       N       E                     dE             d eps       ncg     rms          rms(c)
...
DAV:   2    -0.104658881326E+04    0.14827E-01   -0.12579E-01  1230   0.805E-01    0.143E+00
DAV:   3    -0.104656368130E+04    0.25132E-01   -0.34782E-02  1275   0.369E-01    0.756E-01
DAV:   4    -0.104655546529E+04    0.82160E-02   -0.38171E-02  1170   0.339E-01    0.352E-01
DAV:   5    -0.104655592830E+04   -0.46301E-03   -0.12602E-02  1365   0.185E-01    0.351E-01
DAV:   6    -0.104655559948E+04    0.32882E-03   -0.15038E-03  1020   0.706E-02    0.240E-01
DAV:   7    -0.104655563023E+04   -0.30746E-04   -0.85526E-04  1110   0.576E-02
   1 F= -.10465556E+04 E0= -.10465556E+04  d E =-.611207E-05  mag=    -4.0000

  free  energy   TOTEN  =     -1046.55563023 eV
  energy  without entropy=    -1046.55562412  energy(sigma->0) =    -1046.55562717
```

It has 3 holes more than the nominal charges would give. It started from an earlier relaxed structure of charge −1, whose atoms had ended in other places. In 15 steps F fell by 0.11 eV, E0 ended at −1046.5556 eV, and the largest force ended at 0.026 eV/Å. The cell's moment is −4.00 μB, against 0.00 without the defect. The relaxation and the second sampling of k took 12 min of wall time on 60 CPU cores.

Its atoms are Li 1 to 16, Fe 17 to 23, Br 24 to 79 and Sn 80 to 83. These are the relaxed atoms nearest to the defect, and any others that moved far, with the moments that VASP found in their spheres.

| Atom | From the defect (Å) | Offset x, y, z (Å) | Moved (Å) | Moment (μB) |
|---|---|---|---|---|
| Br64 | 2.37 | −1.05 2.10 −0.33 | 0.32 | 0.42 |
| Br79 | 2.43 | 1.23 −2.03 0.52 | 0.42 | −0.12 |
| Br61 | 2.45 | 1.11 −0.65 −2.09 | 0.30 | −0.40 |
| Br26 | 2.53 | −1.25 0.44 2.16 | 0.34 | 0.42 |
| Br49 | 2.83 | −2.40 −1.36 −0.66 | 0.29 | 0.28 |
| Br24 | 2.90 | 2.44 1.24 0.94 | 0.35 | 0.32 |
| Li11 | 3.29 | 0.00 1.72 −2.80 | 0.35 | 0.00 |
| Li4 | 3.66 | −3.22 0.97 −1.44 | 0.11 | 0.00 |
| Li12 | 3.68 | 3.24 0.84 −1.53 | 0.09 | 0.00 |
| Li5 | 3.79 | −0.02 −1.97 3.24 | 0.13 | 0.00 |
| Fe20 | 3.80 | 3.25 −1.04 1.68 | 0.15 | 4.02 |
| Fe23 | 3.81 | −3.26 −1.06 1.66 | 0.15 | 4.02 |
| Br62 | 4.48 | 2.18 3.16 −2.31 | 0.11 | 0.00 |
| Br31 | 4.51 | −2.17 0.67 −3.89 | 0.10 | 0.01 |

These pairs are much closer than any of their kind in the perfect crystal: Br–Br at 2.95 Å.

VASP's levels round the last filled one were these, in eV.

```
 spin component 1
 k-point     1 :       0.2300   -0.2300    0.3330
  band No.  band energies     occupation
    253      -0.1255      1.00000
    254      -0.0969      1.00000
    255      -0.0719      1.00000
    256      -0.0574      1.00000
    257      -0.0198      1.00000
    258       0.0055      1.00000
    259       0.9508      0.00000
    260       1.7603      0.00000
    261       1.7908      0.00000
    262       1.8158      0.00000
    263       1.8306      0.00000
    264       1.8452      0.00000
 spin component 2
 k-point     1 :       0.2300   -0.2300    0.3330
  band No.  band energies     occupation
    257      -0.0961      1.00000
    258      -0.0681      1.00000
    259      -0.0637      1.00000
    260      -0.0385      1.00000
    261       0.0130      1.00000
    262       0.1368      0.99995
    263       0.2465      0.00005
    264       0.9015      0.00000
    265       1.8964      0.00000
    266       1.9210      0.00000
    267       1.9516      0.00000
    268       1.9849      0.00000
```

The mean potential at the atoms differs from the perfect cell's so that +0.101 eV is added to each, and the perfect cell's highest filled level, 0.039 eV, is taken away. The shares are from VASP's projections on the atoms.

| Spin | Band | Level (eV) | Filling | Atoms spanned | Largest shares |
|---|---|---|---|---|---|
| up | 258 | 0.07 | 1.00 | 25.8 | Br70 9%, Br67 7%, Br49 7% |
| up | 259 | 1.01 | 0.00 | 2.3 | Br61 55%, Br79 35% |
| down | 262 | 0.20 | 1.00 | 9.1 | Br49 25%, Br24 16%, Br64 8% |
| down | 263 | 0.31 | 0.00 | 8.1 | Br24 25%, Br49 19%, Br36 8% |
| down | 264 | 0.96 | 0.00 | 2.9 | Br64 47%, Br26 34%, Fe23 5% |

E_defect − E_perfect = −1046.5556 − (−1065.0912) = 18.536 eV.

With the second sampling of k the same atoms gave this.

```
   1 F= -.10465837E+04 E0= -.10465837E+04  d E =-.119728E-03  mag=    -2.0012
```

There the difference is −1046.5837 − (−1065.1392) = 18.556 eV. The error bar is √(0.020² + 0.000²), which is rounded to 0.02 eV.

Against the pure elements, with E_F = 0, E_f = 18.536 + (−12.580) = 5.96 ± 0.02 eV. It becomes 5.96 + (−3.38) = 2.57 eV when Br-rich and 5.96 + (−2.53) = 3.43 eV when Br-poor. The first start shown for this charge has a formation energy lower by 0.731 eV, and that one counts.

##### Charge −1, from the atoms of charge 0

VASP printed this energy after each step of the relaxation, in eV, and then these last iterations.

```
   1 F= -.10466273E+04 E0= -.10466273E+04  d E =-.380376E-26  mag=    -4.9999
   1 F= -.10467841E+04 E0= -.10467841E+04  d E =-.104678E+04  mag=    -5.0000
   2 F= -.10468264E+04 E0= -.10468264E+04  d E =-.104683E+04  mag=    -5.0001
   3 F= -.10468421E+04 E0= -.10468421E+04  d E =-.104684E+04  mag=    -5.0000
   4 F= -.10468474E+04 E0= -.10468474E+04  d E =-.104685E+04  mag=    -4.9999
   5 F= -.10468426E+04 E0= -.10468426E+04  d E =-.104684E+04  mag=    -5.0001
   6 F= -.10468504E+04 E0= -.10468504E+04  d E =-.104685E+04  mag=    -4.9999
   7 F= -.10468478E+04 E0= -.10468478E+04  d E =-.104685E+04  mag=    -5.0000
   8 F= -.10468530E+04 E0= -.10468530E+04  d E =-.104685E+04  mag=    -4.9999
   9 F= -.10468520E+04 E0= -.10468520E+04  d E =-.104685E+04  mag=    -4.9999
  10 F= -.10468530E+04 E0= -.10468530E+04  d E =-.104685E+04  mag=    -5.0000
  11 F= -.10468496E+04 E0= -.10468496E+04  d E =-.104685E+04  mag=    -5.0000
  12 F= -.10468542E+04 E0= -.10468542E+04  d E =-.104685E+04  mag=    -5.0000
   1 F= -.10468548E+04 E0= -.10468548E+04  d E =-.137589E-12  mag=    -5.0000

       N       E                     dE             d eps       ncg     rms          rms(c)
DAV:   1    -0.104697743864E+04   -0.10470E+04   -0.43560E+00  1140   0.344E+00    0.451E+00
DAV:   2    -0.104693472925E+04    0.42709E-01   -0.27906E-01  1200   0.123E+00    0.236E+00
DAV:   3    -0.104687121261E+04    0.63517E-01   -0.90913E-02  1350   0.583E-01    0.115E+00
DAV:   4    -0.104685387774E+04    0.17335E-01   -0.96352E-02  1185   0.518E-01    0.498E-01
DAV:   5    -0.104685479929E+04   -0.92155E-03   -0.19845E-02  1455   0.254E-01    0.455E-01
DAV:   6    -0.104685482960E+04   -0.30302E-04   -0.11206E-03  1170   0.781E-02
   1 F= -.10468548E+04 E0= -.10468548E+04  d E =-.137589E-12  mag=    -5.0000

  free  energy   TOTEN  =     -1046.85482960 eV
  energy  without entropy=    -1046.85482960  energy(sigma->0) =    -1046.85482960
```

It has 2 holes more than the nominal charges would give. It started from an earlier relaxed structure of charge 0, whose atoms had ended in other places. In 14 steps F fell by 0.23 eV, E0 ended at −1046.8548 eV, and the largest force ended at 0.057 eV/Å. The cell's moment is −5.00 μB, against 0.00 without the defect. The relaxation and the second sampling of k took 15 min of wall time on 60 CPU cores.

Its atoms are Li 1 to 16, Fe 17 to 23, Br 24 to 79 and Sn 80 to 83. These are the relaxed atoms nearest to the defect, and any others that moved far, with the moments that VASP found in their spheres.

| Atom | From the defect (Å) | Offset x, y, z (Å) | Moved (Å) | Moment (μB) |
|---|---|---|---|---|
| Br64 | 1.90 | −0.59 1.60 −0.84 | 0.71 | 0.00 |
| Br61 | 2.00 | 0.65 −0.04 −1.89 | 0.60 | 0.00 |
| Br26 | 2.80 | −1.25 0.21 2.50 | 0.16 | 0.16 |
| Br79 | 2.82 | 1.24 −2.36 0.93 | 0.16 | 0.16 |
| Br24 | 2.83 | 2.33 1.19 1.10 | 0.28 | 0.12 |
| Br49 | 2.85 | −2.33 −1.54 −0.56 | 0.29 | 0.13 |
| Fe20 | 3.74 | 3.12 −1.07 1.78 | 0.16 | 4.03 |
| Li5 | 3.75 | −0.02 −1.98 3.19 | 0.16 | 0.00 |
| Fe23 | 3.75 | −3.13 −1.13 1.74 | 0.14 | 4.03 |
| Li4 | 3.77 | −3.38 0.53 −1.59 | 0.43 | 0.00 |
| Li12 | 3.79 | 3.40 1.16 −1.20 | 0.42 | 0.00 |
| Li11 | 4.04 | 0.01 2.12 −3.44 | 0.39 | 0.00 |
| Br77 | 4.58 | 4.36 −1.28 −0.60 | 0.08 | 0.17 |
| Br52 | 4.58 | −4.36 1.11 0.86 | 0.08 | 0.17 |

These pairs are much closer than any of their kind in the perfect crystal: Br–Br at 2.31 Å.

VASP's levels round the last filled one were these, in eV.

```
 spin component 1
 k-point     1 :       0.2300   -0.2300    0.3330
  band No.  band energies     occupation
    253       0.1413      1.00000
    254       0.2720      1.00000
    255       0.3059      1.00000
    256       0.3278      1.00000
    257       0.3701      1.00000
    258       0.4582      1.00000
    259       1.5776      0.00000
    260       1.6433      0.00000
    261       1.6732      0.00000
    262       1.6938      0.00000
    263       1.7164      0.00000
    264       1.7310      0.00000
 spin component 2
 k-point     1 :       0.2300   -0.2300    0.3330
  band No.  band energies     occupation
    258       0.0988      1.00000
    259       0.1196      1.00000
    260       0.1690      1.00000
    261       0.3449      1.00000
    262       0.4735      1.00000
    263       0.5341      1.00000
    264       1.5964      0.00000
    265       2.1194      0.00000
    266       2.1276      0.00000
    267       2.1978      0.00000
    268       2.2089      0.00000
    269       2.2736      0.00000
```

The mean potential at the atoms differs from the perfect cell's so that +0.074 eV is added to each, and the perfect cell's highest filled level, 0.039 eV, is taken away. The shares are from VASP's projections on the atoms.

| Spin | Band | Level (eV) | Filling | Atoms spanned | Largest shares |
|---|---|---|---|---|---|
| up | 253 | 0.18 | 1.00 | 15.9 | Br42 11%, Br67 10%, Br79 10% |
| up | 254 | 0.31 | 1.00 | 9.7 | Br24 21%, Br49 13%, Br39 11% |
| up | 255 | 0.34 | 1.00 | 8.2 | Br24 27%, Br49 13%, Br79 12% |
| up | 256 | 0.36 | 1.00 | 8.6 | Br26 22%, Br79 17%, Br24 10% |
| up | 257 | 0.41 | 1.00 | 5.1 | Br49 36%, Br26 23%, Br70 6% |
| up | 258 | 0.49 | 1.00 | 10.1 | Br26 15%, Br79 14%, Br39 12% |
| up | 259 | 1.61 | 0.00 | 3 | Br61 41%, Br64 40%, Fe21 8% |
| up | 260 | 1.68 | 0.00 | 5.2 | Fe21 29%, Fe18 21%, Fe19 18% |
| up | 261 | 1.71 | 0.00 | 4.6 | Fe21 31%, Fe19 22%, Fe18 20% |
| down | 258 | 0.13 | 1.00 | 15.3 | Br39 14%, Br42 11%, Br24 11% |
| down | 259 | 0.16 | 1.00 | 14 | Br70 16%, Br67 11%, Br49 10% |
| down | 260 | 0.20 | 1.00 | 14.8 | Br49 11%, Br67 11%, Br42 10% |
| down | 261 | 0.38 | 1.00 | 12.2 | Br49 12%, Br24 12%, Br79 11% |
| down | 262 | 0.51 | 1.00 | 6.2 | Br79 26%, Br24 25%, Br26 12% |
| down | 263 | 0.57 | 1.00 | 6 | Br49 27%, Br26 26%, Br24 10% |
| down | 264 | 1.63 | 0.00 | 2.2 | Br64 48%, Br61 48% |

VASP's potentials at the atoms were these, in eV.

```
       1 -30.2595       2 -30.1115       3 -29.9517       4 -29.9930       5 -29.6805
       6 -29.7179       7 -29.9760       8 -30.1864       9 -30.2309      10 -30.1128
      11 -30.2711      12 -29.9969      13 -29.5936      14 -29.7050      15 -29.9844
      16 -30.2173      17 -55.8591      18 -56.1807      19 -56.1760      20 -55.4981
      21 -56.2171      22 -56.1617      23 -55.4736      24 -67.8515      25 -68.6502
      26 -67.9264      27 -68.8449      28 -68.6816      29 -68.8230      30 -68.8900
      31 -68.8570      32 -68.9257      33 -68.3207      34 -68.8354      35 -69.1228
      36 -68.3246      37 -69.1133      38 -69.0932      39 -67.9597      40 -69.1150
      41 -68.6386      42 -68.1550      43 -68.6665      44 -68.6219      45 -68.7224
      46 -68.6636      47 -68.6393      48 -68.6910      49 -67.8206      50 -68.6423
      51 -68.4872      52 -68.6759      53 -68.7065      54 -68.4807      55 -68.8732
      56 -68.6994      57 -68.9274      58 -68.8742      59 -68.8266      60 -68.8469
      61 -70.4696      62 -68.8761      63 -69.0963      64 -70.4290      65 -69.0807
      66 -69.1212      67 -68.1513      68 -69.1133      69 -68.6774      70 -67.9286
      71 -68.7311      72 -68.6902      73 -68.7510      74 -68.7093      75 -68.6590
      76 -68.7844      77 -68.6778      78 -68.6335      79 -67.9593      80-112.1193
      81-111.9414      82-112.1409      83-111.9891
```

The point-charge model gives +0.206 eV for the images. Beyond 5.90 Å the 57 far atoms' potentials differ from the model's by +0.033 V, with a scatter of 0.169 V. So E_corr = 0.206 − (−1)(0.033) = +0.239 eV.

E_defect − E_perfect = −1046.8548 − (−1065.0912) = 18.236 eV.

With the second sampling of k the same atoms gave this.

```
   1 F= -.10468886E+04 E0= -.10468886E+04  d E =-.105360E-17  mag=    -5.0000
```

There the difference is −1046.8886 − (−1065.1392) = 18.251 eV. The error bar is √(0.014² + 0.169² + 0.001²), which is rounded to 0.17 eV.

Against the pure elements, with E_F = 0, E_f = 18.236 + (0.239) + (−12.580) + (−1)(0.099) = 5.80 ± 0.17 eV. It becomes 5.80 + (−3.38) = 2.41 eV when Br-rich and 5.80 + (−2.53) = 3.27 eV when Br-poor.

##### Charge −1, another start

VASP printed this energy after each step of the relaxation, in eV, and then these last iterations.

```
   1 F= -.10454733E+04 E0= -.10454733E+04  d E =-.105390E-18  mag=    -2.9995
   1 F= -.10460053E+04 E0= -.10460053E+04  d E =-.104601E+04  mag=    -6.9986
   2 F= -.10461365E+04 E0= -.10461365E+04  d E =-.104614E+04  mag=    -7.0016
   3 F= -.10461882E+04 E0= -.10461882E+04  d E =-.104619E+04  mag=    -7.0010
   4 F= -.10462081E+04 E0= -.10462081E+04  d E =-.104621E+04  mag=    -6.9996
   5 F= -.10462258E+04 E0= -.10462258E+04  d E =-.104623E+04  mag=    -7.0001
   6 F= -.10462337E+04 E0= -.10462337E+04  d E =-.104623E+04  mag=    -7.0011
   7 F= -.10462349E+04 E0= -.10462349E+04  d E =-.104623E+04  mag=    -6.9996
   8 F= -.10462403E+04 E0= -.10462403E+04  d E =-.104624E+04  mag=    -6.9999
   9 F= -.10462406E+04 E0= -.10462406E+04  d E =-.104624E+04  mag=    -7.0002
  10 F= -.10462438E+04 E0= -.10462438E+04  d E =-.104624E+04  mag=    -6.9999
  11 F= -.10462443E+04 E0= -.10462443E+04  d E =-.104624E+04  mag=    -7.0003
  12 F= -.10462456E+04 E0= -.10462456E+04  d E =-.104625E+04  mag=    -7.0003
  13 F= -.10462463E+04 E0= -.10462463E+04  d E =-.104625E+04  mag=    -7.0002
  14 F= -.10462472E+04 E0= -.10462472E+04  d E =-.104625E+04  mag=    -6.9999
   1 F= -.10462474E+04 E0= -.10462474E+04  d E =-.209069E-13  mag=    -7.0000

       N       E                     dE             d eps       ncg     rms          rms(c)
...
DAV:   4    -0.104624927649E+04    0.40741E-01   -0.17217E-01  1200   0.702E-01    0.653E-01
DAV:   5    -0.104624955926E+04   -0.28277E-03   -0.50583E-02  1440   0.412E-01    0.568E-01
DAV:   6    -0.104624904243E+04    0.51683E-03   -0.31323E-03  1455   0.162E-01    0.305E-01
DAV:   7    -0.104624784428E+04    0.11982E-02   -0.19827E-03  1170   0.107E-01    0.192E-01
DAV:   8    -0.104624740931E+04    0.43497E-03   -0.18473E-03  1185   0.945E-02    0.786E-02
DAV:   9    -0.104624738358E+04    0.25727E-04   -0.55258E-04   885   0.501E-02
   1 F= -.10462474E+04 E0= -.10462474E+04  d E =-.209069E-13  mag=    -7.0000

  free  energy   TOTEN  =     -1046.24738358 eV
  energy  without entropy=    -1046.24738358  energy(sigma->0) =    -1046.24738358
```

It has 2 holes more than the nominal charges would give. It started from the perfect crystal's positions, with the bonds round one or two ions bent to hold the extra charge, slightly shaken. In 16 steps F fell by 0.77 eV, E0 ended at −1046.2474 eV, and the largest force ended at 0.041 eV/Å. The cell's moment is −7.00 μB, against 0.00 without the defect. The relaxation and the second sampling of k took 16 min of wall time on 60 CPU cores.

Its atoms are Li 1 to 16, Fe 17 to 23, Br 24 to 79 and Sn 80 to 83. These are the relaxed atoms nearest to the defect, and any others that moved far, with the moments that VASP found in their spheres.

| Atom | From the defect (Å) | Offset x, y, z (Å) | Moved (Å) | Moment (μB) |
|---|---|---|---|---|
| Br64 | 2.42 | −1.13 2.11 −0.35 | 0.32 | −0.39 |
| Br61 | 2.43 | 1.14 −0.64 −2.05 | 0.33 | −0.39 |
| Br26 | 2.52 | −1.26 0.46 2.14 | 0.36 | −0.18 |
| Br79 | 2.52 | 1.26 −2.11 0.56 | 0.35 | −0.18 |
| Br49 | 2.82 | −2.33 −1.44 −0.67 | 0.25 | 0.15 |
| Br24 | 2.82 | 2.34 1.24 0.99 | 0.26 | 0.15 |
| Li11 | 3.18 | 0.01 1.66 −2.71 | 0.47 | 0.00 |
| Li4 | 3.63 | −3.22 0.84 −1.44 | 0.13 | 0.00 |
| Li12 | 3.64 | 3.24 0.89 −1.40 | 0.14 | 0.00 |
| Li5 | 3.68 | 0.00 −1.93 3.13 | 0.23 | 0.00 |
| Fe23 | 3.73 | −3.20 −1.09 1.57 | 0.23 | 4.03 |
| Fe20 | 3.75 | 3.22 −0.93 1.69 | 0.23 | 4.03 |
| Br62 | 4.49 | 2.18 3.17 −2.31 | 0.11 | −0.01 |
| Br31 | 4.51 | −2.15 0.65 −3.91 | 0.10 | 0.00 |

VASP's levels round the last filled one were these, in eV.

```
 spin component 1
 k-point     1 :       0.2300   -0.2300    0.3330
  band No.  band energies     occupation
    252       0.0220      1.00000
    253       0.0612      1.00000
    254       0.1726      1.00000
    255       0.2177      1.00000
    256       0.2300      1.00000
    257       0.3087      1.00000
    258       1.0127      0.00000
    259       1.0436      0.00000
    260       1.6659      0.00000
    261       1.6949      0.00000
    262       1.7198      0.00000
    263       1.7347      0.00000
 spin component 2
 k-point     1 :       0.2300   -0.2300    0.3330
  band No.  band energies     occupation
    259       0.0107      1.00000
    260       0.0362      1.00000
    261       0.0532      1.00000
    262       0.1182      1.00000
    263       0.2461      1.00000
    264       0.3445      1.00000
    265       2.0460      0.00000
    266       2.0697      0.00000
    267       2.0933      0.00000
    268       2.1337      0.00000
    269       2.1712      0.00000
    270       2.2221      0.00000
```

The mean potential at the atoms differs from the perfect cell's so that +0.082 eV is added to each, and the perfect cell's highest filled level, 0.039 eV, is taken away. The shares are from VASP's projections on the atoms.

| Spin | Band | Level (eV) | Filling | Atoms spanned | Largest shares |
|---|---|---|---|---|---|
| up | 253 | 0.10 | 1.00 | 13.1 | Br64 20%, Br61 12%, Br49 9% |
| up | 254 | 0.22 | 1.00 | 11.6 | Br24 19%, Br39 13%, Fe20 10% |
| up | 255 | 0.26 | 1.00 | 12.6 | Br49 17%, Br70 11%, Br24 10% |
| up | 256 | 0.27 | 1.00 | 6.1 | Br49 31%, Br24 24%, Br26 5% |
| up | 257 | 0.35 | 1.00 | 8.2 | Br24 25%, Br49 21%, Br54 5% |
| up | 258 | 1.06 | 0.00 | 2.7 | Br61 49%, Br79 35%, Br64 3% |
| up | 259 | 1.09 | 0.00 | 2.7 | Br64 49%, Br26 36%, Br61 3% |
| up | 260 | 1.71 | 0.00 | 5.1 | Fe19 27%, Fe18 20%, Fe21 20% |
| down | 262 | 0.16 | 1.00 | 18.2 | Br49 10%, Br24 9%, Br67 8% |
| down | 263 | 0.29 | 1.00 | 7.3 | Br49 25%, Br24 23%, Br26 9% |
| down | 264 | 0.39 | 1.00 | 7.1 | Br24 26%, Br49 24%, Br54 6% |
| down | 265 | 2.09 | 0.00 | 2.4 | Fe17 61%, Fe20 17%, Fe23 12% |

VASP's potentials at the atoms were these, in eV.

```
       1 -30.2274       2 -30.0703       3 -29.8738       4 -29.7860       5 -30.2716
       6 -29.8901       7 -30.0444       8 -30.2484       9 -30.2245      10 -30.0587
      11 -30.2041      12 -29.7968      13 -29.9067      14 -29.8909      15 -30.0559
      16 -30.2236      17 -55.8682      18 -56.1606      19 -56.1849      20 -55.7560
      21 -56.1602      22 -56.1593      23 -55.7467      24 -68.0176      25 -68.6301
      26 -68.9124      27 -68.7983      28 -68.6466      29 -68.7698      30 -68.7574
      31 -68.7665      32 -68.7499      33 -68.3580      34 -68.7499      35 -69.0722
      36 -68.3612      37 -69.0756      38 -69.0624      39 -68.1534      40 -69.0735
      41 -68.7404      42 -68.3999      43 -68.7545      44 -68.7256      45 -68.7707
      46 -68.7534      47 -68.6469      48 -68.7561      49 -68.0164      50 -68.6608
      51 -68.7001      52 -68.8141      53 -68.6309      54 -68.7017      55 -68.7747
      56 -68.6491      57 -68.7610      58 -68.8156      59 -68.7519      60 -68.7899
      61 -68.5993      62 -68.7915      63 -69.0817      64 -68.5736      65 -69.0616
      66 -69.0905      67 -68.4009      68 -69.0659      69 -68.7751      70 -68.1383
      71 -68.7658      72 -68.7555      73 -68.7873      74 -68.7689      75 -68.6388
      76 -68.7890      77 -68.8066      78 -68.6301      79 -68.8943      80-112.0295
      81-112.0290      82-112.0532      83-112.0517
```

The point-charge model gives +0.206 eV for the images. Beyond 5.90 Å the 54 far atoms' potentials differ from the model's by +0.065 V, with a scatter of 0.062 V. So E_corr = 0.206 − (−1)(0.065) = +0.271 eV.

E_defect − E_perfect = −1046.2474 − (−1065.0912) = 18.844 eV.

With the second sampling of k the same atoms gave this.

```
   1 F= -.10462981E+04 E0= -.10462981E+04  d E =-.507783E-27  mag=    -7.0001
```

There the difference is −1046.2981 − (−1065.1392) = 18.841 eV. The error bar is √(0.003² + 0.062² + 0.001²), which is rounded to 0.06 eV.

Against the pure elements, with E_F = 0, E_f = 18.844 + (0.271) + (−12.580) + (−1)(0.099) = 6.44 ± 0.06 eV. It becomes 6.44 + (−3.38) = 3.05 eV when Br-rich and 6.44 + (−2.53) = 3.91 eV when Br-poor. The first start shown for this charge has a formation energy lower by 0.639 eV, and that one counts.

##### Charge −2

VASP printed this energy after each step of the relaxation, in eV, and then these last iterations.

```
   1 F= -.10444957E+04 E0= -.10444955E+04  d E =-.487243E-03  mag=    -3.9949
   1 F= -.10452056E+04 E0= -.10452056E+04  d E =-.104521E+04  mag=   -16.0006
   2 F= -.10454701E+04 E0= -.10454701E+04  d E =-.104547E+04  mag=   -15.9980
   3 F= -.10456197E+04 E0= -.10456197E+04  d E =-.104562E+04  mag=   -15.9988
   4 F= -.10457419E+04 E0= -.10457419E+04  d E =-.104574E+04  mag=   -16.0001
   5 F= -.10458372E+04 E0= -.10458372E+04  d E =-.104584E+04  mag=   -15.9999
   6 F= -.10458382E+04 E0= -.10458382E+04  d E =-.104584E+04  mag=   -15.9996
   7 F= -.10458942E+04 E0= -.10458942E+04  d E =-.104589E+04  mag=   -16.0006
   8 F= -.10459016E+04 E0= -.10459016E+04  d E =-.104590E+04  mag=   -16.0008
   9 F= -.10459044E+04 E0= -.10459044E+04  d E =-.104590E+04  mag=   -16.0009
  10 F= -.10459046E+04 E0= -.10459046E+04  d E =-.104590E+04  mag=   -15.9995
  11 F= -.10459069E+04 E0= -.10459069E+04  d E =-.104591E+04  mag=   -16.0001
  12 F= -.10458927E+04 E0= -.10458927E+04  d E =-.104589E+04  mag=   -16.0004
  13 F= -.10459077E+04 E0= -.10459077E+04  d E =-.104591E+04  mag=   -15.9999
  14 F= -.10459078E+04 E0= -.10459078E+04  d E =-.104591E+04  mag=   -15.9999
  15 F= -.10459084E+04 E0= -.10459084E+04  d E =-.104591E+04  mag=   -16.0001
   1 F= -.10459086E+04 E0= -.10459086E+04  d E =-.199845E-19  mag=   -16.0000

       N       E                     dE             d eps       ncg     rms          rms(c)
...
DAV:   3    -0.104592389949E+04    0.44810E-01   -0.55845E-02  1260   0.460E-01    0.937E-01
DAV:   4    -0.104590914913E+04    0.14750E-01   -0.70713E-02  1185   0.432E-01    0.378E-01
DAV:   5    -0.104590957930E+04   -0.43016E-03   -0.17392E-02  1380   0.233E-01    0.364E-01
DAV:   6    -0.104590933203E+04    0.24727E-03   -0.82762E-04  1095   0.890E-02    0.184E-01
DAV:   7    -0.104590870691E+04    0.62513E-03   -0.10565E-03  1080   0.816E-02    0.920E-02
DAV:   8    -0.104590860160E+04    0.10531E-03   -0.76562E-04  1110   0.579E-02
   1 F= -.10459086E+04 E0= -.10459086E+04  d E =-.199845E-19  mag=   -16.0000

  free  energy   TOTEN  =     -1045.90860160 eV
  energy  without entropy=    -1045.90860160  energy(sigma->0) =    -1045.90860160
```

It has 1 hole more than the nominal charges would give. It started from the perfect crystal's positions, with the bonds round one or two ions bent to hold the extra charge, slightly shaken. In 17 steps F fell by 1.41 eV, E0 ended at −1045.9086 eV, and the largest force ended at 0.017 eV/Å. The cell's moment is −16.00 μB, against 0.00 without the defect. The relaxation and the second sampling of k took 18 min of wall time on 60 CPU cores.

Its atoms are Li 1 to 16, Fe 17 to 23, Br 24 to 79 and Sn 80 to 83. These are the relaxed atoms nearest to the defect, and any others that moved far, with the moments that VASP found in their spheres.

| Atom | From the defect (Å) | Offset x, y, z (Å) | Moved (Å) | Moment (μB) |
|---|---|---|---|---|
| Br61 | 2.27 | 0.83 −0.13 −2.11 | 0.34 | −0.36 |
| Br64 | 2.28 | −0.83 1.95 −0.83 | 0.33 | −0.36 |
| Br24 | 2.76 | 2.27 1.14 1.08 | 0.21 | 0.13 |
| Br49 | 2.78 | −2.28 −1.50 −0.54 | 0.23 | 0.14 |
| Br26 | 2.81 | −1.24 0.21 2.51 | 0.16 | 0.15 |
| Br79 | 2.86 | 1.25 −2.39 0.93 | 0.19 | 0.15 |
| Li4 | 3.50 | −3.10 0.75 −1.45 | 0.26 | 0.00 |
| Li12 | 3.51 | 3.11 0.94 −1.33 | 0.26 | 0.00 |
| Li5 | 3.71 | −0.01 −1.97 3.15 | 0.20 | 0.00 |
| Fe23 | 3.72 | −3.11 −1.11 1.72 | 0.17 | 4.02 |
| Fe20 | 3.72 | 3.11 −1.06 1.76 | 0.18 | 4.02 |
| Li11 | 3.78 | 0.00 1.98 −3.22 | 0.13 | 0.00 |
| Br77 | 4.63 | 4.39 −1.32 −0.60 | 0.03 | −0.03 |
| Br52 | 4.63 | −4.40 1.13 0.90 | 0.02 | −0.03 |

On the way, 1 of the magnetic ions' moments turned over, so this energy also has that change of spin order in it.

These pairs are much closer than any of their kind in the perfect crystal: Br–Br at 2.95 Å.

VASP's levels round the last filled one were these, in eV.

```
 spin component 1
 k-point     1 :       0.2300   -0.2300    0.3330
  band No.  band energies     occupation
    248       0.2775      1.00000
    249       0.3104      1.00000
    250       0.3732      1.00000
    251       0.4009      1.00000
    252       0.4451      1.00000
    253       0.5314      1.00000
    254       1.5159      0.00000
    255       1.5498      0.00000
    256       1.5629      0.00000
    257       1.5850      0.00000
    258       1.6000      0.00000
    259       1.6201      0.00000
 spin component 2
 k-point     1 :       0.2300   -0.2300    0.3330
  band No.  band energies     occupation
    264       0.1407      1.00000
    265       0.2214      1.00000
    266       0.3716      1.00000
    267       0.4399      1.00000
    268       0.5245      1.00000
    269       0.6216      1.00000
    270       2.3543      0.00000
    271       2.3933      0.00000
    272       2.4074      0.00000
    273       2.4421      0.00000
    274       2.4582      0.00000
    275       2.4900      0.00000
```

The mean potential at the atoms differs from the perfect cell's so that +0.065 eV is added to each, and the perfect cell's highest filled level, 0.039 eV, is taken away. The shares are from VASP's projections on the atoms.

| Spin | Band | Level (eV) | Filling | Atoms spanned | Largest shares |
|---|---|---|---|---|---|
| up | 248 | 0.30 | 1.00 | 13 | Br61 13%, Br79 12%, Br24 11% |
| up | 249 | 0.34 | 1.00 | 7.1 | Br24 26%, Br79 19%, Fe20 12% |
| up | 250 | 0.40 | 1.00 | 7.8 | Br49 25%, Br26 16%, Fe23 12% |
| up | 251 | 0.43 | 1.00 | 8.2 | Br24 23%, Br79 19%, Br26 9% |
| up | 252 | 0.47 | 1.00 | 6.3 | Br49 29%, Br26 22%, Br24 11% |
| up | 253 | 0.56 | 1.00 | 9 | Br49 20%, Br24 19%, Br26 12% |
| up | 254 | 1.54 | 0.00 | 5.1 | Fe21 28%, Fe19 21%, Fe22 19% |
| up | 255 | 1.58 | 0.00 | 4.7 | Fe21 29%, Fe19 24%, Fe22 19% |
| up | 256 | 1.59 | 0.00 | 4.8 | Fe21 31%, Fe19 24%, Fe18 18% |
| up | 257 | 1.61 | 0.00 | 5.3 | Fe21 28%, Fe22 19%, Fe19 19% |
| up | 258 | 1.63 | 0.00 | 4.7 | Fe19 30%, Fe21 29%, Fe18 14% |
| up | 259 | 1.65 | 0.00 | 5.9 | Fe22 23%, Fe18 22%, Fe21 19% |
| down | 264 | 0.17 | 1.00 | 17 | Br24 14%, Br61 10%, Br49 7% |
| down | 265 | 0.25 | 1.00 | 15.6 | Br49 13%, Br24 12%, Br79 7% |
| down | 266 | 0.40 | 1.00 | 13.3 | Br79 13%, Br26 12%, Br49 9% |
| down | 267 | 0.47 | 1.00 | 2.8 | Br61 42%, Br64 41%, Br24 3% |
| down | 268 | 0.55 | 1.00 | 6 | Br24 29%, Br79 24%, Br26 9% |
| down | 269 | 0.65 | 1.00 | 5 | Br49 33%, Br26 26%, Br24 13% |
| down | 270 | 2.38 | 0.00 | 11.6 | Fe20 21%, Sn82 14%, Sn83 10% |

VASP's potentials at the atoms were these, in eV.

```
       1 -30.3494       2 -30.1481       3 -29.9260       4 -29.8119       5 -29.7264
       6 -29.8221       7 -30.1274       8 -30.3384       9 -30.3384      10 -30.1537
      11 -29.6700      12 -29.8189      13 -29.6449      14 -29.8050      15 -30.1404
      16 -30.3553      17 -55.8106      18 -56.2832      19 -56.3056      20 -55.4934
      21 -56.3240      22 -56.2867      23 -55.4633      24 -67.8310      25 -68.7758
      26 -67.9005      27 -68.8506      28 -68.7899      29 -68.8158      30 -68.9023
      31 -68.7594      32 -68.8542      33 -68.2681      34 -68.7940      35 -69.2360
      36 -68.2660      37 -69.2379      38 -69.2237      39 -67.9736      40 -69.2504
      41 -68.7591      42 -68.1868      43 -68.8012      44 -68.7312      45 -68.8612
      46 -68.7862      47 -68.7956      48 -68.8337      49 -67.7995      50 -68.7907
      51 -68.4609      52 -68.6183      53 -68.7939      54 -68.4475      55 -68.8865
      56 -68.8208      57 -68.8539      58 -68.8823      59 -68.7815      60 -68.8511
      61 -68.2034      62 -68.7869      63 -69.2395      64 -68.1979      65 -69.2150
      66 -69.2476      67 -68.1827      68 -69.2295      69 -68.7960      70 -67.9460
      71 -68.8546      72 -68.7814      73 -68.8903      74 -68.8372      75 -68.8023
      76 -68.8874      77 -68.6289      78 -68.7674      79 -67.9522      80-112.1085
      81-112.0775      82-112.1276      83-112.1235
```

The point-charge model gives +0.825 eV for the images. Beyond 5.90 Å the 57 far atoms' potentials differ from the model's by +0.040 V, with a scatter of 0.152 V. So E_corr = 0.825 − (−2)(0.040) = +0.906 eV.

E_defect − E_perfect = −1045.9086 − (−1065.0912) = 19.183 eV.

With the second sampling of k the same atoms gave this.

```
   1 F= -.10459433E+04 E0= -.10459433E+04  d E =-.151925E-33  mag=   -15.9998
```

There the difference is −1045.9433 − (−1065.1392) = 19.196 eV. The error bar is √(0.013² + 0.305² + 0.000²), which is rounded to 0.31 eV.

Against the pure elements, with E_F = 0, E_f = 19.183 + (0.906) + (−12.580) + (−2)(0.099) = 7.31 ± 0.31 eV. It becomes 7.31 + (−3.38) = 3.93 eV when Br-rich and 7.31 + (−2.53) = 4.78 eV when Br-poor.

##### Its transition levels

Its lowest states cross where E_F = (5.80 − (5.22))/1 = 0.57 eV, from 0 to −1 and E_F = (7.31 − (5.80))/1 = 1.51 eV, from −1 to −2. This leaves out charge −3, for which no run reached a usable energy, and which could add a level or replace one.

#### The Fe interstitial, from void 4

##### Charge +3

VASP printed this energy after each step of the relaxation, in eV, and then these last iterations.

```
   1 F= -.10814549E+04 E0= -.10814549E+04  d E =-.470212E-23  mag=     5.0000
   1 F= -.10821033E+04 E0= -.10821033E+04  d E =-.108210E+04  mag=     5.0000
   2 F= -.10822657E+04 E0= -.10822657E+04  d E =-.108227E+04  mag=     5.0000
   3 F= -.10823185E+04 E0= -.10823185E+04  d E =-.108232E+04  mag=     5.0000
   4 F= -.10823361E+04 E0= -.10823361E+04  d E =-.108234E+04  mag=     5.0000
   5 F= -.10823469E+04 E0= -.10823469E+04  d E =-.108235E+04  mag=     5.0000
   6 F= -.10823345E+04 E0= -.10823345E+04  d E =-.108233E+04  mag=     5.0000
   7 F= -.10823526E+04 E0= -.10823526E+04  d E =-.108235E+04  mag=     5.0000
   8 F= -.10823516E+04 E0= -.10823516E+04  d E =-.108235E+04  mag=     5.0000
   9 F= -.10823548E+04 E0= -.10823548E+04  d E =-.108235E+04  mag=     5.0000
  10 F= -.10823555E+04 E0= -.10823555E+04  d E =-.108236E+04  mag=     5.0000
  11 F= -.10823551E+04 E0= -.10823551E+04  d E =-.108236E+04  mag=     5.0000
  12 F= -.10823562E+04 E0= -.10823562E+04  d E =-.108236E+04  mag=     5.0000
  13 F= -.10823558E+04 E0= -.10823558E+04  d E =-.108236E+04  mag=     5.0000
  14 F= -.10823564E+04 E0= -.10823564E+04  d E =-.108236E+04  mag=     5.0000
   1 F= -.10823572E+04 E0= -.10823572E+04  d E =-.175292E-31  mag=     5.0000

       N       E                     dE             d eps       ncg     rms          rms(c)
DAV:   1    -0.108244293961E+04   -0.10824E+04   -0.29928E+00  1140   0.294E+00    0.373E+00
DAV:   2    -0.108241543175E+04    0.27508E-01   -0.21158E-01  1245   0.107E+00    0.191E+00
DAV:   3    -0.108237057329E+04    0.44858E-01   -0.63938E-02  1290   0.483E-01    0.946E-01
DAV:   4    -0.108235656569E+04    0.14008E-01   -0.71036E-02  1185   0.432E-01    0.393E-01
DAV:   5    -0.108235716567E+04   -0.59998E-03   -0.17942E-02  1455   0.238E-01    0.367E-01
DAV:   6    -0.108235718533E+04   -0.19659E-04   -0.90960E-04  1140   0.819E-02
   1 F= -.10823572E+04 E0= -.10823572E+04  d E =-.175292E-31  mag=     5.0000

  free  energy   TOTEN  =     -1082.35718533 eV
  energy  without entropy=    -1082.35718533  energy(sigma->0) =    -1082.35718533
```

At this charge every ion could keep its nominal one. It started from PET-OMat's structure, slightly shaken. In 16 steps F fell by 0.90 eV, E0 ended at −1082.3572 eV, and the largest force ended at 0.032 eV/Å. The cell's moment is 5.00 μB, against 0.00 without the defect. The relaxation and the second sampling of k took 16 min of wall time on 60 CPU cores.

Its atoms are Li 1 to 16, Fe 17 to 25, Br 26 to 81 and Sn 82 to 85. These are the relaxed atoms nearest to the defect, and any others that moved far, with the moments that VASP found in their spheres.

| Atom | From the defect (Å) | Offset x, y, z (Å) | Moved (Å) | Moment (μB) |
|---|---|---|---|---|
| Fe25 (the defect's) | 0.00 | 0.00 0.00 0.00 |  | 4.01 |
| Br52 | 2.47 | 2.05 −1.19 −0.71 | 0.18 | 0.09 |
| Br78 | 2.54 | −1.12 −0.18 −2.27 | 0.16 | 0.10 |
| Br40 | 2.54 | −1.15 −2.12 0.81 | 0.21 | 0.03 |
| Br41 | 2.55 | 0.95 0.51 2.32 | 0.10 | 0.18 |
| Br81 | 2.63 | −2.05 1.42 0.85 | 0.24 | 0.18 |
| Br79 | 2.64 | 0.98 2.37 −0.65 | 0.19 | 0.18 |
| Li16 | 3.32 | −0.13 −2.81 −1.77 | 0.37 | 0.00 |
| Fe20 | 3.41 | −0.10 2.89 1.80 | 0.16 | 4.03 |
| Br70 | 4.51 | 2.09 −3.26 2.32 | 0.05 | −0.18 |
| Br76 | 4.60 | 2.03 0.82 −4.05 | 0.04 | 0.00 |
| Br80 | 4.63 | −4.40 −1.26 −0.69 | 0.08 | −0.15 |
| Br53 | 4.73 | 4.37 1.62 0.83 | 0.02 | 0.18 |
| Br63 | 4.75 | −2.37 3.47 −2.23 | 0.06 | 0.15 |

VASP's levels round the last filled one were these, in eV.

```
 spin component 1
 k-point     1 :       0.2300   -0.2300    0.3330
  band No.  band energies     occupation
    264       0.0253      1.00000
    265       0.0444      1.00000
    266       0.0560      1.00000
    267       0.0927      1.00000
    268       0.1132      1.00000
    269       0.1440      1.00000
    270       1.7693      0.00000
    271       1.8103      0.00000
    272       1.8371      0.00000
    273       1.8625      0.00000
    274       1.9052      0.00000
    275       1.9477      0.00000
 spin component 2
 k-point     1 :       0.2300   -0.2300    0.3330
  band No.  band energies     occupation
    259       0.0289      1.00000
    260       0.0415      1.00000
    261       0.0648      1.00000
    262       0.0859      1.00000
    263       0.1137      1.00000
    264       0.1466      1.00000
    265       1.3697      0.00000
    266       1.4460      0.00000
    267       1.4540      0.00000
    268       1.4799      0.00000
    269       1.5574      0.00000
    270       1.7772      0.00000
```

The mean potential at the atoms differs from the perfect cell's so that −0.050 eV is added to each, and the perfect cell's highest filled level, 0.039 eV, is taken away. The shares are from VASP's projections on the atoms.

| Spin | Band | Level (eV) | Filling | Atoms spanned | Largest shares |
|---|---|---|---|---|---|
| up | 269 | 0.06 | 1.00 | 30.5 | Br62 7%, Br31 6%, Br34 5% |
| up | 270 | 1.68 | 0.00 | 3.2 | Fe19 51%, Fe23 18%, Fe22 10% |
| up | 271 | 1.72 | 0.00 | 3.5 | Fe19 49%, Fe23 16%, Fe18 10% |
| down | 264 | 0.06 | 1.00 | 27.8 | Br31 8%, Br62 7%, Br32 5% |
| down | 265 | 1.28 | 0.00 | 2.3 | Fe25 64%, Fe20 9%, Fe17 8% |
| down | 266 | 1.36 | 0.00 | 1.6 | Fe25 79%, Fe20 6%, Br52 3% |
| down | 267 | 1.37 | 0.00 | 1.5 | Fe25 80%, Fe20 9% |
| down | 268 | 1.39 | 0.00 | 1.7 | Fe25 76%, Fe20 5%, Br40 5% |
| down | 269 | 1.47 | 0.00 | 2.4 | Fe25 62%, Fe20 11%, Br41 5% |
| down | 270 | 1.69 | 0.00 | 2.3 | Fe20 65%, Fe25 9%, Fe21 8% |

VASP's potentials at the atoms were these, in eV.

```
       1 -29.7437       2 -29.5489       3 -29.5427       4 -29.7993       5 -29.9434
       6 -29.8759       7 -29.7996       8 -29.8193       9 -29.7861      10 -29.4852
      11 -29.5572      12 -29.8213      13 -30.0355      14 -29.7220      15 -29.7568
      16 -30.1128      17 -55.9583      18 -55.8789      19 -56.0875      20 -56.1673
      21 -55.9024      22 -55.8776      23 -56.0018      24 -55.9249      25 -56.4906
      26 -68.9965      27 -68.4915      28 -68.8920      29 -68.2853      30 -68.3309
      31 -68.2817      32 -68.2834      33 -68.3081      34 -68.2976      35 -68.3986
      36 -68.3078      37 -68.8950      38 -68.3895      39 -69.0311      40 -69.2143
      41 -69.1553      42 -68.8332      43 -68.4817      44 -68.6223      45 -68.4669
      46 -68.4828      47 -68.4648      48 -68.4896      49 -68.4841      50 -68.4847
      51 -68.8665      52 -69.1057      53 -68.8795      54 -68.9297      55 -68.3105
      56 -68.9382      57 -68.3223      58 -68.3136      59 -68.3150      60 -68.3237
      61 -68.3243      62 -68.3074      63 -68.3936      64 -68.3376      65 -68.9336
      66 -68.5676      67 -68.7940      68 -68.8258      69 -68.3765      70 -68.9397
      71 -68.7728      72 -68.3604      73 -68.7894      74 -68.7483      75 -68.7876
      76 -68.7563      77 -68.4309      78 -69.0875      79 -69.2328      80 -68.4198
      81 -69.2043      82-111.5089      83-111.6873      84-111.5348      85-112.0018
```

The point-charge model gives +1.857 eV for the images. Beyond 5.90 Å the 47 far atoms' potentials differ from the model's by +0.073 V, with a scatter of 0.161 V. So E_corr = 1.857 − (+3)(0.073) = +1.637 eV.

E_defect − E_perfect = −1082.3572 − (−1065.0912) = −17.266 eV.

With the second sampling of k the same atoms gave this.

```
   1 F= -.10823912E+04 E0= -.10823912E+04  d E =-.278472E-14  mag=     5.0001
```

There the difference is −1082.3912 − (−1065.1392) = −17.252 eV. The error bar is √(0.014² + 0.483² + 0.001²), which is rounded to 0.48 eV.

Against the pure elements, with E_F = 0, E_f = −17.266 + (1.637) − (−12.580) + (+3)(0.099) = −2.75 ± 0.48 eV. It becomes −2.75 − (−3.38) = 0.63 eV when Br-rich and −2.75 − (−2.53) = −0.22 eV when Br-poor.

##### Charge +2

VASP printed this energy after each step of the relaxation, in eV, and then these last iterations.

```
   1 F= -.10810854E+04 E0= -.10810854E+04  d E =-.181789E-22  mag=     3.9999
   1 F= -.10815629E+04 E0= -.10815629E+04  d E =-.108156E+04  mag=     4.0000
   2 F= -.10816574E+04 E0= -.10816574E+04  d E =-.108166E+04  mag=     3.9996
   3 F= -.10817045E+04 E0= -.10817045E+04  d E =-.108170E+04  mag=     4.0004
   4 F= -.10817211E+04 E0= -.10817211E+04  d E =-.108172E+04  mag=     3.9999
   5 F= -.10817348E+04 E0= -.10817348E+04  d E =-.108173E+04  mag=     3.9999
   6 F= -.10817400E+04 E0= -.10817400E+04  d E =-.108174E+04  mag=     4.0000
   7 F= -.10817431E+04 E0= -.10817431E+04  d E =-.108174E+04  mag=     4.0000
   1 F= -.10817450E+04 E0= -.10817450E+04  d E =-.294277E-29  mag=     4.0000

       N       E                     dE             d eps       ncg     rms          rms(c)
DAV:   1    -0.108186800837E+04   -0.10819E+04   -0.38317E+00  1170   0.339E+00    0.433E+00
DAV:   2    -0.108182655903E+04    0.41449E-01   -0.29035E-01  1290   0.137E+00    0.226E+00
DAV:   3    -0.108176366779E+04    0.62891E-01   -0.95324E-02  1290   0.601E-01    0.113E+00
DAV:   4    -0.108174436804E+04    0.19300E-01   -0.95912E-02  1215   0.532E-01    0.534E-01
DAV:   5    -0.108174486015E+04   -0.49210E-03   -0.22355E-02  1530   0.282E-01    0.427E-01
DAV:   6    -0.108174497378E+04   -0.11364E-03   -0.15061E-03  1305   0.101E-01
   1 F= -.10817450E+04 E0= -.10817450E+04  d E =-.294277E-29  mag=     4.0000

  free  energy   TOTEN  =     -1081.74497378 eV
  energy  without entropy=    -1081.74497378  energy(sigma->0) =    -1081.74497378
```

It has 1 electron more than the nominal charges would give. It started from PET-OMat's structure, with the bonds round one or two ions bent to hold the extra charge, slightly shaken. In 9 steps F fell by 0.66 eV, E0 ended at −1081.7450 eV, and the largest force ended at 0.048 eV/Å. The cell's moment is 4.00 μB, against 0.00 without the defect. The relaxation and the second sampling of k took 24 min of wall time on 60 CPU cores.

Its atoms are Li 1 to 16, Fe 17 to 25, Br 26 to 81 and Sn 82 to 85. These are the relaxed atoms nearest to the defect, and any others that moved far, with the moments that VASP found in their spheres.

| Atom | From the defect (Å) | Offset x, y, z (Å) | Moved (Å) | Moment (μB) |
|---|---|---|---|---|
| Fe25 (the defect's) | 0.00 | 0.00 0.00 0.00 |  | 3.66 |
| Br41 | 2.57 | 0.92 0.52 2.34 | 0.06 | 0.13 |
| Br52 | 2.59 | 2.12 −1.29 −0.73 | 0.07 | −0.05 |
| Br78 | 2.59 | −1.13 −0.23 −2.32 | 0.11 | 0.03 |
| Br40 | 2.68 | −1.20 −2.25 0.83 | 0.10 | −0.09 |
| Br79 | 2.72 | 1.01 2.44 −0.64 | 0.08 | 0.15 |
| Br81 | 2.73 | −2.12 1.50 0.85 | 0.13 | 0.15 |
| Li16 | 3.30 | −0.12 −2.80 −1.73 | 0.31 | 0.00 |
| Fe20 | 3.39 | −0.11 2.88 1.79 | 0.18 | 4.03 |
| Br70 | 4.49 | 2.05 −3.25 2.32 | 0.02 | −0.18 |
| Br76 | 4.59 | 2.03 0.79 −4.04 | 0.02 | 0.00 |
| Br80 | 4.62 | −4.39 −1.29 −0.69 | 0.05 | −0.15 |
| Br53 | 4.70 | 4.35 1.59 0.82 | 0.01 | 0.17 |
| Br63 | 4.73 | −2.35 3.44 −2.24 | 0.03 | 0.15 |

VASP's levels round the last filled one were these, in eV.

```
 spin component 1
 k-point     1 :       0.2300   -0.2300    0.3330
  band No.  band energies     occupation
    264       0.0157      1.00000
    265       0.0347      1.00000
    266       0.0489      1.00000
    267       0.0789      1.00000
    268       0.0974      1.00000
    269       0.1312      1.00000
    270       1.8637      0.00000
    271       1.9179      0.00000
    272       1.9318      0.00000
    273       1.9512      0.00000
    274       1.9873      0.00000
    275       2.0173      0.00000
 spin component 2
 k-point     1 :       0.2300   -0.2300    0.3330
  band No.  band energies     occupation
    260       0.0215      1.00000
    261       0.0517      1.00000
    262       0.0728      1.00000
    263       0.0929      1.00000
    264       0.1246      1.00000
    265       0.2817      1.00000
    266       1.7523      0.00000
    267       1.7916      0.00000
    268       1.8129      0.00000
    269       1.8273      0.00000
    270       1.8728      0.00000
    271       1.9258      0.00000
```

The mean potential at the atoms differs from the perfect cell's so that −0.059 eV is added to each, and the perfect cell's highest filled level, 0.039 eV, is taken away. The shares are from VASP's projections on the atoms.

| Spin | Band | Level (eV) | Filling | Atoms spanned | Largest shares |
|---|---|---|---|---|---|
| up | 269 | 0.03 | 1.00 | 32.1 | Br55 10%, Br58 5%, Br31 4% |
| up | 270 | 1.77 | 0.00 | 4.1 | Fe19 41%, Fe23 21%, Fe18 14% |
| down | 265 | 0.18 | 1.00 | 1.8 | Fe25 74%, Br52 7%, Br40 4% |
| down | 266 | 1.65 | 0.00 | 2.1 | Fe20 68%, Fe21 11%, Fe17 6% |
| down | 267 | 1.69 | 0.00 | 2 | Fe20 70%, Fe17 8%, Fe21 6% |
| down | 268 | 1.72 | 0.00 | 2.3 | Fe20 64%, Fe21 14%, Fe17 10% |

VASP's potentials at the atoms were these, in eV.

```
       1 -29.7654       2 -29.5952       3 -29.6068       4 -29.8391       5 -29.9522
       6 -29.9110       7 -29.7855       8 -29.8253       9 -29.8153      10 -29.5468
      11 -29.6216      12 -29.8830      13 -30.0646      14 -29.7525      15 -29.7719
      16 -30.0728      17 -55.9677      18 -55.8775      19 -56.0146      20 -56.1499
      21 -55.9431      22 -55.8453      23 -55.9445      24 -55.9266      25 -53.9526
      26 -68.9984      27 -68.4026      28 -68.8641      29 -68.3539      30 -68.3269
      31 -68.3484      32 -68.3422      33 -68.3639      34 -68.3529      35 -68.3883
      36 -68.3629      37 -68.8149      38 -68.3676      39 -68.8810      40 -69.0117
      41 -69.0068      42 -68.7890      43 -68.5195      44 -68.6136      45 -68.4927
      46 -68.5095      47 -68.4957      48 -68.5132      49 -68.3957      50 -68.5016
      51 -68.8536      52 -68.7902      53 -68.8683      54 -68.8877      55 -68.2924
      56 -68.9431      57 -68.3912      58 -68.2799      59 -68.3904      60 -68.3812
      61 -68.3932      62 -68.3771      63 -68.3999      64 -68.4026      65 -68.8346
      66 -68.5143      67 -68.7687      68 -68.7831      69 -68.3768      70 -68.8422
      71 -68.7316      72 -68.3684      73 -68.7470      74 -68.7277      75 -68.7433
      76 -68.7350      77 -68.3801      78 -68.9979      79 -69.1164      80 -68.3776
      81 -69.0817      82-111.5763      83-111.7285      84-111.6199      85-111.9933
```

The point-charge model gives +0.825 eV for the images. Beyond 5.90 Å the 47 far atoms' potentials differ from the model's by +0.010 V, with a scatter of 0.102 V. So E_corr = 0.825 − (+2)(0.010) = +0.806 eV.

E_defect − E_perfect = −1081.7450 − (−1065.0912) = −16.654 eV.

With the second sampling of k the same atoms gave this.

```
   1 F= -.10817583E+04 E0= -.10817583E+04  d E =-.844805E-29  mag=     4.0000
```

There the difference is −1081.7583 − (−1065.1392) = −16.619 eV. The error bar is √(0.035² + 0.203² + 0.002²), which is rounded to 0.21 eV.

Against the pure elements, with E_F = 0, E_f = −16.654 + (0.806) − (−12.580) + (+2)(0.099) = −3.07 ± 0.21 eV. It becomes −3.07 − (−3.38) = 0.31 eV when Br-rich and −3.07 − (−2.53) = −0.54 eV when Br-poor.

##### Charge +1

VASP printed this energy after each step of the relaxation, in eV, and then these last iterations.

```
   1 F= -.10798758E+04 E0= -.10798758E+04  d E =-.211254E-21  mag=     3.0005
   1 F= -.10804212E+04 E0= -.10804212E+04  d E =-.108042E+04  mag=     3.0000
   2 F= -.10804830E+04 E0= -.10804830E+04  d E =-.108048E+04  mag=     3.0002
   3 F= -.10805194E+04 E0= -.10805194E+04  d E =-.108052E+04  mag=     3.0001
   4 F= -.10805328E+04 E0= -.10805328E+04  d E =-.108053E+04  mag=     3.0009
   5 F= -.10805438E+04 E0= -.10805438E+04  d E =-.108054E+04  mag=     3.0011
   6 F= -.10805472E+04 E0= -.10805472E+04  d E =-.108055E+04  mag=     3.0011
   1 F= -.10805717E+04 E0= -.10805717E+04  d E =-.165771E-25  mag=     3.0000
   1 F= -.10805484E+04 E0= -.10805484E+04  d E =-.685894E-17  mag=     3.0000
   1 F= -.10805829E+04 E0= -.10805829E+04  d E =-.778482E-26  mag=     3.0000
   1 F= -.10805840E+04 E0= -.10805840E+04  d E =-.465219E-31  mag=     3.0000

       N       E                     dE             d eps       ncg     rms          rms(c)
...
DAV:   4    -0.108057838580E+04    0.78076E-01   -0.37796E-01  1245   0.103E+00    0.889E-01
DAV:   5    -0.108058532350E+04   -0.69377E-02   -0.10663E-01  1530   0.618E-01    0.842E-01
DAV:   6    -0.108058587326E+04   -0.54975E-03   -0.48156E-03  1560   0.197E-01    0.491E-01
DAV:   7    -0.108058425304E+04    0.16202E-02   -0.37875E-03  1455   0.151E-01    0.279E-01
DAV:   8    -0.108058386840E+04    0.38464E-03   -0.64509E-03  1500   0.156E-01    0.125E-01
DAV:   9    -0.108058396103E+04   -0.92630E-04   -0.10556E-03  1125   0.689E-02
   1 F= -.10805840E+04 E0= -.10805840E+04  d E =-.465219E-31  mag=     3.0000

  free  energy   TOTEN  =     -1080.58396103 eV
  energy  without entropy=    -1080.58396103  energy(sigma->0) =    -1080.58396103
```

It has 2 electrons more than the nominal charges would give. It started from PET-OMat's structure, with the bonds round one or two ions bent to hold the extra charge, slightly shaken. In 11 steps F fell by 0.71 eV, E0 ended at −1080.5840 eV, and the largest force ended at 0.045 eV/Å. The cell's moment is 3.00 μB, against 0.00 without the defect. The relaxation and the second sampling of k took 17 min of wall time on 60 CPU cores.

Its atoms are Li 1 to 16, Fe 17 to 25, Br 26 to 81 and Sn 82 to 85. These are the relaxed atoms nearest to the defect, and any others that moved far, with the moments that VASP found in their spheres.

| Atom | From the defect (Å) | Offset x, y, z (Å) | Moved (Å) | Moment (μB) |
|---|---|---|---|---|
| Fe25 (the defect's) | 0.00 | 0.00 0.00 0.00 |  | 3.66 |
| Br41 | 2.52 | 0.98 0.34 2.29 | 0.13 | 0.07 |
| Br52 | 2.65 | 2.12 −1.38 −0.80 | 0.09 | −0.07 |
| Br78 | 2.65 | −1.10 −0.32 −2.40 | 0.11 | 0.02 |
| Br79 | 2.66 | 1.04 2.34 −0.74 | 0.08 | 0.11 |
| Br81 | 2.69 | −2.19 1.39 0.73 | 0.11 | 0.09 |
| Br40 | 2.73 | −1.19 −2.33 0.76 | 0.11 | −0.10 |
| Fe20 | 3.27 | −0.11 2.79 1.71 | 0.18 | 3.67 |
| Li16 | 3.37 | −0.12 −2.84 −1.81 | 0.27 | 0.00 |
| Br70 | 4.53 | 2.06 −3.35 2.25 | 0.02 | −0.18 |
| Br76 | 4.64 | 2.05 0.70 −4.11 | 0.02 | 0.00 |
| Br80 | 4.67 | −4.39 −1.39 −0.77 | 0.07 | −0.15 |
| Br53 | 4.69 | 4.39 1.47 0.75 | 0.05 | 0.17 |
| Br63 | 4.70 | −2.34 3.33 −2.35 | 0.02 | 0.14 |

These pairs are much closer than any of their kind in the perfect crystal: Fe–Fe at 3.27 Å.

VASP's levels round the last filled one were these, in eV.

```
 spin component 1
 k-point     1 :       0.2300   -0.2300    0.3330
  band No.  band energies     occupation
    264       0.0446      1.00000
    265       0.0588      1.00000
    266       0.0953      1.00000
    267       0.1318      1.00000
    268       0.2518      1.00000
    269       0.2996      1.00000
    270       1.7696      0.00000
    271       1.8236      0.00000
    272       1.8369      0.00000
    273       1.8571      0.00000
    274       1.8982      0.00000
    275       1.9175      0.00000
 spin component 2
 k-point     1 :       0.2300   -0.2300    0.3330
  band No.  band energies     occupation
    261       0.0390      1.00000
    262       0.0628      1.00000
    263       0.0793      1.00000
    264       0.1176      1.00000
    265       0.3495      1.00000
    266       0.9263      1.00000
    267       1.9869      0.00000
    268       2.0147      0.00000
    269       2.0668      0.00000
    270       2.0830      0.00000
    271       2.1077      0.00000
    272       2.1665      0.00000
```

The mean potential at the atoms differs from the perfect cell's so that −0.099 eV is added to each, and the perfect cell's highest filled level, 0.039 eV, is taken away. The shares are from VASP's projections on the atoms.

| Spin | Band | Level (eV) | Filling | Atoms spanned | Largest shares |
|---|---|---|---|---|---|
| up | 268 | 0.11 | 1.00 | 8.4 | Fe20 20%, Br26 19%, Br41 17% |
| up | 269 | 0.16 | 1.00 | 8 | Br44 21%, Fe20 19%, Br56 15% |
| up | 270 | 1.63 | 0.00 | 3.8 | Fe19 45%, Fe23 17%, Fe18 13% |
| up | 271 | 1.69 | 0.00 | 3.1 | Fe19 53%, Fe18 14%, Fe22 12% |
| up | 272 | 1.70 | 0.00 | 3.9 | Fe19 42%, Fe18 23%, Fe23 14% |
| up | 273 | 1.72 | 0.00 | 3.2 | Fe19 52%, Fe18 15%, Fe23 13% |
| down | 265 | 0.21 | 1.00 | 1.7 | Fe25 78%, Br52 4%, Br81 3% |
| down | 266 | 0.79 | 1.00 | 1.3 | Fe20 87%, Br56 4% |
| down | 267 | 1.85 | 0.00 | 2.7 | Fe17 54%, Fe24 27%, Fe21 8% |

VASP's potentials at the atoms were these, in eV.

```
       1 -29.9090       2 -29.7177       3 -29.6435       4 -29.7743       5 -29.8064
       6 -29.7759       7 -29.8564       8 -29.9351       9 -29.9378      10 -29.6834
      11 -29.6562      12 -29.8500      13 -29.9334      14 -29.7284      15 -29.8468
      16 -30.1268      17 -55.8895      18 -55.9620      19 -56.1073      20 -53.1924
      21 -55.8172      22 -55.9585      23 -56.0197      24 -55.8550      25 -53.8388
      26 -68.5726      27 -68.5084      28 -68.7693      29 -68.4398      30 -68.4302
      31 -68.4397      32 -68.4469      33 -68.4338      34 -68.4536      35 -68.2336
      36 -68.4502      37 -68.9035      38 -68.2975      39 -68.9828      40 -69.0467
      41 -68.5504      42 -68.8932      43 -68.5338      44 -67.9253      45 -68.5387
      46 -68.5357      47 -68.5479      48 -68.5363      49 -68.5075      50 -68.5504
      51 -68.7007      52 -68.8094      53 -68.7620      54 -68.7794      55 -68.3989
      56 -68.4552      57 -68.4698      58 -68.4114      59 -68.4561      60 -68.4704
      61 -68.4529      62 -68.4517      63 -68.3313      64 -68.4776      65 -68.9597
      66 -68.3283      67 -68.8621      68 -68.8854      69 -68.3215      70 -68.9464
      71 -68.7124      72 -68.2947      73 -68.7296      74 -68.7226      75 -68.7642
      76 -68.7386      77 -68.4696      78 -68.9733      79 -68.8775      80 -68.4654
      81 -68.6704      82-111.6850      83-111.7803      84-111.7039      85-112.0046
```

The point-charge model gives +0.206 eV for the images. Beyond 5.90 Å the 48 far atoms' potentials differ from the model's by −0.025 V, with a scatter of 0.089 V. So E_corr = 0.206 − (+1)(−0.025) = +0.232 eV.

E_defect − E_perfect = −1080.5840 − (−1065.0912) = −15.493 eV.

With the second sampling of k the same atoms gave this.

```
   1 F= -.10805680E+04 E0= -.10805680E+04  d E =-.173200E-24  mag=     3.0000
```

There the difference is −1080.5681 − (−1065.1392) = −15.429 eV. The error bar is √(0.064² + 0.089² + 0.001²), which is rounded to 0.11 eV.

Against the pure elements, with E_F = 0, E_f = −15.493 + (0.232) − (−12.580) + (+1)(0.099) = −2.58 ± 0.11 eV. It becomes −2.58 − (−3.38) = 0.80 eV when Br-rich and −2.58 − (−2.53) = −0.05 eV when Br-poor.

##### Charge 0

VASP printed this energy after each step of the relaxation, in eV, and then these last iterations.

```
   1 F= -.10784199E+04 E0= -.10784199E+04  d E =-.151294E-07  mag=     2.0000
   1 F= -.10789687E+04 E0= -.10789687E+04  d E =-.107897E+04  mag=     2.0000
   2 F= -.10790492E+04 E0= -.10790492E+04  d E =-.107905E+04  mag=     2.0000
   3 F= -.10790974E+04 E0= -.10790974E+04  d E =-.107910E+04  mag=     2.0000
   4 F= -.10791178E+04 E0= -.10791178E+04  d E =-.107912E+04  mag=     2.0000
   5 F= -.10791270E+04 E0= -.10791270E+04  d E =-.107913E+04  mag=     2.0000
   6 F= -.10791317E+04 E0= -.10791317E+04  d E =-.107913E+04  mag=     2.0000
   7 F= -.10791312E+04 E0= -.10791312E+04  d E =-.107913E+04  mag=     2.0000
   8 F= -.10791342E+04 E0= -.10791342E+04  d E =-.107913E+04  mag=     2.0000
   9 F= -.10791310E+04 E0= -.10791310E+04  d E =-.107913E+04  mag=     2.0000
  10 F= -.10791348E+04 E0= -.10791348E+04  d E =-.107913E+04  mag=     2.0000
   1 F= -.10791342E+04 E0= -.10791342E+04  d E =-.948000E-23  mag=     2.0000

       N       E                     dE             d eps       ncg     rms          rms(c)
DAV:   1    -0.107913422706E+04   -0.10791E+04   -0.37110E-04   750   0.661E-02    0.667E-02
DAV:   2    -0.107913422752E+04   -0.46705E-06   -0.65782E-05   660   0.362E-02    0.384E-02
DAV:   3    -0.107913423207E+04   -0.45514E-05   -0.34435E-05   600   0.184E-02    0.310E-02
DAV:   4    -0.107913423599E+04   -0.39166E-05   -0.15869E-05   615   0.174E-02
   1 F= -.10791342E+04 E0= -.10791342E+04  d E =-.948000E-23  mag=     2.0000

  free  energy   TOTEN  =     -1079.13423599 eV
  energy  without entropy=    -1079.13423599  energy(sigma->0) =    -1079.13423599
```

It has 3 electrons more than the nominal charges would give. It started from PET-OMat's structure, with the bonds round one or two ions bent to hold the extra charge, slightly shaken. In 12 steps F fell by 0.71 eV, E0 ended at −1079.1342 eV, and the largest force ended at 0.039 eV/Å. The cell's moment is 2.00 μB, against 0.00 without the defect. The relaxation and the second sampling of k took 53 min of wall time on 60 CPU cores.

Its atoms are Li 1 to 16, Fe 17 to 25, Br 26 to 81 and Sn 82 to 85. These are the relaxed atoms nearest to the defect, and any others that moved far, with the moments that VASP found in their spheres.

| Atom | From the defect (Å) | Offset x, y, z (Å) | Moved (Å) | Moment (μB) |
|---|---|---|---|---|
| Fe25 (the defect's) | 0.00 | 0.00 0.00 0.00 |  | 3.65 |
| Br41 | 2.51 | 1.00 0.26 2.28 | 0.16 | 0.07 |
| Br79 | 2.60 | 1.00 2.27 −0.76 | 0.12 | 0.07 |
| Br81 | 2.64 | −2.17 1.32 0.72 | 0.13 | 0.09 |
| Br78 | 2.67 | −1.09 −0.39 −2.41 | 0.11 | 0.02 |
| Br52 | 2.69 | 2.13 −1.43 −0.80 | 0.08 | −0.07 |
| Br40 | 2.79 | −1.20 −2.40 0.75 | 0.09 | −0.11 |
| Fe20 | 3.22 | −0.06 2.75 1.68 | 0.18 | 3.67 |
| Li16 | 3.38 | −0.09 −2.87 −1.79 | 0.23 | 0.00 |
| Br70 | 4.58 | 2.07 −3.41 2.24 | 0.03 | −0.18 |
| Br76 | 4.64 | 2.06 0.65 −4.10 | 0.02 | 0.00 |
| Br80 | 4.67 | −4.37 −1.44 −0.78 | 0.06 | −0.15 |
| Br63 | 4.67 | −2.30 3.31 −2.35 | 0.03 | 0.14 |
| Br43 | 4.71 | −2.24 −0.72 4.08 | 0.07 | 0.00 |
| Fe17 | 4.94 | 3.31 3.67 −0.05 | 0.13 | 3.68 |

These pairs are much closer than any of their kind in the perfect crystal: Fe–Fe at 3.22 Å.

VASP's levels round the last filled one were these, in eV.

```
 spin component 1
 k-point     1 :       0.2300   -0.2300    0.3330
  band No.  band energies     occupation
    264       0.2450      1.00000
    265       0.2976      1.00000
    266       0.3358      1.00000
    267       0.3776      1.00000
    268       0.5267      1.00000
    269       0.7964      1.00000
    270       1.6706      0.00000
    271       1.7242      0.00000
    272       1.7392      0.00000
    273       1.7575      0.00000
    274       1.7925      0.00000
    275       1.8191      0.00000
 spin component 2
 k-point     1 :       0.2300   -0.2300    0.3330
  band No.  band energies     occupation
    262       0.1555      1.00000
    263       0.2224      1.00000
    264       0.3740      1.00000
    265       0.4102      1.00000
    266       1.0490      1.00000
    267       1.3059      1.00000
    268       2.1828      0.00000
    269       2.1917      0.00000
    270       2.2236      0.00000
    271       2.2526      0.00000
    272       2.3139      0.00000
    273       2.3394      0.00000
```

The mean potential at the atoms differs from the perfect cell's so that −0.140 eV is added to each, and the perfect cell's highest filled level, 0.039 eV, is taken away. The shares are from VASP's projections on the atoms.

| Spin | Band | Level (eV) | Filling | Atoms spanned | Largest shares |
|---|---|---|---|---|---|
| up | 265 | 0.12 | 1.00 | 9.7 | Br26 18%, Fe20 18%, Br41 15% |
| up | 266 | 0.16 | 1.00 | 7.3 | Br38 32%, Br35 12%, Br56 10% |
| up | 267 | 0.20 | 1.00 | 12.2 | Br56 12%, Br38 11%, Br35 11% |
| up | 268 | 0.35 | 1.00 | 10.7 | Br54 18%, Fe17 13%, Br56 11% |
| up | 269 | 0.62 | 1.00 | 5.3 | Br38 28%, Fe17 23%, Br35 19% |
| up | 270 | 1.49 | 0.00 | 3.8 | Fe19 44%, Fe23 18%, Fe18 14% |
| up | 271 | 1.54 | 0.00 | 3 | Fe19 54%, Fe18 14%, Fe23 13% |
| up | 272 | 1.56 | 0.00 | 4 | Fe19 41%, Fe18 22%, Fe23 15% |
| up | 273 | 1.58 | 0.00 | 3.5 | Fe19 48%, Fe23 16%, Fe18 15% |
| up | 274 | 1.61 | 0.00 | 3.2 | Fe23 50%, Fe19 20%, Fe18 11% |
| up | 275 | 1.64 | 0.00 | 4.2 | Fe23 33%, Fe22 26%, Fe19 24% |
| down | 264 | 0.19 | 1.00 | 4.5 | Br38 40%, Br35 23%, Fe25 8% |
| down | 265 | 0.23 | 1.00 | 2 | Fe25 70%, Br79 5%, Br35 3% |
| down | 266 | 0.87 | 1.00 | 1.4 | Fe20 85%, Br56 5% |
| down | 267 | 1.13 | 1.00 | 1.3 | Fe17 87%, Br38 6% |
| down | 268 | 2.00 | 0.00 | 2.1 | Fe21 66%, Fe24 16%, Br66 5% |

E_defect − E_perfect = −1079.1342 − (−1065.0912) = −14.043 eV.

With the second sampling of k the same atoms gave this.

```
   1 F= -.10791684E+04 E0= -.10791684E+04  d E =-.746655E-14  mag=     2.0000
```

There the difference is −1079.1684 − (−1065.1392) = −14.029 eV. The error bar is √(0.014² + 0.002²), which is rounded to 0.02 eV.

Against the pure elements, with E_F = 0, E_f = −14.043 − (−12.580) = −1.46 ± 0.02 eV. It becomes −1.46 − (−3.38) = 1.92 eV when Br-rich and −1.46 − (−2.53) = 1.07 eV when Br-poor.

##### Charge −1

VASP printed this energy after each step of the relaxation, in eV, and then these last iterations.

```
   1 F= -.10772267E+04 E0= -.10772267E+04  d E =-.477861E-27  mag=     2.9967
   1 F= -.10778773E+04 E0= -.10778773E+04  d E =-.508660E-13  mag=     3.0000
   1 F= -.10779791E+04 E0= -.10779791E+04  d E =-.271521E-29  mag=     3.0000
   1 F= -.10780278E+04 E0= -.10780278E+04  d E =-.100639E-15  mag=     2.9988
   1 F= -.10780472E+04 E0= -.10780472E+04  d E =-.251813E-24  mag=     3.0000
   1 F= -.10780579E+04 E0= -.10780579E+04  d E =-.182159E-28  mag=     3.0000
   1 F= -.10780616E+04 E0= -.10780616E+04  d E =-.280895E-29  mag=     3.0000

       N       E                     dE             d eps       ncg     rms          rms(c)
...
DAV:   9    -0.107806275903E+04    0.73775E-03   -0.12927E-02  1290   0.230E-01    0.233E-01
DAV:  10    -0.107806269416E+04    0.64872E-04   -0.24266E-03  1380   0.996E-02    0.210E-01
DAV:  11    -0.107806215876E+04    0.53540E-03   -0.75358E-04   900   0.104E-01    0.144E-01
DAV:  12    -0.107806138463E+04    0.77413E-03   -0.35153E-03  1575   0.243E-01    0.124E-01
DAV:  13    -0.107806157149E+04   -0.18686E-03   -0.24858E-03  1305   0.931E-02    0.814E-02
DAV:  14    -0.107806160107E+04   -0.29578E-04   -0.19968E-04   660   0.464E-02
   1 F= -.10780616E+04 E0= -.10780616E+04  d E =-.280895E-29  mag=     3.0000

  free  energy   TOTEN  =     -1078.06160107 eV
  energy  without entropy=    -1078.06160107  energy(sigma->0) =    -1078.06160107
```

It has 4 electrons more than the nominal charges would give. It started from PET-OMat's structure, with the bonds round one or two ions bent to hold the extra charge, slightly shaken. In 7 steps F fell by 0.83 eV, E0 ended at −1078.0616 eV, and the largest force ended at 0.041 eV/Å. The cell's moment is 3.00 μB, against 0.00 without the defect. The relaxation and the second sampling of k took 71 min of wall time on 60 CPU cores.

Its atoms are Li 1 to 16, Fe 17 to 25, Br 26 to 81 and Sn 82 to 85. These are the relaxed atoms nearest to the defect, and any others that moved far, with the moments that VASP found in their spheres.

| Atom | From the defect (Å) | Offset x, y, z (Å) | Moved (Å) | Moment (μB) |
|---|---|---|---|---|
| Fe25 (the defect's) | 0.00 | 0.00 0.00 0.00 |  | 3.66 |
| Br52 | 2.56 | 2.03 −1.35 −0.78 | 0.19 | 0.01 |
| Br41 | 2.57 | 0.98 0.33 2.35 | 0.11 | 0.06 |
| Br79 | 2.62 | 0.98 2.32 −0.72 | 0.12 | 0.08 |
| Br81 | 2.64 | −2.16 1.31 0.74 | 0.15 | 0.09 |
| Br78 | 2.71 | −1.17 −0.34 −2.42 | 0.07 | 0.02 |
| Br40 | 2.78 | −1.23 −2.37 0.80 | 0.11 | −0.10 |
| Fe20 | 3.24 | −0.05 2.75 1.71 | 0.17 | 3.67 |
| Li16 | 3.32 | −0.08 −2.85 −1.69 | 0.20 | 0.00 |
| Br76 | 4.60 | 2.04 0.66 −4.07 | 0.02 | 0.00 |
| Br70 | 4.61 | 2.04 −3.42 2.32 | 0.06 | −0.14 |
| Br63 | 4.67 | −2.31 3.34 −2.31 | 0.05 | 0.14 |
| Br80 | 4.69 | −4.40 −1.44 −0.75 | 0.07 | −0.15 |
| Br53 | 4.72 | 4.44 1.38 0.80 | 0.13 | 0.14 |
| Fe17 | 4.94 | 3.28 3.70 −0.01 | 0.12 | 3.68 |

These pairs are much closer than any of their kind in the perfect crystal: Fe–Fe at 3.24 Å.

VASP's levels round the last filled one were these, in eV.

```
 spin component 1
 k-point     1 :       0.2300   -0.2300    0.3330
  band No.  band energies     occupation
    265       0.2485      1.00000
    266       0.2745      1.00000
    267       0.2945      1.00000
    268       0.4302      1.00000
    269       0.6975      1.00000
    270       0.8605      1.00000
    271       1.8527      0.00000
    272       1.8842      0.00000
    273       1.9063      0.00000
    274       1.9483      0.00000
    275       1.9877      0.00000
    276       2.0372      0.00000
 spin component 2
 k-point     1 :       0.2300   -0.2300    0.3330
  band No.  band energies     occupation
    262       0.1375      1.00000
    263       0.2996      1.00000
    264       0.3290      1.00000
    265       0.4765      1.00000
    266       0.9800      1.00000
    267       1.2037      1.00000
    268       2.0640      0.00000
    269       2.0736      0.00000
    270       2.1043      0.00000
    271       2.1366      0.00000
    272       2.2288      0.00000
    273       2.2620      0.00000
```

The mean potential at the atoms differs from the perfect cell's so that −0.182 eV is added to each, and the perfect cell's highest filled level, 0.039 eV, is taken away. The shares are from VASP's projections on the atoms.

| Spin | Band | Level (eV) | Filling | Atoms spanned | Largest shares |
|---|---|---|---|---|---|
| up | 268 | 0.21 | 1.00 | 10.9 | Br54 18%, Fe17 13%, Br56 11% |
| up | 269 | 0.48 | 1.00 | 5.6 | Br38 28%, Fe17 22%, Br35 18% |
| up | 270 | 0.64 | 1.00 | 1.3 | Fe19 87%, Br65 3% |
| up | 271 | 1.63 | 0.00 | 2.1 | Fe23 68%, Fe18 13%, Fe22 6% |
| up | 272 | 1.66 | 0.00 | 2.8 | Fe23 51%, Fe18 31%, Fe22 7% |
| up | 273 | 1.69 | 0.00 | 1.8 | Fe23 73%, Fe18 9%, Fe22 6% |
| down | 264 | 0.11 | 1.00 | 7.2 | Fe19 22%, Br68 18%, Br49 17% |
| down | 265 | 0.26 | 1.00 | 1.7 | Fe25 75%, Br41 4%, Br52 3% |
| down | 266 | 0.76 | 1.00 | 1.4 | Fe20 85%, Br56 5%, Fe25 3% |
| down | 267 | 0.98 | 1.00 | 1.3 | Fe17 87%, Br38 6% |
| down | 268 | 1.84 | 0.00 | 1.6 | Fe21 78%, Fe24 7%, Br66 5% |

VASP's potentials at the atoms were these, in eV.

```
       1 -29.8970       2 -29.8340       3 -29.5316       4 -29.7542       5 -29.8610
       6 -29.8870       7 -29.9080       8 -29.9107       9 -29.9685      10 -29.7613
      11 -29.7870      12 -29.7375      13 -29.9186      14 -29.8343      15 -29.9440
      16 -30.1020      17 -52.9229      18 -55.9542      19 -53.2244      20 -53.1553
      21 -55.8590      22 -55.8594      23 -56.0494      24 -55.7597      25 -53.7416
      26 -68.5960      27 -68.5270      28 -68.7472      29 -68.5656      30 -68.4044
      31 -68.5414      32 -68.5813      33 -68.5518      34 -68.5958      35 -67.7534
      36 -68.5370      37 -68.9141      38 -67.5265      39 -68.6164      40 -69.0641
      41 -68.4297      42 -68.8425      43 -68.6641      44 -67.9671      45 -68.6741
      46 -68.6406      47 -68.6867      48 -68.6787      49 -68.0278      50 -68.6599
      51 -68.7348      52 -68.5363      53 -68.4946      54 -68.3630      55 -68.2843
      56 -68.1621      57 -68.5664      58 -68.4108      59 -68.5676      60 -68.6000
      61 -68.5357      62 -68.5334      63 -68.3751      64 -68.5566      65 -68.5971
      66 -68.4570      67 -68.8628      68 -68.5116      69 -68.2029      70 -68.7898
      71 -68.7828      72 -68.3123      73 -68.8231      74 -68.7908      75 -68.8504
      76 -68.8091      77 -68.5136      78 -69.0209      79 -68.6262      80 -68.4956
      81 -68.7383      82-111.8395      83-111.9442      84-111.8329      85-112.1060
```

Fe17, 4.9 Å away, lies 2.9 V from the far atoms' median, and its moment has gone from 4.03 to 3.68 μB, so it holds a carrier. So the alignment leaves out Br38 and Br54. Fe19, 4.9 Å away, lies 2.6 V from the far atoms' median, and its moment has gone from −4.03 to −3.67 μB, so it holds a carrier. So the alignment leaves out Br39, Br49 and Br68.

The point-charge model gives +0.206 eV for the images. Beyond 5.90 Å the 45 remaining far atoms' potentials differ from the model's by −0.116 V, with a scatter of 0.129 V. So E_corr = 0.206 − (−1)(−0.116) = +0.090 eV.

E_defect − E_perfect = −1078.0616 − (−1065.0912) = −12.970 eV.

With the second sampling of k the same atoms gave this.

```
   1 F= -.10780998E+04 E0= -.10780998E+04  d E =-.199030E-23  mag=     3.0000
```

There the difference is −1078.0998 − (−1065.1392) = −12.961 eV. The error bar is √(0.010² + 0.129² + 0.002²), which is rounded to 0.13 eV.

Against the pure elements, with E_F = 0, E_f = −12.970 + (0.090) − (−12.580) + (−1)(0.099) = −0.40 ± 0.13 eV. It becomes −0.40 − (−3.38) = 2.99 eV when Br-rich and −0.40 − (−2.53) = 2.13 eV when Br-poor.

##### Its transition levels

Its lowest states cross where E_F = (−2.58 − (−3.07))/1 = 0.49 eV, from +2 to +1 and E_F = (−0.40 − (−2.58))/2 = 1.09 eV, from +1 to −1.

#### The Fe-on-Li antisite, on site Li1

##### Charge +2

VASP printed this energy after each step of the relaxation, in eV, and then these last iterations.

```
   1 F= -.10753839E+04 E0= -.10753839E+04  d E =-.169566E-13  mag=     5.0000
   1 F= -.10733537E+04 E0= -.10733537E+04  d E =-.107335E+04  mag=     5.0000
   2 F= -.10733280E+04 E0= -.10733280E+04  d E =-.107333E+04  mag=     5.0000
   3 F= -.10736092E+04 E0= -.10736092E+04  d E =-.107361E+04  mag=     5.0000
   4 F= -.10736393E+04 E0= -.10736393E+04  d E =-.107364E+04  mag=     5.0000
   5 F= -.10736815E+04 E0= -.10736815E+04  d E =-.107368E+04  mag=     5.0000
   6 F= -.10736951E+04 E0= -.10736951E+04  d E =-.107370E+04  mag=     5.0000
   7 F= -.10737085E+04 E0= -.10737085E+04  d E =-.107371E+04  mag=     5.0000
   8 F= -.10737147E+04 E0= -.10737147E+04  d E =-.107371E+04  mag=     5.0000
   9 F= -.10737164E+04 E0= -.10737164E+04  d E =-.107372E+04  mag=     5.0000
   1 F= -.10737179E+04 E0= -.10737179E+04  d E =-.592969E-16  mag=     5.0000
   1 F= -.10760964E+04 E0= -.10760964E+04  d E =-.739479E-15  mag=     5.0000
   1 F= -.10763585E+04 E0= -.10763585E+04  d E =-.107636E+04  mag=     5.0000
   2 F= -.10763706E+04 E0= -.10763706E+04  d E =-.107637E+04  mag=     5.0000
   3 F= -.10763731E+04 E0= -.10763731E+04  d E =-.107637E+04  mag=     5.0000
   4 F= -.10762671E+04 E0= -.10762671E+04  d E =-.107627E+04  mag=     5.0000
   5 F= -.10763734E+04 E0= -.10763734E+04  d E =-.107637E+04  mag=     5.0000
   6 F= -.10763771E+04 E0= -.10763771E+04  d E =-.107638E+04  mag=     5.0000
   7 F= -.10763758E+04 E0= -.10763758E+04  d E =-.107638E+04  mag=     5.0000
   8 F= -.10763788E+04 E0= -.10763788E+04  d E =-.107638E+04  mag=     5.0000
   9 F= -.10763784E+04 E0= -.10763784E+04  d E =-.107638E+04  mag=     5.0000
  10 F= -.10763795E+04 E0= -.10763795E+04  d E =-.107638E+04  mag=     5.0000
  11 F= -.10763796E+04 E0= -.10763796E+04  d E =-.107638E+04  mag=     5.0000
   1 F= -.10763799E+04 E0= -.10763799E+04  d E =-.525680E-15  mag=     5.0000

       N       E                     dE             d eps       ncg     rms          rms(c)
DAV:   1    -0.107640261742E+04   -0.10764E+04   -0.92263E-01  1140   0.161E+00    0.197E+00
DAV:   2    -0.107639630359E+04    0.63138E-02   -0.65356E-02  1290   0.605E-01    0.102E+00
DAV:   3    -0.107638423409E+04    0.12070E-01   -0.15064E-02  1200   0.253E-01    0.536E-01
DAV:   4    -0.107637972007E+04    0.45140E-02   -0.20713E-02  1215   0.253E-01    0.239E-01
DAV:   5    -0.107637992517E+04   -0.20510E-03   -0.56792E-03  1440   0.136E-01    0.238E-01
DAV:   6    -0.107637985044E+04    0.74733E-04   -0.33238E-04   780   0.620E-02
   1 F= -.10763799E+04 E0= -.10763799E+04  d E =-.525680E-15  mag=     5.0000

  free  energy   TOTEN  =     -1076.37985044 eV
  energy  without entropy=    -1076.37985044  energy(sigma->0) =    -1076.37985044
```

At this charge every ion could keep its nominal one. It started from the perfect crystal's positions, slightly shaken. In 24 steps F fell by 1.00 eV, E0 ended at −1076.3799 eV, and the largest force ended at 0.024 eV/Å. The cell's moment is 5.00 μB, against 0.00 without the defect. The last 13 of those steps, a run of their own, and the second sampling of k took 16 min of wall time on 60 CPU cores.

Its atoms are Li 1 to 15, Fe 16 to 24, Br 25 to 80 and Sn 81 to 84. These are the relaxed atoms nearest to the defect, and any others that moved far, with the moments that VASP found in their spheres.

| Atom | From the defect (Å) | Offset x, y, z (Å) | Moved (Å) | Moment (μB) |
|---|---|---|---|---|
| Fe20 (the defect's) | 0.00 | 0.00 0.00 0.00 | 0.03 | 4.03 |
| Br26 | 2.55 | −2.11 −1.15 −0.84 | 0.17 | 0.02 |
| Br56 | 2.55 | 0.99 −2.23 0.74 | 0.15 | 0.10 |
| Br57 | 2.55 | 2.10 1.27 0.67 | 0.18 | 0.02 |
| Br59 | 2.55 | −1.00 0.32 2.33 | 0.17 | 0.10 |
| Br38 | 2.59 | 1.08 −0.25 −2.34 | 0.14 | −0.03 |
| Br69 | 2.60 | −1.07 2.22 −0.82 | 0.15 | −0.03 |
| Fe22 | 3.84 | 3.37 0.94 −1.59 | 0.13 | −4.03 |
| Fe17 | 3.84 | −3.36 1.04 −1.54 | 0.14 | −4.03 |
| Li2 | 3.87 | −3.36 −0.98 1.64 | 0.11 | 0.00 |
| Li9 | 3.87 | 3.36 −1.04 1.62 | 0.13 | 0.00 |
| Sn83 | 3.93 | 0.00 −2.07 3.34 | 0.11 | 0.00 |
| Fe18 | 3.99 | 0.00 2.11 −3.38 | 0.08 | −4.02 |
| Br64 | 4.46 | −2.13 0.77 −3.84 | 0.06 | −0.17 |

VASP's levels round the last filled one were these, in eV.

```
 spin component 1
 k-point     1 :       0.2300   -0.2300    0.3330
  band No.  band energies     occupation
    264       0.0500      1.00000
    265       0.0861      1.00000
    266       0.1146      1.00000
    267       0.1410      1.00000
    268       0.1600      1.00000
    269       0.1832      1.00000
    270       1.5681      0.00000
    271       1.6429      0.00000
    272       1.6589      0.00000
    273       1.6709      0.00000
    274       1.6895      0.00000
    275       1.7237      0.00000
 spin component 2
 k-point     1 :       0.2300   -0.2300    0.3330
  band No.  band energies     occupation
    259       0.0623      1.00000
    260       0.0928      1.00000
    261       0.1082      1.00000
    262       0.1248      1.00000
    263       0.1488      1.00000
    264       0.1808      1.00000
    265       1.3266      0.00000
    266       1.4418      0.00000
    267       1.4515      0.00000
    268       1.5373      0.00000
    269       1.6236      0.00000
    270       2.0973      0.00000
```

The mean potential at the atoms differs from the perfect cell's so that −0.017 eV is added to each, and the perfect cell's highest filled level, 0.039 eV, is taken away. The shares are from VASP's projections on the atoms.

| Spin | Band | Level (eV) | Filling | Atoms spanned | Largest shares |
|---|---|---|---|---|---|
| up | 268 | 0.10 | 1.00 | 21.9 | Br43 12%, Br78 6%, Br34 6% |
| up | 269 | 0.13 | 1.00 | 22.5 | Br68 10%, Br71 8%, Br40 8% |
| up | 270 | 1.51 | 0.00 | 3.3 | Fe17 39%, Fe22 37%, Fe23 15% |
| up | 271 | 1.59 | 0.00 | 3.8 | Fe17 37%, Fe22 33%, Fe18 13% |
| up | 272 | 1.60 | 0.00 | 3.9 | Fe17 37%, Fe22 31%, Fe23 15% |
| up | 273 | 1.62 | 0.00 | 3.9 | Fe22 34%, Fe17 33%, Fe18 15% |
| up | 274 | 1.63 | 0.00 | 4.1 | Fe17 35%, Fe22 31%, Fe23 12% |
| up | 275 | 1.67 | 0.00 | 3.9 | Fe17 35%, Fe22 33%, Fe23 15% |
| down | 264 | 0.13 | 1.00 | 24.3 | Br40 11%, Br43 8%, Br68 6% |
| down | 265 | 1.27 | 0.00 | 1.3 | Fe20 86%, Sn83 4% |
| down | 266 | 1.39 | 0.00 | 1.2 | Fe20 92% |
| down | 267 | 1.40 | 0.00 | 1.2 | Fe20 92% |
| down | 268 | 1.48 | 0.00 | 1.9 | Fe20 72%, Br56 7%, Br59 7% |
| down | 269 | 1.57 | 0.00 | 1.9 | Fe20 71%, Br26 9%, Br57 9% |

VASP's potentials at the atoms were these, in eV.

```
       1 -30.0187       2 -30.0057       3 -29.7172       4 -29.7623       5 -29.7107
       6 -29.5435       7 -29.7527       8 -29.9663       9 -29.9900      10 -29.7160
      11 -29.8853      12 -29.7127      13 -29.5574      14 -29.6809      15 -29.9780
      16 -55.7718      17 -56.2782      18 -56.0820      19 -55.7447      20 -56.5641
      21 -55.7713      22 -56.2713      23 -56.1036      24 -55.7345      25 -68.6382
      26 -69.2246      27 -68.6175      28 -68.5927      29 -68.6422      30 -68.5589
      31 -68.5983      32 -68.5150      33 -68.5734      34 -68.1946      35 -68.5399
      36 -69.1579      37 -68.2297      38 -69.5065      39 -69.1605      40 -68.1831
      41 -69.0910      42 -68.3913      43 -68.1675      44 -68.3973      45 -68.3679
      46 -68.4298      47 -68.3749      48 -68.6392      49 -68.4284      50 -68.6113
      51 -68.6403      52 -68.6233      53 -68.6297      54 -68.6362      55 -68.6268
      56 -69.3977      57 -69.2271      58 -68.8762      59 -69.3894      60 -68.8131
      61 -68.8793      62 -68.1927      63 -68.8337      64 -69.0429      65 -68.2211
      66 -69.1089      67 -69.0453      68 -68.1717      69 -69.5038      70 -68.4101
      71 -68.1771      72 -68.4207      73 -68.3843      74 -68.4657      75 -68.4160
      76 -68.5537      77 -68.4338      78 -68.6216      79 -68.5275      80 -68.6259
      81-111.7965      82-111.6325      83-112.1495      84-111.6524
```

The point-charge model gives +0.825 eV for the images. Beyond 5.90 Å the 55 far atoms' potentials differ from the model's by +0.007 V, with a scatter of 0.093 V. So E_corr = 0.825 − (+2)(0.007) = +0.812 eV.

E_defect − E_perfect = −1076.3799 − (−1065.0912) = −11.289 eV.

With the second sampling of k the same atoms gave this.

```
   1 F= -.10764287E+04 E0= -.10764287E+04  d E =-.172825E-12  mag=     5.0001
```

There the difference is −1076.4287 − (−1065.1392) = −11.289 eV. The error bar is √(0.001² + 0.187² + 0.002²), which is rounded to 0.19 eV.

Against the pure elements, with E_F = 0, E_f = −11.289 + (0.812) + (−2.320) − (−12.580) + (+2)(0.099) = −0.02 ± 0.19 eV. It becomes −0.02 + (−3.48) − (−3.38) = −0.12 eV when Br-rich and −0.02 + (−3.20) − (−2.53) = −0.69 eV when Br-poor.

##### Charge +1

VASP printed this energy after each step of the relaxation, in eV, and then these last iterations.

```
   1 F= -.10749637E+04 E0= -.10749637E+04  d E =-.202024E-24  mag=     4.0001
   1 F= -.10756524E+04 E0= -.10756524E+04  d E =-.107565E+04  mag=     4.0012
   2 F= -.10756714E+04 E0= -.10756714E+04  d E =-.107567E+04  mag=     4.0009
   3 F= -.10757343E+04 E0= -.10757343E+04  d E =-.107573E+04  mag=     4.0005
   4 F= -.10757414E+04 E0= -.10757414E+04  d E =-.107574E+04  mag=     3.9998
   5 F= -.10757448E+04 E0= -.10757448E+04  d E =-.107574E+04  mag=     3.9996
   6 F= -.10757458E+04 E0= -.10757458E+04  d E =-.107575E+04  mag=     4.0000
   7 F= -.10757476E+04 E0= -.10757476E+04  d E =-.107575E+04  mag=     4.0000
   8 F= -.10757461E+04 E0= -.10757461E+04  d E =-.107575E+04  mag=     3.9996
   9 F= -.10757484E+04 E0= -.10757484E+04  d E =-.107575E+04  mag=     4.0002
  10 F= -.10757485E+04 E0= -.10757485E+04  d E =-.107575E+04  mag=     4.0001
   1 F= -.10757489E+04 E0= -.10757489E+04  d E =-.211915E-25  mag=     4.0000

       N       E                     dE             d eps       ncg     rms          rms(c)
DAV:   1    -0.107577445418E+04   -0.10758E+04   -0.84833E-01  1170   0.155E+00    0.193E+00
DAV:   2    -0.107576675345E+04    0.77007E-02   -0.66942E-02  1290   0.636E-01    0.974E-01
DAV:   3    -0.107575365343E+04    0.13100E-01   -0.17826E-02  1305   0.297E-01    0.499E-01
DAV:   4    -0.107574844288E+04    0.52106E-02   -0.27466E-02  1230   0.329E-01    0.229E-01
DAV:   5    -0.107574901720E+04   -0.57432E-03   -0.70996E-03  1410   0.186E-01    0.270E-01
DAV:   6    -0.107574889118E+04    0.12602E-03   -0.94509E-04  1050   0.734E-02
   1 F= -.10757489E+04 E0= -.10757489E+04  d E =-.211915E-25  mag=     4.0000

  free  energy   TOTEN  =     -1075.74889118 eV
  energy  without entropy=    -1075.74889118  energy(sigma->0) =    -1075.74889118
```

It has 1 electron more than the nominal charges would give. It started from the perfect crystal's positions, with the bonds round one or two ions bent to hold the extra charge, slightly shaken. In 12 steps F fell by 0.79 eV, E0 ended at −1075.7489 eV, and the largest force ended at 0.027 eV/Å. The cell's moment is 4.00 μB, against 0.00 without the defect. The relaxation and the second sampling of k took 16 min of wall time on 60 CPU cores.

Its atoms are Li 1 to 15, Fe 16 to 24, Br 25 to 80 and Sn 81 to 84. These are the relaxed atoms nearest to the defect, and any others that moved far, with the moments that VASP found in their spheres.

| Atom | From the defect (Å) | Offset x, y, z (Å) | Moved (Å) | Moment (μB) |
|---|---|---|---|---|
| Fe20 (the defect's) | 0.00 | 0.00 0.00 0.00 | 0.02 | 3.67 |
| Br57 | 2.60 | 2.16 1.30 0.65 | 0.13 | −0.07 |
| Br26 | 2.60 | −2.15 −1.16 −0.88 | 0.12 | −0.07 |
| Br56 | 2.61 | 1.02 −2.26 0.79 | 0.06 | 0.03 |
| Br59 | 2.61 | −1.03 0.28 2.38 | 0.07 | 0.03 |
| Br69 | 2.69 | −1.10 2.27 −0.93 | 0.05 | −0.13 |
| Br38 | 2.70 | 1.12 −0.20 −2.45 | 0.05 | −0.13 |
| Fe17 | 3.79 | −3.30 1.02 −1.57 | 0.09 | −4.04 |
| Fe22 | 3.80 | 3.31 0.94 −1.61 | 0.08 | −4.03 |
| Li2 | 3.80 | −3.31 −0.98 1.59 | 0.06 | 0.00 |
| Li9 | 3.81 | 3.31 −1.01 1.59 | 0.07 | 0.00 |
| Sn83 | 3.86 | 0.01 −2.04 3.28 | 0.06 | −0.01 |
| Fe18 | 3.98 | 0.01 2.09 −3.39 | 0.05 | −4.03 |
| Br29 | 4.50 | −4.24 1.35 0.66 | 0.01 | −0.15 |

VASP's levels round the last filled one were these, in eV.

```
 spin component 1
 k-point     1 :       0.2300   -0.2300    0.3330
  band No.  band energies     occupation
    264      -0.0023      1.00000
    265       0.0266      1.00000
    266       0.0390      1.00000
    267       0.0660      1.00000
    268       0.0774      1.00000
    269       0.1094      1.00000
    270       1.6984      0.00000
    271       1.7611      0.00000
    272       1.7779      0.00000
    273       1.7942      0.00000
    274       1.8001      0.00000
    275       1.8307      0.00000
 spin component 2
 k-point     1 :       0.2300   -0.2300    0.3330
  band No.  band energies     occupation
    260       0.0206      1.00000
    261       0.0302      1.00000
    262       0.0558      1.00000
    263       0.0638      1.00000
    264       0.1040      1.00000
    265       0.3878      1.00000
    266       1.9989      0.00000
    267       2.0336      0.00000
    268       2.0542      0.00000
    269       2.0746      0.00000
    270       2.0850      0.00000
    271       2.0997      0.00000
```

The mean potential at the atoms differs from the perfect cell's so that −0.023 eV is added to each, and the perfect cell's highest filled level, 0.039 eV, is taken away. The shares are from VASP's projections on the atoms.

| Spin | Band | Level (eV) | Filling | Atoms spanned | Largest shares |
|---|---|---|---|---|---|
| up | 269 | 0.05 | 1.00 | 26.6 | Br68 9%, Br40 7%, Br71 7% |
| up | 270 | 1.64 | 0.00 | 3.6 | Fe22 36%, Fe17 34%, Fe23 17% |
| up | 271 | 1.70 | 0.00 | 4.5 | Fe17 31%, Fe22 28%, Fe23 17% |
| up | 272 | 1.72 | 0.00 | 4.2 | Fe17 32%, Fe22 30%, Fe23 15% |
| down | 265 | 0.33 | 1.00 | 1.4 | Fe20 85% |
| down | 266 | 1.94 | 0.00 | 5.2 | Fe21 24%, Fe16 22%, Fe19 21% |

VASP's potentials at the atoms were these, in eV.

```
       1 -30.0203       2 -29.9258       3 -29.7513       4 -29.8618       5 -29.8336
       6 -29.6670       7 -29.7740       8 -29.9800       9 -29.9303      10 -29.7485
      11 -29.9123      12 -29.8292      13 -29.6718      14 -29.7427      15 -29.9789
      16 -55.8531      17 -56.1577      18 -56.0230      19 -55.8407      20 -53.7154
      21 -55.8557      22 -56.1558      23 -56.0483      24 -55.8368      25 -68.7344
      26 -68.8851      27 -68.7233      28 -68.6035      29 -68.5362      30 -68.5853
      31 -68.6013      32 -68.5570      33 -68.5936      34 -68.2930      35 -68.5738
      36 -69.0391      37 -68.3095      38 -69.1726      39 -69.0468      40 -68.2887
      41 -68.9676      42 -68.4971      43 -68.2771      44 -68.4884      45 -68.4807
      46 -68.5166      47 -68.4813      48 -68.5137      49 -68.5174      50 -68.7280
      51 -68.5135      52 -68.7282      53 -68.7361      54 -68.5372      55 -68.7262
      56 -69.0084      57 -68.8837      58 -68.6669      59 -69.0063      60 -68.6790
      61 -68.6733      62 -68.2881      63 -68.6939      64 -68.9525      65 -68.3061
      66 -68.9863      67 -68.9558      68 -68.2776      69 -69.1674      70 -68.4937
      71 -68.2802      72 -68.4998      73 -68.4781      74 -68.5221      75 -68.4936
      76 -68.4946      77 -68.5099      78 -68.7211      79 -68.4839      80 -68.7343
      81-111.8355      82-111.7461      83-111.9469      84-111.7422
```

The point-charge model gives +0.206 eV for the images. Beyond 5.90 Å the 55 far atoms' potentials differ from the model's by −0.014 V, with a scatter of 0.052 V. So E_corr = 0.206 − (+1)(−0.014) = +0.220 eV.

E_defect − E_perfect = −1075.7489 − (−1065.0912) = −10.658 eV.

With the second sampling of k the same atoms gave this.

```
   1 F= -.10758002E+04 E0= -.10758002E+04  d E =-.193223E-24  mag=     3.9999
```

There the difference is −1075.8002 − (−1065.1392) = −10.661 eV. The error bar is √(0.003² + 0.052² + 0.001²), which is rounded to 0.05 eV.

Against the pure elements, with E_F = 0, E_f = −10.658 + (0.220) + (−2.320) − (−12.580) + (+1)(0.099) = −0.08 ± 0.05 eV. It becomes −0.08 + (−3.48) − (−3.38) = −0.18 eV when Br-rich and −0.08 + (−3.20) − (−2.53) = −0.75 eV when Br-poor.

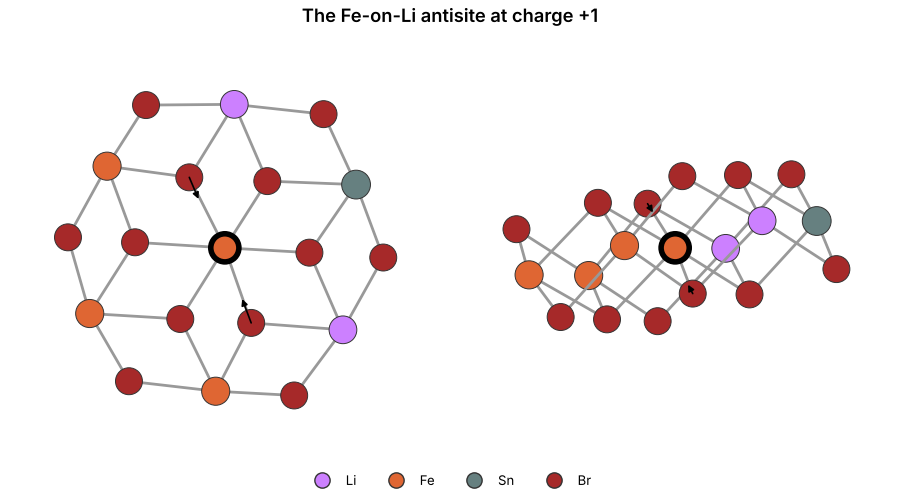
The relaxed atoms within 4.6 Å of the Fe-on-Li antisite at charge +1, in two views. The defect's own atom has a thick black ring. An arrow starts at an atom's new place and shows the move that brought it there, 6 times enlarged, where that is over 0.1 Å.

##### Charge 0

VASP printed this energy after each step of the relaxation, in eV, and then these last iterations.

```
   1 F= -.10742347E+04 E0= -.10742347E+04  d E =-.576388E-16  mag=     5.0001
   1 F= -.10745263E+04 E0= -.10745263E+04  d E =-.107453E+04  mag=     4.9996
   2 F= -.10745822E+04 E0= -.10745822E+04  d E =-.107458E+04  mag=     5.0006
   3 F= -.10745954E+04 E0= -.10745954E+04  d E =-.107460E+04  mag=     5.0018
   4 F= -.10746007E+04 E0= -.10746007E+04  d E =-.107460E+04  mag=     4.9970
   5 F= -.10746024E+04 E0= -.10746024E+04  d E =-.107460E+04  mag=     4.9975
   6 F= -.10746039E+04 E0= -.10746039E+04  d E =-.107460E+04  mag=     4.9996
   7 F= -.10746040E+04 E0= -.10746040E+04  d E =-.107460E+04  mag=     5.0004
   8 F= -.10746045E+04 E0= -.10746045E+04  d E =-.107460E+04  mag=     5.0000
   9 F= -.10746044E+04 E0= -.10746044E+04  d E =-.107460E+04  mag=     4.9997
  10 F= -.10746057E+04 E0= -.10746057E+04  d E =-.107461E+04  mag=     5.0000
   1 F= -.10746059E+04 E0= -.10746059E+04  d E =-.189321E-17  mag=     5.0000

       N       E                     dE             d eps       ncg     rms          rms(c)
...
DAV:   4    -0.107460713691E+04    0.16549E-01   -0.68839E-02  1170   0.442E-01    0.499E-01
DAV:   5    -0.107460657234E+04    0.56457E-03   -0.25110E-02  1515   0.290E-01    0.369E-01
DAV:   6    -0.107460646316E+04    0.10918E-03   -0.20751E-03  1500   0.124E-01    0.240E-01
DAV:   7    -0.107460616471E+04    0.29845E-03   -0.44509E-04   765   0.625E-02    0.130E-01
DAV:   8    -0.107460585333E+04    0.31139E-03   -0.14117E-03  1080   0.811E-02    0.538E-02
DAV:   9    -0.107460586310E+04   -0.97768E-05   -0.42493E-04   735   0.510E-02
   1 F= -.10746059E+04 E0= -.10746059E+04  d E =-.189321E-17  mag=     5.0000

  free  energy   TOTEN  =     -1074.60586310 eV
  energy  without entropy=    -1074.60586310  energy(sigma->0) =    -1074.60586310
```

It has 2 electrons more than the nominal charges would give. It started from PET-OMat's structure, with the bonds round one or two ions bent to hold the extra charge, slightly shaken. In 12 steps F fell by 0.37 eV, E0 ended at −1074.6059 eV, and the largest force ended at 0.024 eV/Å. The cell's moment is 5.00 μB, against 0.00 without the defect. The relaxation and the second sampling of k took 11 min of wall time on 60 CPU cores.

Its atoms are Li 1 to 15, Fe 16 to 24, Br 25 to 80 and Sn 81 to 84. These are the relaxed atoms nearest to the defect, and any others that moved far, with the moments that VASP found in their spheres.

| Atom | From the defect (Å) | Offset x, y, z (Å) | Moved (Å) | Moment (μB) |
|---|---|---|---|---|
| Fe20 (the defect's) | 0.00 | 0.00 0.00 0.00 | 0.05 | 3.67 |
| Br26 | 2.53 | −2.06 −1.21 −0.81 | 0.17 | 0.02 |
| Br57 | 2.64 | 2.20 1.28 0.67 | 0.13 | −0.07 |
| Br69 | 2.64 | −0.98 2.29 −0.89 | 0.13 | −0.08 |
| Br59 | 2.64 | −0.98 0.30 2.44 | 0.07 | 0.03 |
| Br56 | 2.64 | 1.08 −2.26 0.85 | 0.03 | 0.03 |
| Br38 | 2.71 | 1.17 −0.21 −2.43 | 0.05 | −0.13 |
| Li2 | 3.72 | −3.27 −0.90 1.54 | 0.09 | 0.00 |
| Fe17 | 3.76 | −3.27 1.04 −1.54 | 0.10 | −3.67 |
| Fe22 | 3.83 | 3.35 0.95 −1.60 | 0.10 | −4.03 |
| Li9 | 3.84 | 3.35 −0.98 1.60 | 0.06 | 0.00 |
| Sn83 | 3.87 | 0.04 −2.01 3.31 | 0.05 | −0.01 |
| Fe18 | 3.91 | 0.01 2.10 −3.30 | 0.03 | −4.03 |
| Br64 | 4.48 | −2.06 0.77 −3.90 | 0.03 | −0.14 |

VASP's levels round the last filled one were these, in eV.

```
 spin component 1
 k-point     1 :       0.2300   -0.2300    0.3330
  band No.  band energies     occupation
    265       0.0032      1.00000
    266       0.0378      1.00000
    267       0.0600      1.00000
    268       0.0740      1.00000
    269       0.1413      1.00000
    270       0.9631      1.00000
    271       1.8870      0.00000
    272       1.9390      0.00000
    273       1.9730      0.00000
    274       1.9952      0.00000
    275       2.0231      0.00000
    276       2.0923      0.00000
 spin component 2
 k-point     1 :       0.2300   -0.2300    0.3330
  band No.  band energies     occupation
    260       0.0021      1.00000
    261       0.0388      1.00000
    262       0.0774      1.00000
    263       0.3169      1.00000
    264       0.3766      1.00000
    265       0.5758      1.00000
    266       1.8664      0.00000
    267       1.9001      0.00000
    268       1.9199      0.00000
    269       1.9400      0.00000
    270       1.9521      0.00000
    271       1.9677      0.00000
```

The mean potential at the atoms differs from the perfect cell's so that −0.063 eV is added to each, and the perfect cell's highest filled level, 0.039 eV, is taken away. The shares are from VASP's projections on the atoms.

| Spin | Band | Level (eV) | Filling | Atoms spanned | Largest shares |
|---|---|---|---|---|---|
| up | 270 | 0.86 | 1.00 | 1.2 | Fe17 90% |
| up | 271 | 1.78 | 0.00 | 1.6 | Fe22 79%, Fe23 10% |
| down | 263 | 0.21 | 1.00 | 6.9 | Fe17 24%, Br66 21%, Br69 16% |
| down | 264 | 0.27 | 1.00 | 6.8 | Br29 25%, Fe17 21%, Br26 13% |
| down | 265 | 0.47 | 1.00 | 1.4 | Fe20 86%, Br69 3% |
| down | 266 | 1.76 | 0.00 | 5.2 | Fe16 23%, Fe24 22%, Fe21 21% |

E_defect − E_perfect = −1074.6059 − (−1065.0912) = −9.515 eV.

With the second sampling of k the same atoms gave this.

```
   1 F= -.10746517E+04 E0= -.10746517E+04  d E =-.149507E-15  mag=     5.0000
```

There the difference is −1074.6517 − (−1065.1392) = −9.512 eV. The error bar is √(0.002² + 0.001²), which is rounded to 0.01 eV.

Against the pure elements, with E_F = 0, E_f = −9.515 + (−2.320) − (−12.580) = 0.75 ± 0.01 eV. It becomes 0.75 + (−3.48) − (−3.38) = 0.65 eV when Br-rich and 0.75 + (−3.20) − (−2.53) = 0.08 eV when Br-poor.

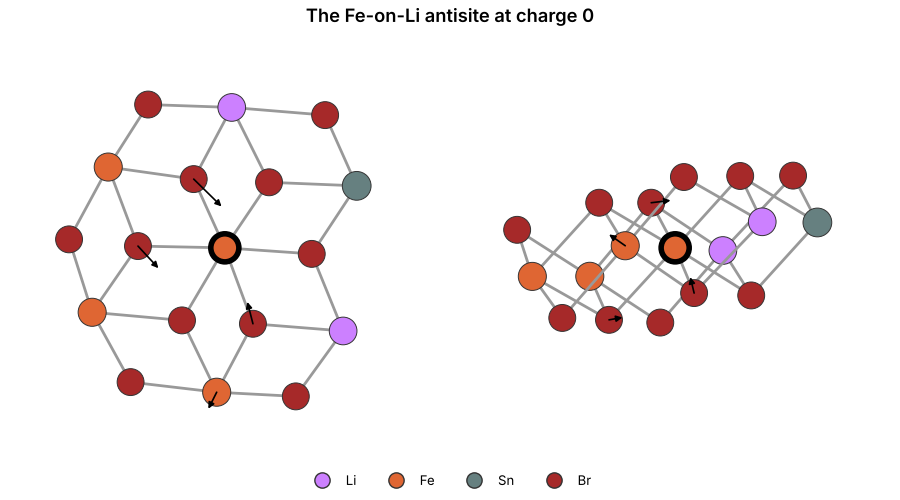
The relaxed atoms within 4.6 Å of the Fe-on-Li antisite at charge 0, in two views. The defect's own atom has a thick black ring. An arrow starts at an atom's new place and shows the move that brought it there, 6 times enlarged, where that is over 0.1 Å.

##### Charge −1

VASP printed this energy after each step of the relaxation, in eV, and then these last iterations.

```
   1 F= -.10723687E+04 E0= -.10723687E+04  d E =-.101609E-23  mag=     6.0003
   1 F= -.10732230E+04 E0= -.10732230E+04  d E =-.107322E+04  mag=     5.9984
   2 F= -.10732616E+04 E0= -.10732616E+04  d E =-.107326E+04  mag=     6.0014
   3 F= -.10733058E+04 E0= -.10733058E+04  d E =-.107331E+04  mag=     5.9945
   4 F= -.10733164E+04 E0= -.10733164E+04  d E =-.107332E+04  mag=     5.9992
   5 F= -.10733246E+04 E0= -.10733246E+04  d E =-.107332E+04  mag=     5.9984
   6 F= -.10733253E+04 E0= -.10733253E+04  d E =-.107333E+04  mag=     5.9990
   7 F= -.10733288E+04 E0= -.10733288E+04  d E =-.107333E+04  mag=     6.0008
   8 F= -.10733291E+04 E0= -.10733291E+04  d E =-.107333E+04  mag=     5.9999
   9 F= -.10733307E+04 E0= -.10733307E+04  d E =-.107333E+04  mag=     6.0001
   1 F= -.10733313E+04 E0= -.10733313E+04  d E =-.600909E-27  mag=     6.0000

       N       E                     dE             d eps       ncg     rms          rms(c)
DAV:   1    -0.107339620530E+04   -0.10734E+04   -0.20882E+00  1170   0.264E+00    0.311E+00
DAV:   2    -0.107337378169E+04    0.22424E-01   -0.15525E-01  1215   0.993E-01    0.156E+00
DAV:   3    -0.107334072450E+04    0.33057E-01   -0.53500E-02  1275   0.574E-01    0.758E-01
DAV:   4    -0.107333118733E+04    0.95372E-02   -0.51369E-02  1230   0.396E-01    0.340E-01
DAV:   5    -0.107333131197E+04   -0.12464E-03   -0.12143E-02  1500   0.257E-01    0.304E-01
DAV:   6    -0.107333128880E+04    0.23177E-04   -0.46370E-04   780   0.622E-02
   1 F= -.10733313E+04 E0= -.10733313E+04  d E =-.600909E-27  mag=     6.0000

  free  energy   TOTEN  =     -1073.33128880 eV
  energy  without entropy=    -1073.33128880  energy(sigma->0) =    -1073.33128880
```

It has 3 electrons more than the nominal charges would give. It started from the perfect crystal's positions, with the bonds round one or two ions bent to hold the extra charge, slightly shaken. In 11 steps F fell by 0.96 eV, E0 ended at −1073.3313 eV, and the largest force ended at 0.034 eV/Å. The cell's moment is 6.00 μB, against 0.00 without the defect. The relaxation and the second sampling of k took 10 min of wall time on 60 CPU cores.

Its atoms are Li 1 to 15, Fe 16 to 24, Br 25 to 80 and Sn 81 to 84. These are the relaxed atoms nearest to the defect, and any others that moved far, with the moments that VASP found in their spheres.

| Atom | From the defect (Å) | Offset x, y, z (Å) | Moved (Å) | Moment (μB) |
|---|---|---|---|---|
| Fe20 (the defect's) | 0.00 | 0.00 0.00 0.00 | 0.03 | 3.67 |
| Br57 | 2.55 | 2.10 1.24 0.76 | 0.19 | 0.01 |
| Br26 | 2.56 | −2.10 −1.24 −0.77 | 0.19 | 0.01 |
| Br69 | 2.66 | −1.05 2.28 −0.88 | 0.10 | −0.08 |
| Br38 | 2.66 | 1.06 −0.24 −2.43 | 0.10 | −0.08 |
| Br56 | 2.69 | 1.04 −2.32 0.87 | 0.02 | 0.03 |
| Br59 | 2.69 | −1.05 0.25 2.47 | 0.03 | 0.03 |
| Li2 | 3.76 | −3.31 −0.93 1.54 | 0.10 | 0.00 |
| Li9 | 3.77 | 3.31 −0.97 1.52 | 0.10 | 0.00 |
| Fe17 | 3.79 | −3.32 1.01 −1.54 | 0.11 | −3.67 |
| Fe22 | 3.79 | 3.32 0.92 −1.59 | 0.10 | −3.67 |
| Fe18 | 3.84 | 0.00 2.03 −3.27 | 0.04 | −4.04 |
| Sn83 | 3.88 | 0.01 −2.04 3.31 | 0.04 | −0.01 |
| Br64 | 4.49 | −2.11 0.73 −3.90 | 0.03 | −0.13 |

VASP's levels round the last filled one were these, in eV.

```
 spin component 1
 k-point     1 :       0.2300   -0.2300    0.3330
  band No.  band energies     occupation
    266       0.1264      1.00000
    267       0.1364      1.00000
    268       0.1908      1.00000
    269       0.2736      1.00000
    270       1.0285      1.00000
    271       1.1201      1.00000
    272       2.1963      0.00000
    273       2.2030      0.00000
    274       2.2281      0.00000
    275       2.3038      0.00000
    276       2.3472      0.00000
    277       2.3878      0.00000
 spin component 2
 k-point     1 :       0.2300   -0.2300    0.3330
  band No.  band energies     occupation
    260       0.1666      1.00000
    261       0.4249      1.00000
    262       0.4477      1.00000
    263       0.4545      1.00000
    264       0.4688      1.00000
    265       0.7258      1.00000
    266       1.7517      0.00000
    267       1.7847      0.00000
    268       1.8034      0.00000
    269       1.8233      0.00000
    270       1.8368      0.00000
    271       1.8543      0.00000
```

The mean potential at the atoms differs from the perfect cell's so that −0.104 eV is added to each, and the perfect cell's highest filled level, 0.039 eV, is taken away. The shares are from VASP's projections on the atoms.

| Spin | Band | Level (eV) | Filling | Atoms spanned | Largest shares |
|---|---|---|---|---|---|
| up | 269 | 0.13 | 1.00 | 9.5 | Fe20 18%, Br26 17%, Br57 17% |
| up | 270 | 0.88 | 1.00 | 2.4 | Fe17 46%, Fe22 46% |
| up | 271 | 0.98 | 1.00 | 2.6 | Fe17 44%, Fe22 44% |
| up | 272 | 2.05 | 0.00 | 1.3 | Fe18 89%, Fe23 3% |
| down | 261 | 0.28 | 1.00 | 11.9 | Br54 15%, Fe22 14%, Br41 9% |
| down | 262 | 0.30 | 1.00 | 11.7 | Br29 16%, Fe17 16%, Br26 8% |
| down | 263 | 0.31 | 1.00 | 15.5 | Fe22 11%, Fe17 11%, Br66 8% |
| down | 264 | 0.33 | 1.00 | 12.7 | Fe22 14%, Br36 12%, Br57 11% |
| down | 265 | 0.58 | 1.00 | 1.4 | Fe20 86%, Br69 3% |
| down | 266 | 1.61 | 0.00 | 5.2 | Fe24 24%, Fe16 22%, Fe19 22% |
| down | 267 | 1.64 | 0.00 | 4.8 | Fe24 24%, Fe16 22%, Fe19 22% |
| down | 268 | 1.66 | 0.00 | 4.7 | Fe16 25%, Fe24 23%, Fe19 22% |
| down | 269 | 1.68 | 0.00 | 5 | Fe16 23%, Fe21 22%, Fe19 22% |
| down | 270 | 1.69 | 0.00 | 4.9 | Fe24 24%, Fe16 23%, Fe19 22% |
| down | 271 | 1.71 | 0.00 | 5.5 | Fe19 22%, Fe21 22%, Fe16 21% |

VASP's potentials at the atoms were these, in eV.

```
       1 -29.6950       2 -29.7338       3 -29.9447       4 -30.1065       5 -30.0987
       6 -29.9158       7 -29.8206       8 -29.7764       9 -29.7442      10 -29.9357
      11 -30.1470      12 -30.1062      13 -29.9217      14 -29.7363      15 -29.7725
      16 -56.0801      17 -52.9878      18 -55.8141      19 -56.0787      20 -53.3183
      21 -56.0721      22 -52.9977      23 -55.6364      24 -56.0809      25 -68.9968
      26 -68.2107      27 -68.9938      28 -68.6305      29 -67.8037      30 -68.6637
      31 -68.6248      32 -68.6821      33 -68.6520      34 -68.5613      35 -68.6784
      36 -68.3520      37 -68.5460      38 -68.6083      39 -68.3604      40 -68.5404
      41 -68.3165      42 -68.6608      43 -68.5513      44 -68.6424      45 -68.6795
      46 -68.6105      47 -68.6385      48 -68.2821      49 -68.6328      50 -68.9891
      51 -68.2909      52 -68.9999      53 -68.9867      54 -67.8135      55 -68.9915
      56 -68.9592      57 -68.2112      58 -68.7206      59 -68.9502      60 -68.7918
      61 -68.7186      62 -68.5478      63 -68.7877      64 -68.5112      65 -68.5320
      66 -68.3244      67 -68.5042      68 -68.5452      69 -68.6130      70 -68.6783
      71 -68.5610      72 -68.6475      73 -68.6795      74 -68.6227      75 -68.6602
      76 -68.1238      77 -68.6348      78 -69.0020      79 -68.1286      80 -68.9889
      81-111.9424      82-111.9203      83-112.0318      84-111.9250
```

Fe17, 3.8 Å away, lies 2.7 V from the far atoms' median, and its moment has gone from −4.03 to −3.67 μB, so it holds a carrier. So the alignment leaves out Br39 and Br66. Fe22, 3.8 Å away, lies 2.7 V from the far atoms' median, and its moment has gone from −4.03 to −3.67 μB, so it holds a carrier. So the alignment leaves out Br36 and Br41.

The point-charge model gives +0.206 eV for the images. Beyond 5.90 Å the 53 remaining far atoms' potentials differ from the model's by −0.046 V, with a scatter of 0.111 V. So E_corr = 0.206 − (−1)(−0.046) = +0.160 eV.

E_defect − E_perfect = −1073.3313 − (−1065.0912) = −8.240 eV.

With the second sampling of k the same atoms gave this.

```
   1 F= -.10733730E+04 E0= -.10733730E+04  d E =-.318134E-12  mag=     6.0001
```

There the difference is −1073.3730 − (−1065.1392) = −8.234 eV. The error bar is √(0.006² + 0.111² + 0.001²), which is rounded to 0.11 eV.

Against the pure elements, with E_F = 0, E_f = −8.240 + (0.160) + (−2.320) − (−12.580) + (−1)(0.099) = 2.08 ± 0.11 eV. It becomes 2.08 + (−3.48) − (−3.38) = 1.98 eV when Br-rich and 2.08 + (−3.20) − (−2.53) = 1.41 eV when Br-poor.

##### Its transition levels

Its lowest states cross where E_F = (0.75 − (−0.08))/1 = 0.82 eV, from +1 to 0 and E_F = (2.08 − (0.75))/1 = 1.34 eV, from 0 to −1.

#### The Fe-on-Sn antisite, on site Sn1

##### Charge 0

VASP printed this energy after each step of the relaxation, in eV, and then these last iterations.

```
   1 F= -.10508427E+04 E0= -.10508427E+04  d E =-.169702E-06  mag=     3.9999
   1 F= -.10513906E+04 E0= -.10513906E+04  d E =-.105139E+04  mag=     2.0030
   2 F= -.10514366E+04 E0= -.10514366E+04  d E =-.105144E+04  mag=     1.9999
   3 F= -.10514615E+04 E0= -.10514615E+04  d E =-.105146E+04  mag=     1.9996
   4 F= -.10514674E+04 E0= -.10514674E+04  d E =-.105147E+04  mag=     2.0006
   5 F= -.10514685E+04 E0= -.10514685E+04  d E =-.105147E+04  mag=     1.9997
   6 F= -.10514687E+04 E0= -.10514687E+04  d E =-.105147E+04  mag=     2.0000
   7 F= -.10514697E+04 E0= -.10514697E+04  d E =-.105147E+04  mag=     1.9998
   8 F= -.10514707E+04 E0= -.10514707E+04  d E =-.105147E+04  mag=     1.9997
   9 F= -.10514710E+04 E0= -.10514710E+04  d E =-.105147E+04  mag=     1.9998
  10 F= -.10514712E+04 E0= -.10514712E+04  d E =-.105147E+04  mag=     2.0002
  11 F= -.10514714E+04 E0= -.10514714E+04  d E =-.105147E+04  mag=     2.0003
  12 F= -.10514720E+04 E0= -.10514720E+04  d E =-.105147E+04  mag=     2.0000
   1 F= -.10514723E+04 E0= -.10514723E+04  d E =-.136798E-24  mag=     2.0000

       N       E                     dE             d eps       ncg     rms          rms(c)
DAV:   1    -0.105151079388E+04   -0.10515E+04   -0.12138E+00  1185   0.185E+00    0.236E+00
DAV:   2    -0.105149663801E+04    0.14156E-01   -0.79509E-02  1305   0.756E-01    0.119E+00
DAV:   3    -0.105147760558E+04    0.19032E-01   -0.29656E-02  1185   0.331E-01    0.570E-01
DAV:   4    -0.105147231793E+04    0.52876E-02   -0.26117E-02  1200   0.272E-01    0.284E-01
DAV:   5    -0.105147227788E+04    0.40051E-04   -0.56374E-03  1500   0.144E-01    0.207E-01
DAV:   6    -0.105147231413E+04   -0.36253E-04   -0.21756E-04   675   0.485E-02
   1 F= -.10514723E+04 E0= -.10514723E+04  d E =-.136798E-24  mag=     2.0000

  free  energy   TOTEN  =     -1051.47231413 eV
  energy  without entropy=    -1051.47231413  energy(sigma->0) =    -1051.47231413
```

It has 1 hole more than the nominal charges would give. It started from PET-OMat's structure, with the bonds round one or two ions bent to hold the extra charge, slightly shaken. In 14 steps F fell by 0.63 eV, E0 ended at −1051.4723 eV, and the largest force ended at 0.018 eV/Å. The cell's moment is 2.00 μB, against 0.00 without the defect. The relaxation and the second sampling of k took 11 min of wall time on 60 CPU cores.

Its atoms are Li 1 to 16, Fe 17 to 25, Br 26 to 81 and Sn 82 to 84. These are the relaxed atoms nearest to the defect, and any others that moved far, with the moments that VASP found in their spheres.

| Atom | From the defect (Å) | Offset x, y, z (Å) | Moved (Å) | Moment (μB) |
|---|---|---|---|---|
| Fe23 (the defect's) | 0.00 | 0.00 0.00 0.00 | 0.00 | 2.77 |
| Br60 | 2.45 | −0.99 2.12 −0.71 | 0.18 | −0.08 |
| Br61 | 2.45 | 0.99 −2.12 0.71 | 0.18 | −0.07 |
| Br62 | 2.47 | 2.00 1.22 0.75 | 0.15 | −0.10 |
| Br59 | 2.47 | −2.00 −1.23 −0.75 | 0.15 | −0.10 |
| Br57 | 2.48 | 0.99 −0.29 −2.25 | 0.15 | −0.11 |
| Br64 | 2.48 | −0.99 0.29 2.25 | 0.15 | −0.11 |
| Li10 | 3.73 | 3.20 1.01 −1.64 | 0.07 | 0.00 |
| Li11 | 3.73 | −3.20 −1.01 1.64 | 0.07 | 0.00 |
| Li9 | 3.75 | 0.01 1.97 −3.19 | 0.07 | 0.00 |
| Li12 | 3.75 | −0.01 −1.97 3.19 | 0.07 | 0.00 |
| Li3 | 3.76 | 3.22 −0.99 1.65 | 0.06 | 0.00 |
| Li2 | 3.76 | −3.23 1.00 −1.64 | 0.06 | 0.00 |
| Br31 | 4.67 | 4.41 −1.32 −0.79 | 0.02 | 0.00 |

VASP's levels round the last filled one were these, in eV.

```
 spin component 1
 k-point     1 :       0.2300   -0.2300    0.3330
  band No.  band energies     occupation
    257      -0.1299      1.00000
    258      -0.1193      1.00000
    259      -0.1127      1.00000
    260      -0.0980      1.00000
    261      -0.0650      1.00000
    262      -0.0268      1.00000
    263       0.6475      0.00000
    264       0.8016      0.00000
    265       1.7620      0.00000
    266       1.7950      0.00000
    267       1.8167      0.00000
    268       1.8346      0.00000
 spin component 2
 k-point     1 :       0.2300   -0.2300    0.3330
  band No.  band energies     occupation
    255      -0.1385      1.00000
    256      -0.1284      1.00000
    257      -0.1099      1.00000
    258      -0.1013      1.00000
    259      -0.0657      1.00000
    260      -0.0443      1.00000
    261       1.7586      0.00000
    262       1.7925      0.00000
    263       1.8130      0.00000
    264       1.8325      0.00000
    265       1.8456      0.00000
    266       1.8609      0.00000
```

The mean potential at the atoms differs from the perfect cell's so that +0.103 eV is added to each, and the perfect cell's highest filled level, 0.039 eV, is taken away. The shares are from VASP's projections on the atoms.

| Spin | Band | Level (eV) | Filling | Atoms spanned | Largest shares |
|---|---|---|---|---|---|
| up | 262 | 0.04 | 1.00 | 40.6 | Br64 5%, Br61 5%, Br62 4% |
| up | 263 | 0.71 | 0.00 | 5.1 | Fe23 32%, Br61 20%, Br60 20% |
| up | 264 | 0.87 | 0.00 | 4.7 | Fe23 35%, Br59 16%, Br62 15% |
| down | 260 | 0.02 | 1.00 | 34.5 | Fe23 9%, Br69 5%, Br80 4% |
| down | 261 | 1.82 | 0.00 | 5.2 | Fe20 23%, Fe25 22%, Fe17 21% |

E_defect − E_perfect = −1051.4723 − (−1065.0912) = 13.619 eV.

With the second sampling of k the same atoms gave this.

```
   1 F= -.10515293E+04 E0= -.10515293E+04  d E =-.116413E-11  mag=     2.0000
```

There the difference is −1051.5293 − (−1065.1392) = 13.610 eV. The error bar is √(0.009² + 0.000²), which is rounded to 0.01 eV.

Against the pure elements, with E_F = 0, E_f = 13.619 − (−12.580) + (−24.336) = 1.86 ± 0.01 eV. It becomes 1.86 − (−3.38) + (−3.93) = 1.32 eV when Br-rich and 1.86 − (−2.53) + (−2.79) = 1.61 eV when Br-poor.

##### Charge −1

VASP printed this energy after each step of the relaxation, in eV, and then these last iterations.

```
   1 F= -.10514833E+04 E0= -.10514833E+04  d E =-.672682E-18  mag=     5.0000
   1 F= -.10516150E+04 E0= -.10516150E+04  d E =-.105161E+04  mag=     5.0000
   2 F= -.10516711E+04 E0= -.10516711E+04  d E =-.105167E+04  mag=     5.0000
   3 F= -.10517056E+04 E0= -.10517056E+04  d E =-.105171E+04  mag=     5.0000
   4 F= -.10517126E+04 E0= -.10517126E+04  d E =-.105171E+04  mag=     5.0000
   5 F= -.10517159E+04 E0= -.10517159E+04  d E =-.105172E+04  mag=     5.0000
   6 F= -.10517146E+04 E0= -.10517146E+04  d E =-.105171E+04  mag=     5.0000
   7 F= -.10517163E+04 E0= -.10517163E+04  d E =-.105172E+04  mag=     5.0000
   8 F= -.10517180E+04 E0= -.10517180E+04  d E =-.105172E+04  mag=     5.0000
   9 F= -.10517193E+04 E0= -.10517193E+04  d E =-.105172E+04  mag=     5.0000
  10 F= -.10517199E+04 E0= -.10517199E+04  d E =-.105172E+04  mag=     5.0000
  11 F= -.10517201E+04 E0= -.10517201E+04  d E =-.105172E+04  mag=     5.0000
  12 F= -.10517200E+04 E0= -.10517200E+04  d E =-.105172E+04  mag=     5.0000
   1 F= -.10517206E+04 E0= -.10517206E+04  d E =-.558354E-21  mag=     5.0000

       N       E                     dE             d eps       ncg     rms          rms(c)
DAV:   1    -0.105176113072E+04   -0.10518E+04   -0.10929E+00  1185   0.175E+00    0.228E+00
DAV:   2    -0.105174608998E+04    0.15041E-01   -0.80768E-02  1260   0.704E-01    0.113E+00
DAV:   3    -0.105172623298E+04    0.19857E-01   -0.32396E-02  1260   0.325E-01    0.532E-01
DAV:   4    -0.105172059448E+04    0.56385E-02   -0.28692E-02  1185   0.274E-01    0.244E-01
DAV:   5    -0.105172060486E+04   -0.10380E-04   -0.60359E-03  1395   0.138E-01    0.215E-01
DAV:   6    -0.105172056837E+04    0.36490E-04   -0.29889E-04   735   0.451E-02
   1 F= -.10517206E+04 E0= -.10517206E+04  d E =-.558354E-21  mag=     5.0000

  free  energy   TOTEN  =     -1051.72056837 eV
  energy  without entropy=    -1051.72056837  energy(sigma->0) =    -1051.72056837
```

At this charge every ion could keep its nominal one. It started from the perfect crystal's positions, slightly shaken. In 14 steps F fell by 0.24 eV, E0 ended at −1051.7206 eV, and the largest force ended at 0.025 eV/Å. The cell's moment is 5.00 μB, against 0.00 without the defect. The relaxation and the second sampling of k took 21 min of wall time on 60 CPU cores.

Its atoms are Li 1 to 16, Fe 17 to 25, Br 26 to 81 and Sn 82 to 84. These are the relaxed atoms nearest to the defect, and any others that moved far, with the moments that VASP found in their spheres.

| Atom | From the defect (Å) | Offset x, y, z (Å) | Moved (Å) | Moment (μB) |
|---|---|---|---|---|
| Fe23 (the defect's) | 0.00 | 0.00 0.00 0.00 | 0.01 | 4.05 |
| Br62 | 2.55 | 2.06 1.28 0.78 | 0.07 | 0.10 |
| Br59 | 2.55 | −2.06 −1.28 −0.78 | 0.07 | 0.11 |
| Br60 | 2.56 | −1.05 2.21 −0.75 | 0.06 | 0.10 |
| Br64 | 2.56 | −1.02 0.30 2.34 | 0.06 | 0.10 |
| Br61 | 2.57 | 1.06 −2.22 0.75 | 0.07 | 0.11 |
| Br57 | 2.57 | 1.02 −0.30 −2.34 | 0.07 | 0.10 |
| Li12 | 3.64 | 0.01 −1.93 3.08 | 0.18 | 0.00 |
| Li9 | 3.64 | −0.01 1.92 −3.09 | 0.17 | 0.00 |
| Li11 | 3.65 | −3.13 −0.99 1.58 | 0.16 | 0.00 |
| Li10 | 3.65 | 3.13 0.98 −1.59 | 0.16 | 0.00 |
| Li2 | 3.66 | −3.14 0.96 −1.60 | 0.16 | 0.00 |
| Li3 | 3.66 | 3.15 −0.97 1.59 | 0.16 | 0.00 |
| Br34 | 4.67 | −4.42 1.31 0.80 | 0.02 | 0.00 |

VASP's levels round the last filled one were these, in eV.

```
 spin component 1
 k-point     1 :       0.2300   -0.2300    0.3330
  band No.  band energies     occupation
    259       0.0049      1.00000
    260       0.0319      1.00000
    261       0.0646      1.00000
    262       0.0960      1.00000
    263       0.2572      1.00000
    264       0.3072      1.00000
    265       1.7240      0.00000
    266       1.7576      0.00000
    267       1.7763      0.00000
    268       1.7955      0.00000
    269       1.8125      0.00000
    270       1.8281      0.00000
 spin component 2
 k-point     1 :       0.2300   -0.2300    0.3330
  band No.  band energies     occupation
    254       0.0546      1.00000
    255       0.0708      1.00000
    256       0.0954      1.00000
    257       0.1170      1.00000
    258       0.1426      1.00000
    259       0.1827      1.00000
    260       1.7186      0.00000
    261       1.7523      0.00000
    262       1.7708      0.00000
    263       1.7908      0.00000
    264       1.8078      0.00000
    265       1.8232      0.00000
```

The mean potential at the atoms differs from the perfect cell's so that +0.076 eV is added to each, and the perfect cell's highest filled level, 0.039 eV, is taken away. The shares are from VASP's projections on the atoms.

| Spin | Band | Level (eV) | Filling | Atoms spanned | Largest shares |
|---|---|---|---|---|---|
| up | 261 | 0.10 | 1.00 | 10.6 | Br59 17%, Br62 16%, Br64 11% |
| up | 262 | 0.13 | 1.00 | 14 | Br59 13%, Br62 13%, Br61 10% |
| up | 263 | 0.29 | 1.00 | 6.7 | Br64 21%, Br57 21%, Br61 15% |
| up | 264 | 0.34 | 1.00 | 6.8 | Br59 24%, Br62 23%, Fe23 14% |
| up | 265 | 1.76 | 0.00 | 5 | Fe24 26%, Fe19 25%, Fe22 18% |
| down | 255 | 0.11 | 1.00 | 9.1 | Br57 22%, Br61 19%, Br59 11% |
| down | 256 | 0.13 | 1.00 | 9.4 | Br62 18%, Br59 16%, Br60 12% |
| down | 257 | 0.15 | 1.00 | 13.3 | Br60 15%, Br57 11%, Br61 10% |
| down | 258 | 0.18 | 1.00 | 9.2 | Br62 18%, Br59 18%, Br64 12% |
| down | 259 | 0.22 | 1.00 | 12.7 | Br59 14%, Br62 12%, Br61 11% |
| down | 260 | 1.76 | 0.00 | 5.1 | Fe25 26%, Fe20 26%, Fe17 18% |

VASP's potentials at the atoms were these, in eV.

```
       1 -30.1067       2 -29.7137       3 -29.7154       4 -30.1125       5 -30.2079
       6 -30.0596       7 -30.0593       8 -30.2069       9 -29.8716      10 -29.7178
      11 -29.7202      12 -29.8744      13 -30.2105      14 -30.0687      15 -30.0661
      16 -30.2055      17 -56.0786      18 -56.0715      19 -56.1270      20 -56.1335
      21 -56.0838      22 -56.0796      23 -55.5425      24 -56.1361      25 -56.1402
      26 -69.0139      27 -68.5506      28 -69.0177      29 -68.6737      30 -68.5330
      31 -68.6623      32 -68.6677      33 -68.6691      34 -68.6653      35 -68.5410
      36 -68.6755      37 -69.0197      38 -68.5538      39 -69.0090      40 -69.0149
      41 -68.6111      42 -69.0233      43 -68.8552      44 -68.5845      45 -68.8446
      46 -68.8524      47 -68.8504      48 -68.8463      49 -68.5871      50 -68.8537
      51 -69.0193      52 -68.6044      53 -69.0175      54 -69.0166      55 -68.5446
      56 -69.0113      57 -68.0271      58 -68.5431      59 -68.0008      60 -68.0294
      61 -68.0238      62 -68.0120      63 -68.5522      64 -68.0395      65 -69.0100
      66 -68.5450      67 -69.0190      68 -69.0229      69 -68.6254      70 -69.0012
      71 -68.8370      72 -68.6047      73 -68.8122      74 -68.8193      75 -68.8163
      76 -68.8187      77 -68.5991      78 -68.8343      79 -69.0089      80 -68.6156
      81 -69.0273      82-111.9421      83-112.1230      84-112.0914
```

The point-charge model gives +0.206 eV for the images. Beyond 5.90 Å the 59 far atoms' potentials differ from the model's by +0.088 V, with a scatter of 0.025 V. So E_corr = 0.206 − (−1)(0.088) = +0.294 eV.

E_defect − E_perfect = −1051.7206 − (−1065.0912) = 13.371 eV.

With the second sampling of k the same atoms gave this.

```
   1 F= -.10517685E+04 E0= -.10517685E+04  d E =-.129216E-11  mag=     4.9999
```

There the difference is −1051.7685 − (−1065.1392) = 13.371 eV. The error bar is √(0.000² + 0.025² + 0.001²), which is rounded to 0.03 eV.

Against the pure elements, with E_F = 0, E_f = 13.371 + (0.294) − (−12.580) + (−24.336) + (−1)(0.099) = 1.81 ± 0.03 eV. It becomes 1.81 − (−3.38) + (−3.93) = 1.27 eV when Br-rich and 1.81 − (−2.53) + (−2.79) = 1.55 eV when Br-poor.

##### Its transition levels

Of these states, that at −1 is lowest for every Fermi level in the gap.

#### The Sn vacancy, on site Sn1

##### Charge −4

VASP printed this energy after each step of the relaxation, in eV, and then these last iterations.

```
   1 F= -.10289482E+04 E0= -.10289482E+04  d E =-.871325E-05  mag=     0.0000
   1 F= -.10293253E+04 E0= -.10293253E+04  d E =-.102933E+04  mag=     0.0000
   2 F= -.10293629E+04 E0= -.10293624E+04  d E =-.102936E+04  mag=    -0.0000
   3 F= -.10295439E+04 E0= -.10295428E+04  d E =-.102954E+04  mag=     0.0000
   4 F= -.10295633E+04 E0= -.10295626E+04  d E =-.102956E+04  mag=     0.0000
   5 F= -.10296500E+04 E0= -.10296490E+04  d E =-.102965E+04  mag=     0.0000
   6 F= -.10296996E+04 E0= -.10296979E+04  d E =-.102970E+04  mag=     0.0000
   7 F= -.10297644E+04 E0= -.10297628E+04  d E =-.102976E+04  mag=    -0.0000
   8 F= -.10292557E+04 E0= -.10292528E+04  d E =-.102926E+04  mag=    -0.0000
   9 F= -.10298688E+04 E0= -.10298688E+04  d E =-.102987E+04  mag=     0.0000
  10 F= -.10299584E+04 E0= -.10299584E+04  d E =-.102996E+04  mag=     0.0000
  11 F= -.10300560E+04 E0= -.10300560E+04  d E =-.103006E+04  mag=    -0.0000
  12 F= -.10300997E+04 E0= -.10300997E+04  d E =-.103010E+04  mag=    -0.0000
  13 F= -.10301171E+04 E0= -.10301171E+04  d E =-.103012E+04  mag=     0.0000
  14 F= -.10301306E+04 E0= -.10301306E+04  d E =-.103013E+04  mag=     0.0000
  15 F= -.10301283E+04 E0= -.10301283E+04  d E =-.103013E+04  mag=     0.0000
  16 F= -.10301316E+04 E0= -.10301316E+04  d E =-.103013E+04  mag=     0.0000
  17 F= -.10301157E+04 E0= -.10301157E+04  d E =-.103012E+04  mag=     0.0000
  18 F= -.10301388E+04 E0= -.10301388E+04  d E =-.103014E+04  mag=    -0.0000
  19 F= -.10297887E+04 E0= -.10297887E+04  d E =-.102979E+04  mag=     0.0000
  20 F= -.10301455E+04 E0= -.10301455E+04  d E =-.103015E+04  mag=    -0.0000
  21 F= -.10301400E+04 E0= -.10301400E+04  d E =-.103014E+04  mag=     0.0000
  22 F= -.10301455E+04 E0= -.10301455E+04  d E =-.103015E+04  mag=     0.0000
  23 F= -.10301379E+04 E0= -.10301379E+04  d E =-.103014E+04  mag=    -0.0000
  24 F= -.10301508E+04 E0= -.10301508E+04  d E =-.103015E+04  mag=     0.0000
  25 F= -.10301067E+04 E0= -.10301067E+04  d E =-.103011E+04  mag=     0.0000
  26 F= -.10301535E+04 E0= -.10301535E+04  d E =-.103015E+04  mag=     0.0000
  27 F= -.10301547E+04 E0= -.10301547E+04  d E =-.103015E+04  mag=     0.0000
  28 F= -.10301190E+04 E0= -.10301190E+04  d E =-.103012E+04  mag=     0.0000
  29 F= -.10301567E+04 E0= -.10301567E+04  d E =-.103016E+04  mag=     0.0000
  30 F= -.10301616E+04 E0= -.10301616E+04  d E =-.103016E+04  mag=     0.0000
  31 F= -.10301584E+04 E0= -.10301584E+04  d E =-.103016E+04  mag=     0.0000
  32 F= -.10301614E+04 E0= -.10301614E+04  d E =-.103016E+04  mag=     0.0000
  33 F= -.10301489E+04 E0= -.10301489E+04  d E =-.103015E+04  mag=    -0.0000
  34 F= -.10301680E+04 E0= -.10301680E+04  d E =-.103017E+04  mag=    -0.0000
  35 F= -.10300633E+04 E0= -.10300633E+04  d E =-.103006E+04  mag=    -0.0000
  36 F= -.10301723E+04 E0= -.10301723E+04  d E =-.103017E+04  mag=    -0.0000
  37 F= -.10301729E+04 E0= -.10301729E+04  d E =-.103017E+04  mag=    -0.0000
  38 F= -.10301617E+04 E0= -.10301617E+04  d E =-.103016E+04  mag=    -0.0000
  39 F= -.10301741E+04 E0= -.10301741E+04  d E =-.103017E+04  mag=    -0.0000
  40 F= -.10301026E+04 E0= -.10301026E+04  d E =-.103010E+04  mag=    -0.0000
  41 F= -.10301803E+04 E0= -.10301803E+04  d E =-.103018E+04  mag=    -0.0000
  42 F= -.10301795E+04 E0= -.10301795E+04  d E =-.103018E+04  mag=    -0.0000
  43 F= -.10301775E+04 E0= -.10301775E+04  d E =-.103018E+04  mag=     0.0000
  44 F= -.10301789E+04 E0= -.10301789E+04  d E =-.103018E+04  mag=     0.0000
  45 F= -.10301626E+04 E0= -.10301626E+04  d E =-.103016E+04  mag=    -0.0000
  46 F= -.10301846E+04 E0= -.10301846E+04  d E =-.103018E+04  mag=    -0.0000
  47 F= -.10300678E+04 E0= -.10300678E+04  d E =-.103007E+04  mag=    -0.0000
  48 F= -.10301925E+04 E0= -.10301925E+04  d E =-.103019E+04  mag=    -0.0000
  49 F= -.10301956E+04 E0= -.10301956E+04  d E =-.103020E+04  mag=    -0.0000
  50 F= -.10301864E+04 E0= -.10301864E+04  d E =-.103019E+04  mag=    -0.0000
  51 F= -.10301907E+04 E0= -.10301907E+04  d E =-.103019E+04  mag=    -0.0000
  52 F= -.10301736E+04 E0= -.10301736E+04  d E =-.103017E+04  mag=    -0.0000
  53 F= -.10302000E+04 E0= -.10302000E+04  d E =-.103020E+04  mag=    -0.0000
  54 F= -.10301812E+04 E0= -.10301812E+04  d E =-.103018E+04  mag=    -0.0000
  55 F= -.10301953E+04 E0= -.10301953E+04  d E =-.103020E+04  mag=    -0.0000
  56 F= -.10297304E+04 E0= -.10297304E+04  d E =-.102973E+04  mag=    -0.0000
   1 F= -.10302174E+04 E0= -.10302174E+04  d E =-.209146E-30  mag=    -0.0000
   1 F= -.10300070E+04 E0= -.10300070E+04  d E =-.105611E-30  mag=     0.0000
   1 F= -.10302166E+04 E0= -.10302166E+04  d E =-.210933E-30  mag=    -0.0000

       N       E                     dE             d eps       ncg     rms          rms(c)
DAV:   1    -0.103021658198E+04   -0.10302E+04   -0.66907E-04   675   0.118E-01    0.127E-01
DAV:   2    -0.103021657661E+04    0.53710E-05   -0.22794E-04   660   0.549E-02    0.871E-02
DAV:   3    -0.103021658082E+04   -0.42136E-05   -0.60807E-05   660   0.213E-02
   1 F= -.10302166E+04 E0= -.10302166E+04  d E =-.210933E-30  mag=    -0.0000

  free  energy   TOTEN  =     -1030.21658082 eV
  energy  without entropy=    -1030.21658082  energy(sigma->0) =    -1030.21658082
```

At this charge every ion could keep its nominal one. It started from the perfect crystal's positions, slightly shaken. In 60 steps F fell by 1.27 eV, E0 ended at −1030.2166 eV, and the largest force ended at 0.143 eV/Å. The cell's moment is 0.00 μB, against 0.00 without the defect. The relaxation and the second sampling of k took 130 min of wall time on 60 CPU cores.

Its atoms are Li 1 to 16, Fe 17 to 24, Br 25 to 80 and Sn 81 to 83. These are the relaxed atoms nearest to the defect, and any others that moved far, with the moments that VASP found in their spheres.

| Atom | From the defect (Å) | Offset x, y, z (Å) | Moved (Å) | Moment (μB) |
|---|---|---|---|---|
| Br59 | 2.38 | −0.87 1.99 −0.98 | 0.40 | 0.35 |
| Br60 | 2.39 | 0.87 −2.00 0.98 | 0.39 | −0.35 |
| Br56 | 2.40 | 0.87 −0.02 −2.24 | 0.36 | 0.35 |
| Br63 | 2.41 | −0.88 0.02 2.24 | 0.36 | −0.35 |
| Br58 | 2.98 | −2.30 −1.64 −0.94 | 0.41 | 0.02 |
| Br61 | 2.98 | 2.30 1.64 0.95 | 0.41 | −0.02 |
| Li3 | 3.43 | 2.95 −0.62 1.64 | 0.52 | 0.00 |
| Li2 | 3.43 | −2.95 0.62 −1.63 | 0.52 | 0.00 |
| Li10 | 3.47 | 2.98 1.18 −1.35 | 0.45 | 0.00 |
| Li11 | 3.48 | −2.98 −1.18 1.35 | 0.44 | 0.00 |
| Li9 | 3.93 | 0.02 2.08 −3.34 | 0.12 | 0.00 |
| Li12 | 3.93 | −0.02 −2.08 3.34 | 0.12 | 0.00 |
| Br30 | 4.55 | 4.32 −1.22 −0.74 | 0.12 | 0.00 |
| Br33 | 4.57 | −4.33 1.22 0.75 | 0.11 | 0.00 |

These pairs are much closer than any of their kind in the perfect crystal: Br–Br at 2.94 Å and Br–Br at 2.96 Å.

VASP's levels round the last filled one were these, in eV.

```
 spin component 1
 k-point     1 :       0.2300   -0.2300    0.3330
  band No.  band energies     occupation
    254       0.3086      1.00000
    255       0.3746      1.00000
    256       0.4175      1.00000
    257       0.7203      1.00000
    258       0.8583      1.00000
    259       0.9215      1.00000
    260       1.5236      0.00000
    261       1.6295      0.00000
    262       1.6940      0.00000
    263       1.7278      0.00000
    264       1.7655      0.00000
    265       1.7791      0.00000
 spin component 2
 k-point     1 :       0.2300   -0.2300    0.3330
  band No.  band energies     occupation
    254       0.3068      1.00000
    255       0.3712      1.00000
    256       0.4123      1.00000
    257       0.7303      1.00000
    258       0.8574      1.00000
    259       0.9211      1.00000
    260       1.5499      0.00000
    261       1.6364      0.00000
    262       1.6950      0.00000
    263       1.7266      0.00000
    264       1.7676      0.00000
    265       1.7791      0.00000
```

The mean potential at the atoms differs from the perfect cell's so that +0.067 eV is added to each, and the perfect cell's highest filled level, 0.039 eV, is taken away. The shares are from VASP's projections on the atoms.

| Spin | Band | Level (eV) | Filling | Atoms spanned | Largest shares |
|---|---|---|---|---|---|
| up | 254 | 0.34 | 1.00 | 4 | Br61 47%, Br58 15%, Br59 6% |
| up | 255 | 0.40 | 1.00 | 5.6 | Br58 29%, Br61 27%, Br56 10% |
| up | 256 | 0.45 | 1.00 | 6.9 | Br58 23%, Br61 19%, Br56 18% |
| up | 257 | 0.75 | 1.00 | 1.3 | Fe23 87%, Br79 5% |
| up | 258 | 0.89 | 1.00 | 3.2 | Br58 45%, Br61 32%, Br60 3% |
| up | 259 | 0.95 | 1.00 | 3.4 | Br61 43%, Br58 32%, Br60 3% |
| up | 260 | 1.55 | 0.00 | 2.3 | Br60 47%, Br63 46% |
| up | 261 | 1.66 | 0.00 | 1.8 | Fe19 74%, Fe22 8%, Fe18 7% |
| up | 262 | 1.72 | 0.00 | 2.5 | Fe19 58%, Fe22 23%, Fe18 8% |
| down | 254 | 0.33 | 1.00 | 3.7 | Br58 49%, Br61 14%, Br60 6% |
| down | 255 | 0.40 | 1.00 | 5.7 | Br58 30%, Br61 25%, Br63 11% |
| down | 256 | 0.44 | 1.00 | 6.4 | Br61 30%, Br58 19%, Br63 14% |
| down | 257 | 0.76 | 1.00 | 1.3 | Fe24 87%, Br68 5% |
| down | 258 | 0.88 | 1.00 | 3.2 | Br61 45%, Br58 33%, Br59 3% |
| down | 259 | 0.95 | 1.00 | 3.4 | Br58 43%, Br61 32%, Br59 3% |
| down | 260 | 1.58 | 0.00 | 2.3 | Br59 47%, Br56 46% |
| down | 261 | 1.66 | 0.00 | 1.8 | Fe20 74%, Fe21 9%, Fe17 6% |

VASP's potentials at the atoms were these, in eV.

```
       1 -30.3318       2 -29.6653       3 -29.6471       4 -30.2815       5 -30.2229
       6 -30.3135       7 -30.3240       8 -30.2071       9 -29.8430      10 -29.6383
      11 -29.6297      12 -29.8595      13 -30.3134      14 -30.1589      15 -30.1369
      16 -30.3102      17 -56.0715      18 -56.0808      19 -56.1883      20 -56.1885
      21 -56.1675      22 -56.1742      23 -53.4296      24 -53.4139      25 -69.1639
      26 -68.5837      27 -68.8230      28 -68.8237      29 -68.6201      30 -68.8235
      31 -68.8187      32 -68.8185      33 -68.8187      34 -68.6110      35 -68.8206
      36 -68.8272      37 -68.5762      38 -69.1553      39 -68.8147      40 -68.7883
      41 -69.0153      42 -69.1175      43 -68.7554      44 -69.1083      45 -69.1052
      46 -69.1037      47 -69.1201      48 -68.7586      49 -69.1217      50 -68.9943
      51 -68.7830      52 -68.8288      53 -68.9189      54 -68.6834      55 -69.1084
      56 -68.3366      57 -68.6128      58 -66.8708      59 -68.3293      60 -68.3306
      61 -66.8720      62 -68.6203      63 -68.3337      64 -69.1021      65 -68.6894
      66 -68.9214      67 -69.1089      68 -68.0920      69 -69.1201      70 -69.0892
      71 -68.3313      72 -69.0630      73 -69.1001      74 -69.1015      75 -69.0605
      76 -68.3314      77 -69.0869      78 -69.1240      79 -68.0835      80 -69.0987
      81-112.1648      82-112.4320      83-112.3430
```

Fe24, 7.2 Å away, lies 2.9 V from the far atoms' median, and its moment has gone from 4.03 to 3.67 μB, so it holds a carrier. So the alignment leaves out Br27, Br50, Br52, Br53, Fe24 and Br68. Fe23, 7.2 Å away, lies 2.9 V from the far atoms' median, and its moment has gone from −4.03 to −3.67 μB, so it holds a carrier. So the alignment leaves out Br36, Br39, Br41, Br66, Fe23 and Br79.

The point-charge model gives +3.301 eV for the images. Beyond 5.90 Å the 47 remaining far atoms' potentials differ from the model's by +0.051 V, with a scatter of 0.192 V. So E_corr = 3.301 − (−4)(0.051) = +3.506 eV.

E_defect − E_perfect = −1030.2166 − (−1065.0912) = 34.875 eV.

With the second sampling of k the same atoms gave this.

```
   1 F= -.10302674E+04 E0= -.10302674E+04  d E =-.259527E-21  mag=    -0.0000
```

There the difference is −1030.2674 − (−1065.1392) = 34.872 eV. The error bar is √(0.003² + 0.768² + 0.017²), which is rounded to 0.77 eV.

Against the pure elements, with E_F = 0, E_f = 34.875 + (3.506) + (−24.336) + (−4)(0.099) = 13.65 ± 0.77 eV. It becomes 13.65 + (−3.93) = 9.73 eV when Br-rich and 13.65 + (−2.79) = 10.86 eV when Br-poor.

#### The Sn interstitial, from void 4

##### Charge +4

VASP printed this energy after each step of the relaxation, in eV, and then these last iterations.

```
   1 F= -.10935482E+04 E0= -.10935461E+04  d E =-.418192E-02  mag=     0.0000
   1 F= -.10941951E+04 E0= -.10941951E+04  d E =-.109420E+04  mag=    -0.0000
   2 F= -.10945799E+04 E0= -.10945799E+04  d E =-.109458E+04  mag=     0.0000
   3 F= -.10948382E+04 E0= -.10948382E+04  d E =-.109484E+04  mag=    -0.0000
   4 F= -.10949470E+04 E0= -.10949470E+04  d E =-.109495E+04  mag=    -0.0000
   5 F= -.10949900E+04 E0= -.10949900E+04  d E =-.109499E+04  mag=    -0.0000
   6 F= -.10950075E+04 E0= -.10950075E+04  d E =-.109501E+04  mag=    -0.0000
   7 F= -.10950081E+04 E0= -.10950081E+04  d E =-.109501E+04  mag=    -0.0000
   8 F= -.10950164E+04 E0= -.10950164E+04  d E =-.109502E+04  mag=    -0.0000
   9 F= -.10950162E+04 E0= -.10950162E+04  d E =-.109502E+04  mag=     0.0000
  10 F= -.10950227E+04 E0= -.10950227E+04  d E =-.109502E+04  mag=     0.0000
  11 F= -.10950229E+04 E0= -.10950229E+04  d E =-.109502E+04  mag=    -0.0000
  12 F= -.10950228E+04 E0= -.10950228E+04  d E =-.109502E+04  mag=    -0.0000
  13 F= -.10950221E+04 E0= -.10950221E+04  d E =-.109502E+04  mag=     0.0000
  14 F= -.10950232E+04 E0= -.10950232E+04  d E =-.109502E+04  mag=     0.0000
  15 F= -.10950210E+04 E0= -.10950210E+04  d E =-.109502E+04  mag=    -0.0000
  16 F= -.10950249E+04 E0= -.10950249E+04  d E =-.109502E+04  mag=    -0.0000
   1 F= -.10950249E+04 E0= -.10950249E+04  d E =-.170384E-23  mag=    -0.0000

       N       E                     dE             d eps       ncg     rms          rms(c)
...
DAV:   4    -0.109502566989E+04    0.31858E-01   -0.14769E-01  1260   0.673E-01    0.634E-01
DAV:   5    -0.109502649339E+04   -0.82350E-03   -0.42619E-02  1560   0.376E-01    0.581E-01
DAV:   6    -0.109502612674E+04    0.36665E-03   -0.27481E-03  1530   0.147E-01    0.308E-01
DAV:   7    -0.109502520857E+04    0.91817E-03   -0.16738E-03  1215   0.113E-01    0.229E-01
DAV:   8    -0.109502487058E+04    0.33799E-03   -0.17709E-03  1335   0.113E-01    0.674E-02
DAV:   9    -0.109502487013E+04    0.45127E-06   -0.59144E-04   960   0.511E-02
   1 F= -.10950249E+04 E0= -.10950249E+04  d E =-.170384E-23  mag=    -0.0000

  free  energy   TOTEN  =     -1095.02487013 eV
  energy  without entropy=    -1095.02487013  energy(sigma->0) =    -1095.02487013
```

At this charge every ion could keep its nominal one. It started from PET-OMat's structure, slightly shaken. In 18 steps F fell by 1.48 eV, E0 ended at −1095.0249 eV, and the largest force ended at 0.028 eV/Å. The cell's moment is 0.00 μB, against 0.00 without the defect. The relaxation and the second sampling of k took 30 min of wall time on 60 CPU cores.

Its atoms are Li 1 to 16, Fe 17 to 24, Br 25 to 80 and Sn 81 to 85. These are the relaxed atoms nearest to the defect, and any others that moved far, with the moments that VASP found in their spheres.

| Atom | From the defect (Å) | Offset x, y, z (Å) | Moved (Å) | Moment (μB) |
|---|---|---|---|---|
| Sn85 (the defect's) | 0.00 | 0.00 0.00 0.00 |  | 0.00 |
| Br51 | 2.57 | 2.14 −1.22 −0.74 | 0.15 | −0.03 |
| Br77 | 2.60 | −1.18 −0.20 −2.32 | 0.14 | 0.00 |
| Br39 | 2.61 | −1.14 −2.17 0.91 | 0.19 | −0.05 |
| Br40 | 2.66 | 0.99 0.56 2.40 | 0.03 | 0.07 |
| Br78 | 2.68 | 1.00 2.41 −0.63 | 0.14 | 0.08 |
| Br80 | 2.69 | −2.05 1.48 0.93 | 0.16 | 0.09 |
| Fe20 | 3.59 | −0.08 3.03 1.91 | 0.37 | 4.02 |
| Li16 | 3.61 | −0.09 −3.07 −1.89 | 0.62 | 0.00 |
| Br69 | 4.59 | 2.13 −3.34 2.32 | 0.10 | −0.18 |
| Br75 | 4.60 | 2.02 0.75 −4.06 | 0.10 | 0.00 |
| Br79 | 4.65 | −4.40 −1.34 −0.67 | 0.12 | −0.15 |
| Br62 | 4.71 | −2.33 3.46 −2.19 | 0.07 | 0.15 |
| Br52 | 4.77 | 4.40 1.64 0.85 | 0.07 | 0.17 |
| Fe19 | 5.11 | 3.35 −3.86 0.11 | 0.43 | −4.03 |
| Sn84 | 5.14 | 0.08 −0.58 −5.11 | 0.32 | 0.00 |
| Li13 | 5.19 | 3.47 1.95 3.34 | 0.30 | 0.00 |

VASP's levels round the last filled one were these, in eV.

```
 spin component 1
 k-point     1 :       0.2300   -0.2300    0.3330
  band No.  band energies     occupation
    264       0.1428      1.00000
    265       0.1686      1.00000
    266       0.1733      1.00000
    267       0.2202      1.00000
    268       0.2534      1.00000
    269       0.2836      1.00000
    270       1.5522      0.00000
    271       1.8510      0.00000
    272       1.8982      0.00000
    273       1.9290      0.00000
    274       1.9572      0.00000
    275       2.0030      0.00000
 spin component 2
 k-point     1 :       0.2300   -0.2300    0.3330
  band No.  band energies     occupation
    264       0.1517      1.00000
    265       0.1720      1.00000
    266       0.1887      1.00000
    267       0.2090      1.00000
    268       0.2494      1.00000
    269       0.2899      1.00000
    270       1.5223      0.00000
    271       1.7385      0.00000
    272       1.7656      0.00000
    273       1.7996      0.00000
    274       1.8086      0.00000
    275       1.9025      0.00000
```

The mean potential at the atoms differs from the perfect cell's so that −0.132 eV is added to each, and the perfect cell's highest filled level, 0.039 eV, is taken away. The shares are from VASP's projections on the atoms.

| Spin | Band | Level (eV) | Filling | Atoms spanned | Largest shares |
|---|---|---|---|---|---|
| up | 269 | 0.11 | 1.00 | 22 | Br30 9%, Br61 9%, Br33 6% |
| up | 270 | 1.38 | 0.00 | 9.8 | Sn85 22%, Fe23 14%, Fe19 10% |
| up | 271 | 1.68 | 0.00 | 3.3 | Fe19 51%, Fe23 18%, Fe22 10% |
| down | 269 | 0.12 | 1.00 | 21.4 | Br30 10%, Br61 9%, Br31 7% |
| down | 270 | 1.35 | 0.00 | 4.1 | Fe20 46%, Sn85 14%, Fe17 4% |
| down | 271 | 1.57 | 0.00 | 2.8 | Fe20 57%, Fe17 13%, Fe21 7% |
| down | 272 | 1.60 | 0.00 | 2.5 | Fe20 63%, Fe17 6%, Fe21 5% |
| down | 273 | 1.63 | 0.00 | 1.7 | Fe20 76%, Fe21 5%, Fe17 5% |
| down | 274 | 1.64 | 0.00 | 2.1 | Fe20 67%, Fe21 10%, Fe17 5% |

VASP's potentials at the atoms were these, in eV.

```
       1 -29.5667       2 -29.3554       3 -29.3624       4 -29.6291       5 -29.8479
       6 -29.7736       7 -29.7106       8 -29.7100       9 -29.6292      10 -29.2899
      11 -29.3663      12 -29.6678      13 -29.9226      14 -29.6174      15 -29.6500
      16 -30.1978      17 -55.8509      18 -55.7588      19 -55.9742      20 -56.1667
      21 -55.7959      22 -55.7640      23 -55.9170      24 -55.8340      25 -68.9823
      26 -68.4406      27 -68.8395      28 -68.1149      29 -68.2392      30 -68.0988
      31 -68.0970      32 -68.1257      33 -68.1197      34 -68.3060      35 -68.1322
      36 -68.8678      37 -68.3298      38 -69.0098      39 -69.3238      40 -69.3700
      41 -68.7625      42 -68.3787      43 -68.6747      44 -68.3514      45 -68.3761
      46 -68.3555      47 -68.3834      48 -68.4194      49 -68.3678      50 -68.7854
      51 -69.2558      52 -68.8099      53 -68.8685      54 -68.2018      55 -68.9190
      56 -68.1593      57 -68.1930      58 -68.1581      59 -68.1551      60 -68.1547
      61 -68.1381      62 -68.3027      63 -68.1794      64 -68.8494      65 -68.4744
      66 -68.6928      67 -68.7314      68 -68.2979      69 -68.8587      70 -68.7968
      71 -68.2546      72 -68.7777      73 -68.7173      74 -68.7405      75 -68.7047
      76 -68.3566      77 -69.2879      78 -69.4393      79 -68.3239      80 -69.4778
      81-111.3112      82-111.5605      83-111.3543      84-111.9471      85-112.5045
```

The point-charge model gives +3.301 eV for the images. Beyond 5.90 Å the 47 far atoms' potentials differ from the model's by +0.029 V, with a scatter of 0.213 V. So E_corr = 3.301 − (+4)(0.029) = +3.187 eV.

E_defect − E_perfect = −1095.0249 − (−1065.0912) = −29.934 eV.

With the second sampling of k the same atoms gave this.

```
   1 F= -.10950620E+04 E0= -.10950620E+04  d E =-.283469E-31  mag=     0.0000
```

There the difference is −1095.0620 − (−1065.1392) = −29.923 eV. The error bar is √(0.011² + 0.853² + 0.001²), which is rounded to 0.85 eV.

Against the pure elements, with E_F = 0, E_f = −29.934 + (3.187) − (−24.336) + (+4)(0.099) = −2.02 ± 0.85 eV. It becomes −2.02 − (−3.93) = 1.91 eV when Br-rich and −2.02 − (−2.79) = 0.77 eV when Br-poor.

##### Charge +3

VASP printed this energy after each step of the relaxation, in eV, and then these last iterations.

```
   1 F= -.10926226E+04 E0= -.10926207E+04  d E =-.388734E-02  mag=     0.9114
   1 F= -.10934261E+04 E0= -.10934261E+04  d E =-.109343E+04  mag=     1.0154
   2 F= -.10936646E+04 E0= -.10936646E+04  d E =-.109366E+04  mag=     0.9902
   3 F= -.10937433E+04 E0= -.10937433E+04  d E =-.109374E+04  mag=     0.9965
   4 F= -.10937738E+04 E0= -.10937738E+04  d E =-.109377E+04  mag=     0.9907
   5 F= -.10937868E+04 E0= -.10937868E+04  d E =-.109379E+04  mag=     1.0087
   6 F= -.10937785E+04 E0= -.10937785E+04  d E =-.109378E+04  mag=     0.9978
   7 F= -.10937965E+04 E0= -.10937965E+04  d E =-.109380E+04  mag=     1.0007
   8 F= -.10937979E+04 E0= -.10937979E+04  d E =-.109380E+04  mag=     1.0009
   9 F= -.10937986E+04 E0= -.10937986E+04  d E =-.109380E+04  mag=     0.9994
  10 F= -.10937993E+04 E0= -.10937993E+04  d E =-.109380E+04  mag=     1.0016
  11 F= -.10937983E+04 E0= -.10937983E+04  d E =-.109380E+04  mag=     0.9980
  12 F= -.10938001E+04 E0= -.10938001E+04  d E =-.109380E+04  mag=     1.0006
  13 F= -.10937993E+04 E0= -.10937993E+04  d E =-.109380E+04  mag=     0.9986
  14 F= -.10938006E+04 E0= -.10938006E+04  d E =-.109380E+04  mag=     0.9986
   1 F= -.10938004E+04 E0= -.10938004E+04  d E =-.494677E-25  mag=     1.0000

       N       E                     dE             d eps       ncg     rms          rms(c)
...
DAV:   4    -0.109380109629E+04    0.30827E-01   -0.13395E-01  1200   0.651E-01    0.681E-01
DAV:   5    -0.109380135924E+04   -0.26295E-03   -0.39664E-02  1605   0.386E-01    0.621E-01
DAV:   6    -0.109380126856E+04    0.90682E-04   -0.33916E-03  1590   0.176E-01    0.282E-01
DAV:   7    -0.109380074032E+04    0.52824E-03   -0.17036E-03  1290   0.118E-01    0.268E-01
DAV:   8    -0.109380044998E+04    0.29034E-03   -0.11361E-03  1230   0.108E-01    0.681E-02
DAV:   9    -0.109380042028E+04    0.29700E-04   -0.35432E-04   660   0.504E-02
   1 F= -.10938004E+04 E0= -.10938004E+04  d E =-.494677E-25  mag=     1.0000

  free  energy   TOTEN  =     -1093.80042028 eV
  energy  without entropy=    -1093.80042028  energy(sigma->0) =    -1093.80042028
```

It has 1 electron more than the nominal charges would give. It started from PET-OMat's structure, with the bonds round one or two ions bent to hold the extra charge, slightly shaken. In 16 steps F fell by 1.18 eV, E0 ended at −1093.8004 eV, and the largest force ended at 0.024 eV/Å. The cell's moment is 1.00 μB, against 0.00 without the defect. The relaxation and the second sampling of k took 21 min of wall time on 60 CPU cores.

Its atoms are Li 1 to 16, Fe 17 to 24, Br 25 to 80 and Sn 81 to 85. These are the relaxed atoms nearest to the defect, and any others that moved far, with the moments that VASP found in their spheres.

| Atom | From the defect (Å) | Offset x, y, z (Å) | Moved (Å) | Moment (μB) |
|---|---|---|---|---|
| Sn85 (the defect's) | 0.00 | 0.00 0.00 0.00 |  | 0.23 |
| Br51 | 2.69 | 2.23 −1.31 −0.74 | 0.08 | 0.02 |
| Br40 | 2.74 | 0.96 0.67 2.48 | 0.13 | 0.15 |
| Br39 | 2.75 | −1.23 −2.30 0.85 | 0.04 | −0.02 |
| Br77 | 2.76 | −1.22 −0.24 −2.46 | 0.11 | 0.07 |
| Br78 | 2.80 | 1.00 2.55 −0.61 | 0.09 | 0.15 |
| Br80 | 2.84 | −2.14 1.61 0.96 | 0.14 | 0.17 |
| Fe20 | 3.61 | −0.12 3.06 1.91 | 0.37 | 4.02 |
| Li16 | 3.62 | −0.16 −3.06 −1.92 | 0.65 | 0.00 |
| Br69 | 4.50 | 2.05 −3.27 2.31 | 0.05 | −0.18 |
| Br75 | 4.57 | 2.00 0.77 −4.04 | 0.06 | 0.00 |
| Br79 | 4.64 | −4.40 −1.32 −0.69 | 0.06 | −0.15 |
| Br52 | 4.72 | 4.33 1.66 0.85 | 0.06 | 0.17 |
| Br62 | 4.73 | −2.35 3.47 −2.19 | 0.07 | 0.15 |

VASP's levels round the last filled one were these, in eV.

```
 spin component 1
 k-point     1 :       0.2300   -0.2300    0.3330
  band No.  band energies     occupation
    265       0.1415      1.00000
    266       0.1541      1.00000
    267       0.1968      1.00000
    268       0.2216      1.00000
    269       0.2518      1.00000
    270       0.8787      1.00000
    271       1.8931      0.00000
    272       1.9618      0.00000
    273       2.0218      0.00000
    274       2.0342      0.00000
    275       2.0787      0.00000
    276       2.1109      0.00000
 spin component 2
 k-point     1 :       0.2300   -0.2300    0.3330
  band No.  band energies     occupation
    264       0.1345      1.00000
    265       0.1520      1.00000
    266       0.1675      1.00000
    267       0.1937      1.00000
    268       0.2144      1.00000
    269       0.2553      1.00000
    270       1.2234      0.00000
    271       1.7630      0.00000
    272       1.8242      0.00000
    273       1.8619      0.00000
    274       1.8794      0.00000
    275       1.9452      0.00000
```

The mean potential at the atoms differs from the perfect cell's so that −0.147 eV is added to each, and the perfect cell's highest filled level, 0.039 eV, is taken away. The shares are from VASP's projections on the atoms.

| Spin | Band | Level (eV) | Filling | Atoms spanned | Largest shares |
|---|---|---|---|---|---|
| up | 270 | 0.69 | 1.00 | 9 | Sn85 27%, Br77 8%, Br51 8% |
| up | 271 | 1.71 | 0.00 | 3.8 | Fe19 45%, Fe23 20%, Fe18 9% |
| down | 269 | 0.07 | 1.00 | 26.6 | Br30 8%, Br61 7%, Br31 6% |
| down | 270 | 1.04 | 0.00 | 8.3 | Sn85 29%, Br51 8%, Br77 8% |
| down | 271 | 1.58 | 0.00 | 1.6 | Fe20 78%, Fe21 5%, Fe17 4% |
| down | 272 | 1.64 | 0.00 | 1.9 | Fe20 72%, Fe21 8%, Fe17 6% |
| down | 273 | 1.68 | 0.00 | 1.6 | Fe20 78%, Fe21 5%, Fe17 5% |
| down | 274 | 1.69 | 0.00 | 2.8 | Fe20 56%, Fe21 15%, Fe17 10% |

VASP's potentials at the atoms were these, in eV.

```
       1 -29.6012       2 -29.4062       3 -29.4280       4 -29.6670       5 -29.8355
       6 -29.7572       7 -29.7054       8 -29.7260       9 -29.6615      10 -29.3588
      11 -29.4364      12 -29.7251      13 -29.8957      14 -29.6230      15 -29.6446
      16 -30.1435      17 -55.8658      18 -55.7403      19 -55.9038      20 -56.0988
      21 -55.8243      22 -55.7260      23 -55.8285      24 -55.8347      25 -68.9432
      26 -68.3519      27 -68.7942      28 -68.1859      29 -68.2119      30 -68.1791
      31 -68.1667      32 -68.1904      33 -68.1884      34 -68.3007      35 -68.2002
      36 -68.7682      37 -68.3115      38 -68.8616      39 -69.3032      40 -69.1824
      41 -68.7109      42 -68.3982      43 -68.5988      44 -68.3761      45 -68.3936
      46 -68.3758      47 -68.3986      48 -68.3360      49 -68.3820      50 -68.7658
      51 -69.1661      52 -68.8011      53 -68.8401      54 -68.1683      55 -68.8682
      56 -68.2208      57 -68.1716      58 -68.2224      59 -68.2148      60 -68.2276
      61 -68.2144      62 -68.2971      63 -68.2491      64 -68.7931      65 -68.4386
      66 -68.6968      67 -68.6952      68 -68.2822      69 -68.7853      70 -68.6653
      71 -68.2719      72 -68.6501      73 -68.6277      74 -68.6690      75 -68.6254
      76 -68.3138      77 -69.1523      78 -69.2847      79 -68.2775      80 -69.2727
      81-111.3894      82-111.5913      83-111.4353      84-111.8791      85-111.8093
```

The point-charge model gives +1.857 eV for the images. Beyond 5.90 Å the 47 far atoms' potentials differ from the model's by −0.037 V, with a scatter of 0.153 V. So E_corr = 1.857 − (+3)(−0.037) = +1.968 eV.

E_defect − E_perfect = −1093.8004 − (−1065.0912) = −28.709 eV.

With the second sampling of k the same atoms gave this.

```
   1 F= -.10938424E+04 E0= -.10938424E+04  d E =-.496595E-28  mag=     1.0000
```

There the difference is −1093.8424 − (−1065.1392) = −28.703 eV. The error bar is √(0.006² + 0.458² + 0.001²), which is rounded to 0.46 eV.

Against the pure elements, with E_F = 0, E_f = −28.709 + (1.968) − (−24.336) + (+3)(0.099) = −2.11 ± 0.46 eV. It becomes −2.11 − (−3.93) = 1.82 eV when Br-rich and −2.11 − (−2.79) = 0.68 eV when Br-poor.

##### Charge +2, started with one Sn reduced by two

VASP printed this energy after each step of the relaxation, in eV, and then these last iterations.

```
   1 F= -.10915091E+04 E0= -.10915091E+04  d E =-.114920E-25  mag=     0.0000
   1 F= -.10927129E+04 E0= -.10927129E+04  d E =-.989036E-13  mag=     0.0000
   1 F= -.10927860E+04 E0= -.10927860E+04  d E =-.835386E-13  mag=     0.0000
   1 F= -.10928162E+04 E0= -.10928162E+04  d E =-.220394E-13  mag=     0.0000
   1 F= -.10928260E+04 E0= -.10928260E+04  d E =-.316084E-18  mag=     0.0000
   1 F= -.10928316E+04 E0= -.10928316E+04  d E =-.245568E-19  mag=     0.0000
   1 F= -.10928356E+04 E0= -.10928356E+04  d E =-.161715E-19  mag=     0.0000

       N       E                     dE             d eps       ncg     rms          rms(c)
...
DAV:   9    -0.109284108836E+04    0.84915E-03   -0.42648E-02  1305   0.401E-01    0.391E-01
DAV:  10    -0.109284012385E+04    0.96450E-03   -0.79278E-03  1515   0.160E-01    0.341E-01
DAV:  11    -0.109283877254E+04    0.13513E-02   -0.98111E-04  1140   0.971E-02    0.256E-01
DAV:  12    -0.109283503804E+04    0.37345E-02   -0.11369E-02  1605   0.375E-01    0.251E-01
DAV:  13    -0.109283551377E+04   -0.47573E-03   -0.85279E-03  1305   0.158E-01    0.185E-01
DAV:  14    -0.109283556012E+04   -0.46343E-04   -0.11764E-03  1110   0.686E-02
   1 F= -.10928356E+04 E0= -.10928356E+04  d E =-.161715E-19  mag=     0.0000

  free  energy   TOTEN  =     -1092.83556012 eV
  energy  without entropy=    -1092.83556012  energy(sigma->0) =    -1092.83556012
```

It has 2 electrons more than the nominal charges would give. It started from the atoms of charge +3, with that cation's neighbours pushed out. In 7 steps F fell by 1.33 eV, E0 ended at −1092.8356 eV, and the largest force ended at 0.032 eV/Å. The cell's moment is 0.00 μB, against 0.00 without the defect. The relaxation and the second sampling of k took 28 min of wall time on 60 CPU cores.

Its atoms are Li 1 to 16, Fe 17 to 24, Br 25 to 80 and Sn 81 to 85. These are the relaxed atoms nearest to the defect, and any others that moved far, with the moments that VASP found in their spheres.

| Atom | From the defect (Å) | Offset x, y, z (Å) | Moved (Å) | Moment (μB) |
|---|---|---|---|---|
| Sn85 (the defect's) | 0.00 | 0.00 0.00 0.00 |  | −0.01 |
| Br51 | 2.79 | 2.31 −1.37 −0.76 | 0.17 | −0.07 |
| Br40 | 2.84 | 0.97 0.78 2.56 | 0.26 | 0.09 |
| Br77 | 2.89 | −1.25 −0.35 −2.58 | 0.26 | 0.00 |
| Br39 | 2.89 | −1.25 −2.45 0.88 | 0.13 | −0.12 |
| Br78 | 2.91 | 1.06 2.66 −0.56 | 0.16 | 0.12 |
| Br80 | 3.00 | −2.20 1.76 1.02 | 0.24 | 0.13 |
| Li16 | 3.65 | −0.15 −3.08 −1.95 | 0.68 | 0.00 |
| Fe20 | 3.67 | −0.10 3.09 1.97 | 0.42 | 4.02 |
| Br69 | 4.50 | 2.05 −3.28 2.30 | 0.08 | −0.18 |
| Br75 | 4.55 | 2.00 0.74 −4.02 | 0.08 | 0.00 |
| Br79 | 4.60 | −4.34 −1.36 −0.69 | 0.07 | −0.15 |
| Br62 | 4.70 | −2.32 3.47 −2.15 | 0.09 | 0.15 |
| Br52 | 4.73 | 4.33 1.70 0.87 | 0.10 | 0.17 |

VASP's levels round the last filled one were these, in eV.

```
 spin component 1
 k-point     1 :       0.2300   -0.2300    0.3330
  band No.  band energies     occupation
    265       0.1272      1.00000
    266       0.1479      1.00000
    267       0.1656      1.00000
    268       0.1894      1.00000
    269       0.2287      1.00000
    270       0.6958      1.00000
    271       1.9552      0.00000
    272       1.9978      0.00000
    273       2.0373      0.00000
    274       2.0567      0.00000
    275       2.0871      0.00000
    276       2.1114      0.00000
 spin component 2
 k-point     1 :       0.2300   -0.2300    0.3330
  band No.  band energies     occupation
    265       0.1267      1.00000
    266       0.1458      1.00000
    267       0.1684      1.00000
    268       0.1857      1.00000
    269       0.2239      1.00000
    270       0.7498      1.00000
    271       1.8308      0.00000
    272       1.9051      0.00000
    273       1.9521      0.00000
    274       1.9728      0.00000
    275       2.0053      0.00000
    276       2.0876      0.00000
```

The mean potential at the atoms differs from the perfect cell's so that −0.165 eV is added to each, and the perfect cell's highest filled level, 0.039 eV, is taken away. The shares are from VASP's projections on the atoms.

| Spin | Band | Level (eV) | Filling | Atoms spanned | Largest shares |
|---|---|---|---|---|---|
| up | 270 | 0.49 | 1.00 | 10.4 | Sn85 24%, Br77 9%, Br51 8% |
| up | 271 | 1.75 | 0.00 | 3.5 | Fe19 48%, Fe23 16%, Fe22 12% |
| down | 270 | 0.55 | 1.00 | 9.9 | Sn85 25%, Br51 9%, Br77 8% |
| down | 271 | 1.63 | 0.00 | 1.5 | Fe20 82%, Fe21 5%, Fe17 3% |
| down | 272 | 1.70 | 0.00 | 1.9 | Fe20 71%, Fe21 8%, Fe17 8% |

VASP's potentials at the atoms were these, in eV.

```
       1 -29.6561       2 -29.4763       3 -29.4692       4 -29.6812       5 -29.8141
       6 -29.7212       7 -29.7046       8 -29.7820       9 -29.7134      10 -29.4453
      11 -29.5073      12 -29.7430      13 -29.8342      14 -29.6258      15 -29.6547
      16 -30.1258      17 -55.7853      18 -55.7540      19 -55.8960      20 -56.0103
      21 -55.7990      22 -55.7481      23 -55.8371      24 -55.7948      25 -68.8612
      26 -68.3295      27 -68.7079      28 -68.2792      29 -68.2305      30 -68.2646
      31 -68.2558      32 -68.2721      33 -68.2709      34 -68.2661      35 -68.2739
      36 -68.7457      37 -68.2528      38 -68.8271      39 -69.1034      40 -68.9139
      41 -68.7239      42 -68.4177      43 -68.5161      44 -68.4042      45 -68.4077
      46 -68.3967      47 -68.4134      48 -68.2897      49 -68.3968      50 -68.7261
      51 -68.8627      52 -68.7320      53 -68.7514      54 -68.1998      55 -68.7836
      56 -68.3022      57 -68.2155      58 -68.3008      59 -68.3013      60 -68.2990
      61 -68.3029      62 -68.2544      63 -68.3163      64 -68.7525      65 -68.3419
      66 -68.6512      67 -68.7098      68 -68.2515      69 -68.7432      70 -68.6011
      71 -68.2379      72 -68.5074      73 -68.4970      74 -68.5844      75 -68.5190
      76 -68.3181      77 -68.9135      78 -69.0911      79 -68.2730      80 -69.0747
      81-111.4919      82-111.6268      83-111.5287      84-111.7858      85-111.1143
```

The point-charge model gives +0.825 eV for the images. Beyond 5.90 Å the 47 far atoms' potentials differ from the model's by −0.095 V, with a scatter of 0.099 V. So E_corr = 0.825 − (+2)(−0.095) = +1.015 eV.

E_defect − E_perfect = −1092.8356 − (−1065.0912) = −27.744 eV.

With the second sampling of k the same atoms gave this.

```
   1 F= -.10928785E+04 E0= -.10928785E+04  d E =-.151979E-15  mag=    -0.0000
```

There the difference is −1092.8785 − (−1065.1392) = −27.739 eV. The error bar is √(0.005² + 0.198² + 0.001²), which is rounded to 0.20 eV.

Against the pure elements, with E_F = 0, E_f = −27.744 + (1.015) − (−24.336) + (+2)(0.099) = −2.20 ± 0.20 eV. It becomes −2.20 − (−3.93) = 1.73 eV when Br-rich and −2.20 − (−2.79) = 0.59 eV when Br-poor.

Another start ended at nearly the same energy, in 16 min of wall time on 60 CPU cores.

```
1 F= -.10928365E+04 E0= -.10928365E+04  d E =-.893952E-23  mag=     0.0000
```

##### Its transition levels

Of these states, that at +2 is lowest for every Fermi level in the gap.

#### The Sn-on-Li antisite, on site Li1

##### Charge +3

VASP printed this energy after each step of the relaxation, in eV, and then these last iterations.

```
   1 F= -.10875375E+04 E0= -.10875345E+04  d E =-.587695E-02  mag=     0.0000
   1 F= -.10884523E+04 E0= -.10884523E+04  d E =-.246753E-12  mag=     0.0000
   1 F= -.10887563E+04 E0= -.10887563E+04  d E =-.850310E-19  mag=    -0.0000
   1 F= -.10888890E+04 E0= -.10888890E+04  d E =-.802431E-21  mag=     0.0000
   1 F= -.10889235E+04 E0= -.10889235E+04  d E =-.501150E-19  mag=     0.0000
   1 F= -.10889536E+04 E0= -.10889536E+04  d E =-.307451E-20  mag=     0.0000
   1 F= -.10889674E+04 E0= -.10889674E+04  d E =-.103508E-21  mag=     0.0000
   1 F= -.10889729E+04 E0= -.10889729E+04  d E =-.741226E-23  mag=     0.0000
   1 F= -.10889732E+04 E0= -.10889732E+04  d E =-.601291E-22  mag=     0.0000
   1 F= -.10889753E+04 E0= -.10889753E+04  d E =-.958277E-22  mag=     0.0000
   1 F= -.10889673E+04 E0= -.10889673E+04  d E =-.221668E-23  mag=     0.0000
   1 F= -.10889756E+04 E0= -.10889756E+04  d E =-.134960E-21  mag=     0.0000

       N       E                     dE             d eps       ncg     rms          rms(c)
...
DAV:  10    -0.108897752608E+04   -0.12770E-02   -0.21819E-02  1230   0.273E-01    0.386E-01
DAV:  11    -0.108897719049E+04    0.33558E-03   -0.17393E-03  1515   0.914E-02    0.360E-01
DAV:  12    -0.108897626778E+04    0.92271E-03   -0.17658E-03  1350   0.165E-01    0.192E-01
DAV:  13    -0.108897543772E+04    0.83006E-03   -0.39379E-03  1560   0.185E-01    0.127E-01
DAV:  14    -0.108897562920E+04   -0.19147E-03   -0.30753E-03  1305   0.958E-02    0.961E-02
DAV:  15    -0.108897559865E+04    0.30544E-04   -0.13768E-04   660   0.362E-02
   1 F= -.10889756E+04 E0= -.10889756E+04  d E =-.134960E-21  mag=     0.0000

  free  energy   TOTEN  =     -1088.97559865 eV
  energy  without entropy=    -1088.97559865  energy(sigma->0) =    -1088.97559865
```

At this charge every ion could keep its nominal one. It started from the perfect crystal's positions, slightly shaken. In 12 steps F fell by 1.44 eV, E0 ended at −1088.9756 eV, and the largest force ended at 0.025 eV/Å. The cell's moment is 0.00 μB, against 0.00 without the defect. The relaxation and the second sampling of k took 34 min of wall time on 60 CPU cores.

Its atoms are Li 1 to 15, Fe 16 to 23, Br 24 to 79 and Sn 80 to 84. These are the relaxed atoms nearest to the defect, and any others that moved far, with the moments that VASP found in their spheres.

| Atom | From the defect (Å) | Offset x, y, z (Å) | Moved (Å) | Moment (μB) |
|---|---|---|---|---|
| Sn82 (the defect's) | 0.00 | 0.00 0.00 0.00 | 0.02 | 0.00 |
| Br56 | 2.62 | 2.16 1.31 0.70 | 0.11 | −0.06 |
| Br25 | 2.63 | −2.16 −1.21 −0.87 | 0.10 | 0.06 |
| Br55 | 2.63 | 1.04 −2.30 0.73 | 0.12 | 0.00 |
| Br58 | 2.63 | −1.04 0.34 2.39 | 0.11 | 0.00 |
| Br68 | 2.67 | −1.08 2.29 −0.82 | 0.13 | 0.01 |
| Br37 | 2.67 | 1.09 −0.28 −2.43 | 0.12 | −0.10 |
| Li2 | 3.93 | −3.42 −0.98 1.67 | 0.18 | 0.00 |
| Li9 | 3.94 | 3.42 −1.09 1.62 | 0.21 | 0.00 |
| Fe21 | 3.95 | 3.44 0.96 −1.68 | 0.24 | −4.03 |
| Fe17 | 3.95 | −3.44 1.09 −1.60 | 0.24 | 4.03 |
| Sn83 | 4.08 | 0.01 −2.16 3.46 | 0.27 | 0.00 |
| Fe18 | 4.09 | 0.01 2.16 −3.47 | 0.17 | −4.01 |
| Br63 | 4.45 | −2.12 0.80 −3.83 | 0.10 | −0.01 |

On the way, 2 of the magnetic ions' moments turned over, so this energy also has that change of spin order in it.

VASP's levels round the last filled one were these, in eV.

```
 spin component 1
 k-point     1 :       0.2300   -0.2300    0.3330
  band No.  band energies     occupation
    264       0.2254      1.00000
    265       0.2382      1.00000
    266       0.2834      1.00000
    267       0.3129      1.00000
    268       0.3432      1.00000
    269       0.3599      1.00000
    270       1.3886      0.00000
    271       1.6529      0.00000
    272       1.6764      0.00000
    273       1.6856      0.00000
    274       1.7030      0.00000
    275       1.8106      0.00000
 spin component 2
 k-point     1 :       0.2300   -0.2300    0.3330
  band No.  band energies     occupation
    264       0.2265      1.00000
    265       0.2652      1.00000
    266       0.2827      1.00000
    267       0.2994      1.00000
    268       0.3127      1.00000
    269       0.3762      1.00000
    270       1.4287      0.00000
    271       1.6896      0.00000
    272       1.7087      0.00000
    273       1.7346      0.00000
    274       1.8378      0.00000
    275       1.9496      0.00000
```

The mean potential at the atoms differs from the perfect cell's so that −0.099 eV is added to each, and the perfect cell's highest filled level, 0.039 eV, is taken away. The shares are from VASP's projections on the atoms.

| Spin | Band | Level (eV) | Filling | Atoms spanned | Largest shares |
|---|---|---|---|---|---|
| up | 265 | 0.10 | 1.00 | 22.2 | Br24 9%, Br39 7%, Br79 6% |
| up | 266 | 0.15 | 1.00 | 23.6 | Br33 9%, Br44 7%, Br70 7% |
| up | 267 | 0.18 | 1.00 | 21.2 | Br26 8%, Br49 8%, Br77 8% |
| up | 268 | 0.21 | 1.00 | 15.3 | Br67 17%, Br49 9%, Br52 8% |
| up | 269 | 0.22 | 1.00 | 19.6 | Br42 14%, Br33 7%, Br54 7% |
| up | 270 | 1.25 | 0.00 | 3.4 | Fe21 51%, Sn82 14%, Fe22 6% |
| up | 271 | 1.52 | 0.00 | 2 | Fe21 68%, Fe18 15%, Br40 3% |
| up | 272 | 1.54 | 0.00 | 4.2 | Fe21 41%, Fe22 20%, Fe18 16% |
| up | 273 | 1.55 | 0.00 | 1.9 | Fe21 71%, Fe22 6%, Fe18 6% |
| up | 274 | 1.57 | 0.00 | 1.8 | Fe21 74%, Fe18 7%, Fe22 6% |
| up | 275 | 1.67 | 0.00 | 4.5 | Fe18 30%, Fe22 29%, Fe21 22% |
| down | 265 | 0.13 | 1.00 | 16.2 | Br67 18%, Br70 7%, Br33 6% |
| down | 266 | 0.15 | 1.00 | 22.3 | Br42 9%, Br33 9%, Br52 7% |
| down | 267 | 0.16 | 1.00 | 17.8 | Br67 14%, Br42 10%, Br70 8% |
| down | 268 | 0.18 | 1.00 | 19.2 | Br39 12%, Br79 8%, Br26 7% |
| down | 269 | 0.24 | 1.00 | 19.5 | Br39 12%, Br70 9%, Br26 7% |
| down | 270 | 1.29 | 0.00 | 2.8 | Fe17 57%, Sn82 15%, Br58 4% |
| down | 271 | 1.55 | 0.00 | 1.6 | Fe17 79%, Br38 5%, Br65 5% |
| down | 272 | 1.57 | 0.00 | 1.3 | Fe17 86%, Br28 3%, Br65 3% |
| down | 273 | 1.60 | 0.00 | 1.2 | Fe17 91%, Br28 4% |
| down | 274 | 1.70 | 0.00 | 3.3 | Fe17 52%, Sn82 15%, Br25 6% |

VASP's potentials at the atoms were these, in eV.

```
       1 -29.9873       2 -29.9969       3 -29.5863       4 -29.5770       5 -29.4806
       6 -29.3085       7 -29.5773       8 -29.8397       9 -29.9877      10 -29.5802
      11 -29.6930      12 -29.4879      13 -29.3381      14 -29.4954      15 -29.8596
      16 -55.5997      17 -56.3045      18 -56.0378      19 -55.5636      20 -55.6045
      21 -56.2979      22 -56.0677      23 -55.5543      24 -68.4316      25 -69.5725
      26 -68.4000      27 -68.5105      28 -68.6587      29 -68.4734      30 -68.5281
      31 -68.4022      32 -68.4884      33 -68.0197      34 -68.4388      35 -69.2101
      36 -68.0584      37 -69.7760      38 -69.2266      39 -68.0106      40 -69.1493
      41 -68.2007      42 -67.9728      43 -68.2146      44 -68.1674      45 -68.2501
      46 -68.1766      47 -68.6592      48 -68.2484      49 -68.4047      50 -68.6529
      51 -68.4427      52 -68.4508      53 -68.6494      54 -68.4486      55 -69.6577
      56 -69.5708      57 -68.9672      58 -69.6413      59 -68.8597      60 -68.9792
      61 -68.0219      62 -68.8844      63 -69.0808      64 -68.0458      65 -69.1094
      66 -69.0451      67 -67.9753      68 -69.7553      69 -68.2363      70 -67.9993
      71 -68.2575      72 -68.1968      73 -68.3074      74 -68.2514      75 -68.5335
      76 -68.2632      77 -68.4432      78 -68.4984      79 -68.4241      80-111.6907
      81-111.4295      82-112.6940      83-112.2016      84-111.4643
```

The point-charge model gives +1.857 eV for the images. Beyond 5.90 Å the 56 far atoms' potentials differ from the model's by −0.056 V, with a scatter of 0.142 V. So E_corr = 1.857 − (+3)(−0.056) = +2.024 eV.

E_defect − E_perfect = −1088.9756 − (−1065.0912) = −23.884 eV.

With the second sampling of k the same atoms gave this.

```
   1 F= -.10890040E+04 E0= -.10890040E+04  d E =-.129677E-24  mag=    -0.0000
```

There the difference is −1089.0040 − (−1065.1392) = −23.865 eV. The error bar is √(0.020² + 0.426² + 0.002²), which is rounded to 0.43 eV.

Against the pure elements, with E_F = 0, E_f = −23.884 + (2.024) + (−2.320) − (−24.336) + (+3)(0.099) = 0.45 ± 0.43 eV. It becomes 0.45 + (−3.48) − (−3.93) = 0.89 eV when Br-rich and 0.45 + (−3.20) − (−2.79) = 0.04 eV when Br-poor.

##### Charge +2

VASP printed this energy after each step of the relaxation, in eV, and then these last iterations.

```
   1 F= -.10870306E+04 E0= -.10870306E+04  d E =-.332355E-19  mag=     1.0000
   1 F= -.10876006E+04 E0= -.10876006E+04  d E =-.108760E+04  mag=     9.0024
   2 F= -.10877474E+04 E0= -.10877474E+04  d E =-.108775E+04  mag=     9.0005
   3 F= -.10878517E+04 E0= -.10878517E+04  d E =-.108785E+04  mag=     8.9995
   4 F= -.10879304E+04 E0= -.10879304E+04  d E =-.108793E+04  mag=     8.9997
   5 F= -.10880254E+04 E0= -.10880254E+04  d E =-.108803E+04  mag=     8.9999
   6 F= -.10880486E+04 E0= -.10880486E+04  d E =-.108805E+04  mag=     9.0001
   7 F= -.10880906E+04 E0= -.10880906E+04  d E =-.108809E+04  mag=     9.0000
   8 F= -.10880997E+04 E0= -.10880997E+04  d E =-.108810E+04  mag=     9.0000
   9 F= -.10881025E+04 E0= -.10881025E+04  d E =-.108810E+04  mag=     9.0001
  10 F= -.10881027E+04 E0= -.10881027E+04  d E =-.108810E+04  mag=     9.0000
  11 F= -.10881035E+04 E0= -.10881035E+04  d E =-.108810E+04  mag=     8.9999
  12 F= -.10881036E+04 E0= -.10881036E+04  d E =-.108810E+04  mag=     8.9999
   1 F= -.10881041E+04 E0= -.10881041E+04  d E =-.161429E-30  mag=     9.0000

       N       E                     dE             d eps       ncg     rms          rms(c)
DAV:   1    -0.108811932509E+04   -0.10881E+04   -0.49488E-01  1140   0.119E+00    0.155E+00
DAV:   2    -0.108811469886E+04    0.46262E-02   -0.40499E-02  1230   0.443E-01    0.805E-01
DAV:   3    -0.108810670777E+04    0.79911E-02   -0.11185E-02  1215   0.216E-01    0.419E-01
DAV:   4    -0.108810414440E+04    0.25634E-02   -0.12150E-02  1185   0.177E-01    0.187E-01
DAV:   5    -0.108810412978E+04    0.14624E-04   -0.36579E-03  1545   0.109E-01    0.147E-01
DAV:   6    -0.108810409273E+04    0.37048E-04   -0.15074E-04   630   0.383E-02
   1 F= -.10881041E+04 E0= -.10881041E+04  d E =-.161429E-30  mag=     9.0000

  free  energy   TOTEN  =     -1088.10409273 eV
  energy  without entropy=    -1088.10409273  energy(sigma->0) =    -1088.10409273
```

It has 1 electron more than the nominal charges would give. It started from the perfect crystal's positions, with the bonds round one or two ions bent to hold the extra charge, slightly shaken. In 14 steps F fell by 1.07 eV, E0 ended at −1088.1041 eV, and the largest force ended at 0.034 eV/Å. The cell's moment is 9.00 μB, against 0.00 without the defect. The relaxation and the second sampling of k took 31 min of wall time on 60 CPU cores.

Its atoms are Li 1 to 15, Fe 16 to 23, Br 24 to 79 and Sn 80 to 84. These are the relaxed atoms nearest to the defect, and any others that moved far, with the moments that VASP found in their spheres.

| Atom | From the defect (Å) | Offset x, y, z (Å) | Moved (Å) | Moment (μB) |
|---|---|---|---|---|
| Sn82 (the defect's) | 0.00 | 0.00 0.00 0.00 | 0.04 | −0.02 |
| Br25 | 2.60 | −2.13 −1.24 −0.82 | 0.15 | 0.03 |
| Br56 | 2.63 | 2.18 1.29 0.73 | 0.11 | 0.06 |
| Br68 | 2.64 | −1.04 2.29 −0.79 | 0.16 | −0.02 |
| Br55 | 2.66 | 1.05 −2.31 0.80 | 0.08 | 0.00 |
| Br58 | 2.67 | −1.02 0.33 2.44 | 0.09 | 0.00 |
| Br37 | 2.67 | 1.13 −0.31 −2.40 | 0.14 | 0.01 |
| Fe17 | 3.86 | −3.37 1.07 −1.54 | 0.17 | 3.68 |
| Li2 | 3.93 | −3.44 −0.90 1.67 | 0.20 | 0.00 |
| Li9 | 3.95 | 3.43 −1.08 1.64 | 0.21 | 0.00 |
| Fe21 | 3.96 | 3.47 0.95 −1.66 | 0.26 | 4.02 |
| Fe18 | 4.07 | −0.01 2.15 −3.45 | 0.18 | −4.00 |
| Sn83 | 4.07 | 0.00 −2.12 3.47 | 0.24 | 0.00 |
| Br66 | 4.43 | 2.12 3.07 −2.38 | 0.12 | −0.01 |

On the way, 3 of the magnetic ions' moments turned over, so this energy also has that change of spin order in it.

VASP's levels round the last filled one were these, in eV.

```
 spin component 1
 k-point     1 :       0.2300   -0.2300    0.3330
  band No.  band energies     occupation
    269       0.1546      1.00000
    270       0.1988      1.00000
    271       0.2199      1.00000
    272       0.2393      1.00000
    273       0.2538      1.00000
    274       0.2828      1.00000
    275       1.6980      0.00000
    276       1.9052      0.00000
    277       1.9736      0.00000
    278       2.0302      0.00000
    279       2.0501      0.00000
    280       2.0930      0.00000
 spin component 2
 k-point     1 :       0.2300   -0.2300    0.3330
  band No.  band energies     occupation
    260       0.1838      1.00000
    261       0.1892      1.00000
    262       0.2038      1.00000
    263       0.2208      1.00000
    264       0.2777      1.00000
    265       0.6613      1.00000
    266       1.5759      0.00000
    267       1.8379      0.00000
    268       1.8814      0.00000
    269       1.9063      0.00000
    270       1.9443      0.00000
    271       2.0634      0.00000
```

The mean potential at the atoms differs from the perfect cell's so that −0.137 eV is added to each, and the perfect cell's highest filled level, 0.039 eV, is taken away. The shares are from VASP's projections on the atoms.

| Spin | Band | Level (eV) | Filling | Atoms spanned | Largest shares |
|---|---|---|---|---|---|
| up | 274 | 0.11 | 1.00 | 19.5 | Br28 14%, Fe17 9%, Br65 8% |
| up | 275 | 1.52 | 0.00 | 7.2 | Sn82 28%, Fe18 16%, Br25 8% |
| down | 264 | 0.10 | 1.00 | 22.7 | Br39 10%, Br70 7%, Br61 6% |
| down | 265 | 0.49 | 1.00 | 1.3 | Fe17 87%, Br65 3% |
| down | 266 | 1.40 | 0.00 | 2.8 | Fe21 57%, Sn82 13%, Br25 4% |
| down | 267 | 1.66 | 0.00 | 1.3 | Fe21 89%, Br53 4% |
| down | 268 | 1.71 | 0.00 | 1.3 | Fe21 87%, Br35 3% |

VASP's potentials at the atoms were these, in eV.

```
       1 -29.8038       2 -29.8733       3 -29.6776       4 -29.6788       5 -29.6049
       6 -29.4327       7 -29.6523       8 -29.7660       9 -29.9813      10 -29.6598
      11 -29.8059      12 -29.6177      13 -29.4594      14 -29.5129      15 -29.8046
      16 -55.7121      17 -53.4664      18 -55.9686      19 -55.6726      20 -55.6981
      21 -56.1404      22 -55.8655      23 -55.6681      24 -68.5471      25 -69.3262
      26 -68.5314      27 -68.5183      28 -67.9853      29 -68.5245      30 -68.5314
      31 -68.4637      32 -68.5196      33 -68.1442      34 -68.4868      35 -68.9857
      36 -68.1729      37 -69.6232      38 -68.6126      39 -68.1210      40 -68.9356
      41 -68.2787      42 -68.1070      43 -68.3026      44 -68.2710      45 -68.2989
      46 -68.2645      47 -68.5897      48 -68.3167      49 -68.5246      50 -68.6157
      51 -68.5688      52 -68.5745      53 -68.5323      54 -68.5668      55 -69.6196
      56 -69.4581      57 -68.9312      58 -69.6032      59 -68.8835      60 -68.9550
      61 -68.1403      62 -68.8986      63 -68.8025      64 -68.1445      65 -68.5270
      66 -68.9660      67 -68.1043      68 -69.5426      69 -68.3192      70 -68.1276
      71 -68.3175      72 -68.2904      73 -68.3584      74 -68.3308      75 -68.3622
      76 -68.3157      77 -68.5671      78 -68.2376      79 -68.5394      80-111.7433
      81-111.5239      82-112.5547      83-112.2182      84-111.5494
```

Fe17, 3.9 Å away, lies 2.8 V from the far atoms' median, and its moment has gone from −4.03 to 3.68 μB, so it holds a carrier. So the alignment leaves out Br38 and Br65.

The point-charge model gives +0.825 eV for the images. Beyond 5.90 Å the 54 remaining far atoms' potentials differ from the model's by −0.090 V, with a scatter of 0.098 V. So E_corr = 0.825 − (+2)(−0.090) = +1.006 eV.

E_defect − E_perfect = −1088.1041 − (−1065.0912) = −23.013 eV.

With the second sampling of k the same atoms gave this.

```
   1 F= -.10881273E+04 E0= -.10881273E+04  d E =-.215701E-25  mag=     8.9998
```

There the difference is −1088.1273 − (−1065.1392) = −22.988 eV. The error bar is √(0.025² + 0.197² + 0.001²), which is rounded to 0.20 eV.

Against the pure elements, with E_F = 0, E_f = −23.013 + (1.006) + (−2.320) − (−24.336) + (+2)(0.099) = 0.20 ± 0.20 eV. It becomes 0.20 + (−3.48) − (−3.93) = 0.65 eV when Br-rich and 0.20 + (−3.20) − (−2.79) = −0.20 eV when Br-poor.

##### Charge +1, started with one Sn reduced by two

VASP printed this energy after each step of the relaxation, in eV, and then these last iterations.

```
   1 F= -.10857506E+04 E0= -.10857506E+04  d E =-.228480E-11  mag=     0.0000
   1 F= -.10863231E+04 E0= -.10863216E+04  d E =-.291323E-02  mag=     1.9101
   1 F= -.10866417E+04 E0= -.10866417E+04  d E =-.145210E-27  mag=     2.0000
   1 F= -.10869176E+04 E0= -.10869176E+04  d E =-.610196E-16  mag=     1.9997
   1 F= -.10869810E+04 E0= -.10869810E+04  d E =-.386849E-28  mag=     2.0000
   1 F= -.10870038E+04 E0= -.10870038E+04  d E =-.408902E-12  mag=     2.0000
   1 F= -.10870163E+04 E0= -.10870163E+04  d E =-.124805E-31  mag=     2.0000
   1 F= -.10870220E+04 E0= -.10870220E+04  d E =-.489792E-12  mag=     2.0000
   1 F= -.10870245E+04 E0= -.10870245E+04  d E =-.227824E-13  mag=     2.0000
   1 F= -.10870277E+04 E0= -.10870277E+04  d E =-.171095E-12  mag=     2.0000

       N       E                     dE             d eps       ncg     rms          rms(c)
...
DAV:   5    -0.108703196902E+04   -0.28339E-02   -0.79995E-02  1545   0.519E-01    0.717E-01
DAV:   6    -0.108703091776E+04    0.10513E-02   -0.42170E-03  1440   0.196E-01    0.380E-01
DAV:   7    -0.108702896118E+04    0.19566E-02   -0.25684E-03  1350   0.144E-01    0.280E-01
DAV:   8    -0.108702770821E+04    0.12530E-02   -0.33442E-03  1530   0.175E-01    0.107E-01
DAV:   9    -0.108702770658E+04    0.16307E-05   -0.20935E-03  1245   0.864E-02    0.122E-01
DAV:  10    -0.108702765594E+04    0.50640E-04   -0.16331E-04   660   0.313E-02
   1 F= -.10870277E+04 E0= -.10870277E+04  d E =-.171095E-12  mag=     2.0000

  free  energy   TOTEN  =     -1087.02765594 eV
  energy  without entropy=    -1087.02765594  energy(sigma->0) =    -1087.02765594
```

It has 2 electrons more than the nominal charges would give. It started from the atoms of charge +2, with that cation's neighbours pushed out. In 10 steps F fell by 1.28 eV, E0 ended at −1087.0277 eV, and the largest force ended at 0.029 eV/Å. The cell's moment is 2.00 μB, against 0.00 without the defect. The relaxation and the second sampling of k took 37 min of wall time on 60 CPU cores.

Its atoms are Li 1 to 15, Fe 16 to 23, Br 24 to 79 and Sn 80 to 84. These are the relaxed atoms nearest to the defect, and any others that moved far, with the moments that VASP found in their spheres.

| Atom | From the defect (Å) | Offset x, y, z (Å) | Moved (Å) | Moment (μB) |
|---|---|---|---|---|
| Sn82 (the defect's) | 0.00 | 0.00 0.00 0.00 | 0.04 | 0.03 |
| Br56 | 2.60 | 2.14 1.26 0.78 | 0.15 | −0.02 |
| Br25 | 2.60 | −2.14 −1.27 −0.78 | 0.15 | −0.02 |
| Br68 | 2.64 | −1.08 2.28 −0.78 | 0.14 | −0.07 |
| Br37 | 2.65 | 1.09 −0.34 −2.39 | 0.15 | −0.06 |
| Br55 | 2.69 | 1.04 −2.34 0.84 | 0.06 | 0.01 |
| Br58 | 2.70 | −1.05 0.28 2.47 | 0.06 | 0.01 |
| Fe17 | 3.88 | −3.40 1.06 −1.55 | 0.20 | −3.69 |
| Fe21 | 3.88 | 3.41 0.90 −1.63 | 0.20 | −3.69 |
| Li2 | 3.93 | −3.44 −0.92 1.67 | 0.20 | 0.00 |
| Li9 | 3.95 | 3.44 −1.10 1.59 | 0.21 | 0.00 |
| Fe18 | 4.03 | 0.00 2.12 −3.43 | 0.16 | −4.01 |
| Sn83 | 4.06 | 0.01 −2.13 3.46 | 0.21 | 0.00 |
| Br63 | 4.43 | −2.07 0.75 −3.84 | 0.07 | −0.13 |

VASP's levels round the last filled one were these, in eV.

```
 spin component 1
 k-point     1 :       0.2300   -0.2300    0.3330
  band No.  band energies     occupation
    266       0.1655      1.00000
    267       0.1824      1.00000
    268       0.2030      1.00000
    269       0.2555      1.00000
    270       0.7611      1.00000
    271       0.9059      1.00000
    272       1.8252      0.00000
    273       1.9985      0.00000
    274       2.0541      0.00000
    275       2.1018      0.00000
    276       2.1243      0.00000
    277       2.1945      0.00000
 spin component 2
 k-point     1 :       0.2300   -0.2300    0.3330
  band No.  band energies     occupation
    264       0.1878      1.00000
    265       0.2524      1.00000
    266       0.2703      1.00000
    267       0.2855      1.00000
    268       0.3383      1.00000
    269       0.3907      1.00000
    270       1.8296      0.00000
    271       2.0308      0.00000
    272       2.0657      0.00000
    273       2.0845      0.00000
    274       2.0954      0.00000
    275       2.1172      0.00000
```

The mean potential at the atoms differs from the perfect cell's so that −0.177 eV is added to each, and the perfect cell's highest filled level, 0.039 eV, is taken away. The shares are from VASP's projections on the atoms.

| Spin | Band | Level (eV) | Filling | Atoms spanned | Largest shares |
|---|---|---|---|---|---|
| up | 270 | 0.55 | 1.00 | 2.7 | Fe21 44%, Fe17 41% |
| up | 271 | 0.69 | 1.00 | 2.7 | Fe17 45%, Fe21 42% |
| up | 272 | 1.61 | 0.00 | 7 | Fe18 26%, Sn82 22%, Br56 7% |
| down | 268 | 0.12 | 1.00 | 12.8 | Br53 15%, Br40 14%, Fe21 13% |
| down | 269 | 0.18 | 1.00 | 14.7 | Br28 15%, Br65 12%, Fe17 11% |
| down | 270 | 1.61 | 0.00 | 6 | Sn82 35%, Br56 10%, Br25 10% |

VASP's potentials at the atoms were these, in eV.

```
       1 -29.6144       2 -29.8557       3 -29.7853       4 -29.8127       5 -29.7460
       6 -29.5490       7 -29.7014       8 -29.6439       9 -29.8579      10 -29.7654
      11 -29.9573      12 -29.7682      13 -29.5840      14 -29.4605      15 -29.6651
      16 -55.8388      17 -53.3128      18 -55.9053      19 -55.7986      20 -55.8131
      21 -53.3366      22 -55.5520      23 -55.7885      24 -68.7100      25 -69.2447
      26 -68.6865      27 -68.5362      28 -67.8690      29 -68.5647      30 -68.5420
      31 -68.5330      32 -68.5625      33 -68.2852      34 -68.5396      35 -68.3281
      36 -68.3039      37 -69.4417      38 -68.3299      39 -68.2440      40 -68.2718
      41 -68.3429      42 -68.2427      43 -68.3598      44 -68.3586      45 -68.3317
      46 -68.3213      47 -68.5246      48 -68.3633      49 -68.6916      50 -68.5306
      51 -68.7022      52 -68.7020      53 -67.8729      54 -68.7064      55 -69.5958
      56 -69.2412      57 -68.9494      58 -69.5900      59 -68.9370      60 -68.9532
      61 -68.2729      62 -68.9363      63 -68.6460      64 -68.2517      65 -68.2700
      66 -68.6346      67 -68.2232      68 -69.4634      69 -68.4068      70 -68.2607
      71 -68.3860      72 -68.3852      73 -68.4070      74 -68.4175      75 -68.0053
      76 -68.3737      77 -68.6984      78 -67.9941      79 -68.6827      80-111.8040
      81-111.5924      82-112.4556      83-112.2605      84-111.6345
```

Fe17, 3.9 Å away, lies 2.8 V from the far atoms' median, and its moment has gone from −4.03 to −3.69 μB, so it holds a carrier. So the alignment leaves out Br38 and Br65. Fe21, 3.9 Å away, lies 2.7 V from the far atoms' median, and its moment has gone from −4.03 to −3.69 μB, so it holds a carrier. So the alignment leaves out Br35 and Br40.

The point-charge model gives +0.206 eV for the images. Beyond 5.90 Å the 53 remaining far atoms' potentials differ from the model's by −0.114 V, with a scatter of 0.140 V. So E_corr = 0.206 − (+1)(−0.114) = +0.320 eV.

E_defect − E_perfect = −1087.0277 − (−1065.0912) = −21.936 eV.

With the second sampling of k the same atoms gave this.

```
   1 F= -.10870606E+04 E0= -.10870606E+04  d E =-.513506E-25  mag=     2.0000
```

There the difference is −1087.0606 − (−1065.1392) = −21.921 eV. The error bar is √(0.015² + 0.140² + 0.002²), which is rounded to 0.14 eV.

Against the pure elements, with E_F = 0, E_f = −21.936 + (0.320) + (−2.320) − (−24.336) + (+1)(0.099) = 0.50 ± 0.14 eV. It becomes 0.50 + (−3.48) − (−3.93) = 0.94 eV when Br-rich and 0.50 + (−3.20) − (−2.79) = 0.09 eV when Br-poor.

##### Charge +1, another start

VASP printed this energy after each step of the relaxation, in eV, and then these last iterations.

```
   1 F= -.10860617E+04 E0= -.10860617E+04  d E =-.688322E-22  mag=    -0.0001
   1 F= -.10843049E+04 E0= -.10843049E+04  d E =-.108430E+04  mag=    11.7985
   1 F= -.10854106E+04 E0= -.10854085E+04  d E =-.416135E-02  mag=     1.8798
   1 F= -.10863888E+04 E0= -.10863888E+04  d E =-.310723E-12  mag=     0.0000
   1 F= -.10863902E+04 E0= -.10863902E+04  d E =-.162024E-14  mag=    -0.0007
   1 F= -.10866191E+04 E0= -.10866191E+04  d E =-.151597E-24  mag=    -0.0033
   1 F= -.10866250E+04 E0= -.10866250E+04  d E =-.408150E-21  mag=     0.0000
   1 F= -.10866382E+04 E0= -.10866382E+04  d E =-.610998E-22  mag=     0.0000
   1 F= -.10866420E+04 E0= -.10866420E+04  d E =-.632463E-13  mag=     0.0000
   1 F= -.10866420E+04 E0= -.10866420E+04  d E =-.282390E-24  mag=     0.0000
   1 F= -.10864258E+04 E0= -.10864258E+04  d E =-.468598E-24  mag=    -0.0000
   1 F= -.10866199E+04 E0= -.10866199E+04  d E =-.948729E-16  mag=     2.0126
   1 F= -.10865757E+04 E0= -.10865757E+04  d E =-.248625E-14  mag=     1.9992
   1 F= -.10866416E+04 E0= -.10866416E+04  d E =-.227606E-18  mag=     1.9889
   1 F= -.10866878E+04 E0= -.10866878E+04  d E =-.148023E-30  mag=     1.9748
   1 F= -.10867358E+04 E0= -.10867358E+04  d E =-.196193E-11  mag=     1.9999
   1 F= -.10868475E+04 E0= -.10868475E+04  d E =-.564319E-14  mag=     1.9993
   1 F= -.10869301E+04 E0= -.10869301E+04  d E =-.229068E-28  mag=     2.0003
   1 F= -.10869693E+04 E0= -.10869693E+04  d E =-.924546E-24  mag=     2.0000
   1 F= -.10869939E+04 E0= -.10869939E+04  d E =-.369904E-25  mag=     2.0000

       N       E                     dE             d eps       ncg     rms          rms(c)
...
DAV:   9    -0.108700111961E+04   -0.20112E-02   -0.57390E-02  1230   0.436E-01    0.457E-01
DAV:  10    -0.108700054552E+04    0.57409E-03   -0.40058E-03  1605   0.139E-01    0.432E-01
DAV:  11    -0.108699752484E+04    0.30207E-02   -0.30931E-03  1455   0.228E-01    0.271E-01
DAV:  12    -0.108699359507E+04    0.39298E-02   -0.11021E-02  1650   0.362E-01    0.208E-01
DAV:  13    -0.108699387454E+04   -0.27948E-03   -0.10328E-02  1380   0.199E-01    0.155E-01
DAV:  14    -0.108699390359E+04   -0.29047E-04   -0.14656E-03  1170   0.866E-02
   1 F= -.10869939E+04 E0= -.10869939E+04  d E =-.369904E-25  mag=     2.0000

  free  energy   TOTEN  =     -1086.99390359 eV
  energy  without entropy=    -1086.99390359  energy(sigma->0) =    -1086.99390359
```

It has 2 electrons more than the nominal charges would give. It started from the perfect crystal's positions, with the bonds round one or two ions bent to hold the extra charge, slightly shaken. In 20 steps F fell by 0.93 eV, E0 ended at −1086.9939 eV, and the largest force ended at 0.188 eV/Å. The cell's moment is 2.00 μB, against 0.00 without the defect. The relaxation and the second sampling of k took 96 min of wall time on 60 CPU cores.

Its atoms are Li 1 to 15, Fe 16 to 23, Br 24 to 79 and Sn 80 to 84. These are the relaxed atoms nearest to the defect, and any others that moved far, with the moments that VASP found in their spheres.

| Atom | From the defect (Å) | Offset x, y, z (Å) | Moved (Å) | Moment (μB) |
|---|---|---|---|---|
| Sn82 (the defect's) | 0.00 | 0.00 0.00 0.00 | 0.06 | 0.03 |
| Br56 | 2.60 | 2.12 1.27 0.80 | 0.15 | −0.02 |
| Br25 | 2.63 | −2.18 −1.23 −0.80 | 0.10 | −0.02 |
| Br37 | 2.66 | 1.07 −0.30 −2.42 | 0.11 | −0.06 |
| Br68 | 2.66 | −1.12 2.29 −0.78 | 0.12 | −0.07 |
| Br55 | 2.71 | 1.03 −2.36 0.83 | 0.08 | 0.01 |
| Br58 | 2.71 | −1.07 0.26 2.48 | 0.05 | 0.01 |
| Fe21 | 3.86 | 3.39 0.92 −1.60 | 0.19 | −3.69 |
| Fe17 | 3.88 | −3.40 1.06 −1.54 | 0.21 | −3.69 |
| Li9 | 3.92 | 3.42 −1.11 1.57 | 0.21 | 0.00 |
| Li2 | 3.94 | −3.45 −0.90 1.68 | 0.20 | 0.00 |
| Fe18 | 4.04 | −0.01 2.15 −3.42 | 0.19 | −4.01 |
| Sn83 | 4.06 | −0.01 −2.16 3.44 | 0.19 | 0.00 |
| Br66 | 4.43 | 2.05 3.14 −2.36 | 0.06 | −0.13 |

VASP's levels round the last filled one were these, in eV.

```
 spin component 1
 k-point     1 :       0.2300   -0.2300    0.3330
  band No.  band energies     occupation
    266       0.1743      1.00000
    267       0.1903      1.00000
    268       0.2117      1.00000
    269       0.2567      1.00000
    270       0.7137      1.00000
    271       0.8784      1.00000
    272       1.7271      0.00000
    273       1.9890      0.00000
    274       2.0282      0.00000
    275       2.0885      0.00000
    276       2.1154      0.00000
    277       2.1630      0.00000
 spin component 2
 k-point     1 :       0.2300   -0.2300    0.3330
  band No.  band energies     occupation
    264       0.1932      1.00000
    265       0.2424      1.00000
    266       0.2609      1.00000
    267       0.2874      1.00000
    268       0.3109      1.00000
    269       0.3790      1.00000
    270       1.7023      0.00000
    271       2.0578      0.00000
    272       2.0840      0.00000
    273       2.1052      0.00000
    274       2.1135      0.00000
    275       2.1419      0.00000
```

The mean potential at the atoms differs from the perfect cell's so that −0.177 eV is added to each, and the perfect cell's highest filled level, 0.039 eV, is taken away. The shares are from VASP's projections on the atoms.

| Spin | Band | Level (eV) | Filling | Atoms spanned | Largest shares |
|---|---|---|---|---|---|
| up | 270 | 0.50 | 1.00 | 2.6 | Fe21 54%, Fe17 29%, Sn82 3% |
| up | 271 | 0.66 | 1.00 | 2.4 | Fe17 56%, Fe21 31% |
| up | 272 | 1.51 | 0.00 | 8.3 | Sn82 26%, Fe18 14%, Br25 9% |
| down | 269 | 0.16 | 1.00 | 13.1 | Br28 18%, Fe17 13%, Br65 12% |
| down | 270 | 1.49 | 0.00 | 5.7 | Sn82 35%, Br56 11%, Br25 11% |

VASP's potentials at the atoms were these, in eV.

```
       1 -29.6974       2 -29.8964       3 -29.8117       4 -29.8408       5 -29.7170
       6 -29.5006       7 -29.6779       8 -29.6550       9 -29.9434      10 -29.7963
      11 -29.9362      12 -29.6898      13 -29.5466      14 -29.4456      15 -29.6130
      16 -55.8028      17 -53.3914      18 -55.9111      19 -55.7612      20 -55.7951
      21 -53.4022      22 -55.5572      23 -55.7675      24 -68.6724      25 -69.2782
      26 -68.6639      27 -68.5441      28 -67.8668      29 -68.5881      30 -68.5603
      31 -68.5583      32 -68.5570      33 -68.2724      34 -68.5521      35 -68.3436
      36 -68.2658      37 -69.4843      38 -68.3144      39 -68.2081      40 -68.3069
      41 -68.3231      42 -68.2055      43 -68.3435      44 -68.3512      45 -68.3053
      46 -68.3087      47 -68.5355      48 -68.3509      49 -68.6782      50 -68.5414
      51 -68.6841      52 -68.6767      53 -67.9604      54 -68.6687      55 -69.6631
      56 -69.3486      57 -68.9785      58 -69.6245      59 -68.9582      60 -68.9758
      61 -68.2585      62 -68.9446      63 -68.6269      64 -68.2361      65 -68.2724
      66 -68.6587      67 -68.2143      68 -69.4759      69 -68.3891      70 -68.2427
      71 -68.3601      72 -68.3591      73 -68.3641      74 -68.3931      75 -67.9854
      76 -68.3359      77 -68.6793      78 -68.0040      79 -68.6698      80-111.8109
      81-111.5750      82-112.4920      83-112.2864      84-111.6089
```

Fe17, 3.9 Å away, lies 2.7 V from the far atoms' median, and its moment has gone from −4.03 to −3.69 μB, so it holds a carrier. So the alignment leaves out Br38 and Br65. Fe21, 3.9 Å away, lies 2.7 V from the far atoms' median, and its moment has gone from −4.03 to −3.69 μB, so it holds a carrier. So the alignment leaves out Br35 and Br40.

The point-charge model gives +0.206 eV for the images. Beyond 5.90 Å the 53 remaining far atoms' potentials differ from the model's by −0.125 V, with a scatter of 0.142 V. So E_corr = 0.206 − (+1)(−0.125) = +0.332 eV.

E_defect − E_perfect = −1086.9939 − (−1065.0912) = −21.903 eV.

With the second sampling of k the same atoms gave this.

```
   1 F= -.10870280E+04 E0= -.10870280E+04  d E =-.462866E-16  mag=     2.0000
```

There the difference is −1087.0280 − (−1065.1392) = −21.889 eV. The error bar is √(0.014² + 0.142² + 0.146²), which is rounded to 0.21 eV.

Against the pure elements, with E_F = 0, E_f = −21.903 + (0.332) + (−2.320) − (−24.336) + (+1)(0.099) = 0.54 ± 0.21 eV. It becomes 0.54 + (−3.48) − (−3.93) = 0.98 eV when Br-rich and 0.54 + (−3.20) − (−2.79) = 0.13 eV when Br-poor. The first start shown for this charge has a formation energy lower by 0.045 eV, and that one counts.

##### Charge 0

VASP printed this energy after each step of the relaxation, in eV, and then these last iterations.

```
   1 F= -.10848444E+04 E0= -.10848444E+04  d E =-.111405E-29  mag=     0.9999
   1 F= -.10853008E+04 E0= -.10853008E+04  d E =-.108530E+04  mag=     0.9969
   2 F= -.10854466E+04 E0= -.10854466E+04  d E =-.108545E+04  mag=     0.9956
   3 F= -.10854627E+04 E0= -.10854627E+04  d E =-.108546E+04  mag=     1.0029
   4 F= -.10854727E+04 E0= -.10854727E+04  d E =-.108547E+04  mag=     1.0004
   5 F= -.10854781E+04 E0= -.10854781E+04  d E =-.108548E+04  mag=     0.9952
   6 F= -.10854807E+04 E0= -.10854807E+04  d E =-.108548E+04  mag=     0.9982
   7 F= -.10854803E+04 E0= -.10854803E+04  d E =-.108548E+04  mag=     0.9990
   8 F= -.10854812E+04 E0= -.10854812E+04  d E =-.108548E+04  mag=     1.0004
   9 F= -.10854796E+04 E0= -.10854796E+04  d E =-.108548E+04  mag=     1.0001
  10 F= -.10854818E+04 E0= -.10854818E+04  d E =-.108548E+04  mag=     1.0003
   1 F= -.10854820E+04 E0= -.10854820E+04  d E =-.630866E-14  mag=     1.0000

       N       E                     dE             d eps       ncg     rms          rms(c)
...
DAV:   4    -0.108548341546E+04    0.18030E-01   -0.73471E-02  1215   0.513E-01    0.481E-01
DAV:   5    -0.108548372038E+04   -0.30491E-03   -0.28925E-02  1560   0.351E-01    0.446E-01
DAV:   6    -0.108548316793E+04    0.55244E-03   -0.17660E-03  1440   0.178E-01    0.208E-01
DAV:   7    -0.108548264338E+04    0.52455E-03   -0.13314E-03  1200   0.996E-02    0.178E-01
DAV:   8    -0.108548207027E+04    0.57311E-03   -0.76987E-04  1020   0.104E-01    0.550E-02
DAV:   9    -0.108548199534E+04    0.74928E-04   -0.10782E-03  1095   0.676E-02
   1 F= -.10854820E+04 E0= -.10854820E+04  d E =-.630866E-14  mag=     1.0000

  free  energy   TOTEN  =     -1085.48199534 eV
  energy  without entropy=    -1085.48199534  energy(sigma->0) =    -1085.48199534
```

It has 3 electrons more than the nominal charges would give. It started from PET-OMat's structure, with the bonds round one or two ions bent to hold the extra charge, slightly shaken. In 12 steps F fell by 0.64 eV, E0 ended at −1085.4820 eV, and the largest force ended at 0.028 eV/Å. The cell's moment is 1.00 μB, against 0.00 without the defect. The relaxation and the second sampling of k took 11 min of wall time on 60 CPU cores.

Its atoms are Li 1 to 15, Fe 16 to 23, Br 24 to 79 and Sn 80 to 84. These are the relaxed atoms nearest to the defect, and any others that moved far, with the moments that VASP found in their spheres.

| Atom | From the defect (Å) | Offset x, y, z (Å) | Moved (Å) | Moment (μB) |
|---|---|---|---|---|
| Sn82 (the defect's) | 0.00 | 0.00 0.00 0.00 | 0.06 | −0.22 |
| Br56 | 2.75 | 2.29 1.30 0.78 | 0.06 | −0.13 |
| Br25 | 2.75 | −2.28 −1.30 −0.83 | 0.06 | −0.13 |
| Br68 | 2.76 | −1.12 2.36 −0.90 | 0.11 | −0.15 |
| Br37 | 2.77 | 1.14 −0.27 −2.50 | 0.11 | −0.14 |
| Br55 | 2.87 | 1.10 −2.47 0.96 | 0.15 | −0.05 |
| Br58 | 2.87 | −1.11 0.22 2.64 | 0.15 | −0.06 |
| Fe17 | 3.84 | −3.37 1.01 −1.55 | 0.17 | −3.71 |
| Fe21 | 3.85 | 3.39 0.92 −1.59 | 0.16 | −3.72 |
| Li2 | 3.87 | −3.39 −0.94 1.62 | 0.15 | 0.00 |
| Li9 | 3.89 | 3.39 −1.07 1.57 | 0.15 | 0.00 |
| Fe18 | 3.99 | 0.01 2.09 −3.40 | 0.13 | −4.02 |
| Sn83 | 4.03 | 0.01 −2.13 3.43 | 0.16 | 0.00 |
| Br63 | 4.47 | −2.08 0.73 −3.89 | 0.06 | −0.13 |

VASP's levels round the last filled one were these, in eV.

```
 spin component 1
 k-point     1 :       0.2300   -0.2300    0.3330
  band No.  band energies     occupation
    266       0.1421      1.00000
    267       0.1562      1.00000
    268       0.1917      1.00000
    269       0.2209      1.00000
    270       0.8125      1.00000
    271       1.0173      1.00000
    272       1.7356      0.00000
    273       2.0956      0.00000
    274       2.1375      0.00000
    275       2.1784      0.00000
    276       2.2214      0.00000
    277       2.2793      0.00000
 spin component 2
 k-point     1 :       0.2300   -0.2300    0.3330
  band No.  band energies     occupation
    265       0.2381      1.00000
    266       0.3149      1.00000
    267       0.3432      1.00000
    268       0.3682      1.00000
    269       0.4062      1.00000
    270       1.2989      1.00000
    271       1.9491      0.00000
    272       1.9849      0.00000
    273       2.0003      0.00000
    274       2.0216      0.00000
    275       2.0355      0.00000
    276       2.0521      0.00000
```

The mean potential at the atoms differs from the perfect cell's so that −0.183 eV is added to each, and the perfect cell's highest filled level, 0.039 eV, is taken away. The shares are from VASP's projections on the atoms.

| Spin | Band | Level (eV) | Filling | Atoms spanned | Largest shares |
|---|---|---|---|---|---|
| up | 270 | 0.59 | 1.00 | 3.1 | Fe21 41%, Fe17 39%, Sn82 5% |
| up | 271 | 0.79 | 1.00 | 2.5 | Fe17 46%, Fe21 43% |
| up | 272 | 1.51 | 0.00 | 9 | Sn82 23%, Fe18 12%, Br56 10% |
| down | 267 | 0.12 | 1.00 | 14.2 | Fe17 12%, Br65 11%, Br38 10% |
| down | 268 | 0.15 | 1.00 | 15.5 | Fe21 13%, Br53 12%, Br35 8% |
| down | 269 | 0.18 | 1.00 | 14 | Br28 16%, Fe17 12%, Br53 8% |
| down | 270 | 1.08 | 1.00 | 6.2 | Sn82 32%, Br56 12%, Br25 12% |
| down | 271 | 1.73 | 0.00 | 5.2 | Fe16 24%, Fe19 22%, Fe23 22% |

E_defect − E_perfect = −1085.4820 − (−1065.0912) = −20.391 eV.

With the second sampling of k the same atoms gave this.

```
   1 F= -.10855083E+04 E0= -.10855083E+04  d E =-.189021E-17  mag=     1.0000
```

There the difference is −1085.5083 − (−1065.1392) = −20.369 eV. The error bar is √(0.022² + 0.000²), which is rounded to 0.02 eV.

Against the pure elements, with E_F = 0, E_f = −20.391 + (−2.320) − (−24.336) = 1.62 ± 0.02 eV. It becomes 1.62 + (−3.48) − (−3.93) = 2.07 eV when Br-rich and 1.62 + (−3.20) − (−2.79) = 1.21 eV when Br-poor.

##### Charge −1

VASP printed this energy after each step of the relaxation, in eV, and then these last iterations.

```
   1 F= -.10832951E+04 E0= -.10832951E+04  d E =-.610920E-12  mag=     1.9925
   1 F= -.10837949E+04 E0= -.10837949E+04  d E =-.108379E+04  mag=     1.9959
   2 F= -.10839200E+04 E0= -.10839200E+04  d E =-.108392E+04  mag=     2.0028
   3 F= -.10839611E+04 E0= -.10839611E+04  d E =-.108396E+04  mag=     2.0016
   4 F= -.10839809E+04 E0= -.10839809E+04  d E =-.108398E+04  mag=     1.9991
   5 F= -.10839900E+04 E0= -.10839900E+04  d E =-.108399E+04  mag=     2.0002
   6 F= -.10839938E+04 E0= -.10839938E+04  d E =-.108399E+04  mag=     2.0002
   7 F= -.10839956E+04 E0= -.10839956E+04  d E =-.108400E+04  mag=     1.9997
   1 F= -.10839962E+04 E0= -.10839962E+04  d E =-.217840E-20  mag=     2.0000

       N       E                     dE             d eps       ncg     rms          rms(c)
...
DAV:   4    -0.108399608202E+04    0.23551E-01   -0.12423E-01  1230   0.641E-01    0.427E-01
DAV:   5    -0.108399858259E+04   -0.25006E-02   -0.40801E-02  1515   0.424E-01    0.510E-01
DAV:   6    -0.108399813177E+04    0.45082E-03   -0.25093E-03  1455   0.233E-01    0.250E-01
DAV:   7    -0.108399715828E+04    0.97349E-03   -0.11631E-03  1065   0.878E-02    0.174E-01
DAV:   8    -0.108399622907E+04    0.92921E-03   -0.14724E-03  1230   0.126E-01    0.704E-02
DAV:   9    -0.108399618050E+04    0.48571E-04   -0.15583E-03  1245   0.727E-02
   1 F= -.10839962E+04 E0= -.10839962E+04  d E =-.217840E-20  mag=     2.0000

  free  energy   TOTEN  =     -1083.99618050 eV
  energy  without entropy=    -1083.99618050  energy(sigma->0) =    -1083.99618050
```

It has 4 electrons more than the nominal charges would give. It started from the perfect crystal's positions, with the bonds round one or two ions bent to hold the extra charge, slightly shaken. In 9 steps F fell by 0.70 eV, E0 ended at −1083.9962 eV, and the largest force ended at 0.039 eV/Å. The cell's moment is 2.00 μB, against 0.00 without the defect. The relaxation and the second sampling of k took 18 min of wall time on 60 CPU cores.

Its atoms are Li 1 to 15, Fe 16 to 23, Br 24 to 79 and Sn 80 to 84. These are the relaxed atoms nearest to the defect, and any others that moved far, with the moments that VASP found in their spheres.

| Atom | From the defect (Å) | Offset x, y, z (Å) | Moved (Å) | Moment (μB) |
|---|---|---|---|---|
| Sn82 (the defect's) | 0.00 | 0.00 0.00 0.00 | 0.10 | −0.20 |
| Br68 | 2.72 | −1.15 2.33 −0.81 | 0.11 | −0.12 |
| Br37 | 2.72 | 1.17 −0.34 −2.44 | 0.12 | −0.11 |
| Br56 | 2.76 | 2.29 1.28 0.85 | 0.08 | −0.12 |
| Br25 | 2.76 | −2.28 −1.36 −0.77 | 0.09 | −0.11 |
| Br55 | 2.92 | 1.11 −2.50 1.02 | 0.17 | −0.05 |
| Br58 | 2.92 | −1.12 0.19 2.69 | 0.16 | −0.05 |
| Fe21 | 3.82 | 3.36 0.93 −1.56 | 0.16 | −3.71 |
| Fe17 | 3.82 | −3.35 0.98 −1.54 | 0.17 | −3.71 |
| Li2 | 3.88 | −3.37 −0.97 1.64 | 0.13 | 0.00 |
| Fe18 | 3.88 | 0.00 2.04 −3.30 | 0.07 | −3.70 |
| Li9 | 3.89 | 3.38 −1.06 1.61 | 0.13 | 0.00 |
| Sn83 | 4.06 | 0.01 −2.13 3.45 | 0.14 | 0.00 |
| Br66 | 4.44 | 2.14 3.12 −2.32 | 0.02 | −0.08 |

VASP's levels round the last filled one were these, in eV.

```
 spin component 1
 k-point     1 :       0.2300   -0.2300    0.3330
  band No.  band energies     occupation
    267       0.2453      1.00000
    268       0.2889      1.00000
    269       0.3451      1.00000
    270       0.8622      1.00000
    271       1.0727      1.00000
    272       1.3221      1.00000
    273       1.8471      0.00000
    274       2.3831      0.00000
    275       2.4936      0.00000
    276       2.5090      0.00000
    277       2.5599      0.00000
    278       2.5923      0.00000
 spin component 2
 k-point     1 :       0.2300   -0.2300    0.3330
  band No.  band energies     occupation
    265       0.3964      1.00000
    266       0.4129      1.00000
    267       0.4628      1.00000
    268       0.6370      1.00000
    269       0.6941      1.00000
    270       1.3454      1.00000
    271       1.8535      0.00000
    272       1.8882      0.00000
    273       1.9035      0.00000
    274       1.9217      0.00000
    275       1.9399      0.00000
    276       1.9584      0.00000
```

The mean potential at the atoms differs from the perfect cell's so that −0.223 eV is added to each, and the perfect cell's highest filled level, 0.039 eV, is taken away. The shares are from VASP's projections on the atoms.

| Spin | Band | Level (eV) | Filling | Atoms spanned | Largest shares |
|---|---|---|---|---|---|
| up | 270 | 0.60 | 1.00 | 3.1 | Fe21 40%, Fe17 39%, Sn82 5% |
| up | 271 | 0.81 | 1.00 | 2.5 | Fe17 46%, Fe21 44% |
| up | 272 | 1.06 | 1.00 | 1.6 | Fe18 80%, Br50 6%, Br47 6% |
| up | 273 | 1.58 | 0.00 | 8.7 | Sn82 25%, Br56 9%, Br25 9% |
| down | 265 | 0.13 | 1.00 | 16.3 | Br38 14%, Fe17 10%, Br65 7% |
| down | 266 | 0.15 | 1.00 | 10.9 | Br35 17%, Fe21 15%, Br56 11% |
| down | 267 | 0.20 | 1.00 | 14.4 | Br28 15%, Fe17 12%, Br63 10% |
| down | 268 | 0.37 | 1.00 | 11.8 | Br66 15%, Br63 14%, Fe18 12% |
| down | 269 | 0.43 | 1.00 | 5.6 | Br47 27%, Br50 24%, Fe18 20% |
| down | 270 | 1.08 | 1.00 | 6.3 | Sn82 32%, Br56 12%, Br25 11% |
| down | 271 | 1.59 | 0.00 | 5.1 | Fe16 27%, Fe19 22%, Fe20 21% |
| down | 272 | 1.63 | 0.00 | 4.5 | Fe16 30%, Fe19 27%, Fe20 19% |
| down | 273 | 1.64 | 0.00 | 4.7 | Fe16 26%, Fe19 25%, Fe23 21% |
| down | 274 | 1.66 | 0.00 | 4.9 | Fe16 28%, Fe19 23%, Fe20 22% |
| down | 275 | 1.68 | 0.00 | 4.8 | Fe20 26%, Fe19 23%, Fe16 22% |
| down | 276 | 1.70 | 0.00 | 5.4 | Fe23 22%, Fe20 22%, Fe16 21% |

VASP's potentials at the atoms were these, in eV.

```
       1 -29.6253       2 -29.8117       3 -29.9151       4 -30.0141       5 -29.9504
       6 -29.7520       7 -29.3727       8 -29.5241       9 -29.8203      10 -29.9002
      11 -30.0543      12 -29.9662      13 -29.7406      14 -29.5677      15 -29.5309
      16 -55.9946      17 -53.2423      18 -53.0595      19 -55.9679      20 -55.9695
      21 -53.2783      22 -55.5080      23 -55.9477      24 -68.9057      25 -68.5736
      26 -68.8882      27 -68.5956      28 -67.7866      29 -68.6507      30 -68.5688
      31 -68.6469      32 -68.6387      33 -68.4770      34 -68.6385      35 -68.2641
      36 -68.4809      37 -68.8634      38 -68.2735      39 -68.4526      40 -68.2201
      41 -68.5019      42 -68.4564      43 -68.4564      44 -68.5162      45 -68.4244
      46 -68.4809      47 -67.4841      48 -68.4400      49 -68.8986      50 -67.4743
      51 -68.8882      52 -68.9059      53 -67.7997      54 -68.9146      55 -69.1236
      56 -68.5849      57 -68.7936      58 -69.1144      59 -68.8244      60 -68.7844
      61 -68.4728      62 -68.8114      63 -68.1518      64 -68.4538      65 -68.2208
      66 -68.1459      67 -68.4241      68 -68.8615      69 -68.5318      70 -68.4602
      71 -68.5009      72 -68.5405      73 -68.4564      74 -68.4775      75 -68.0108
      76 -68.4553      77 -68.8943      78 -67.9998      79 -68.8987      80-111.8872
      81-111.7422      82-111.1934      83-112.1176      84-111.7657
```

Fe18, 3.9 Å away, lies 2.6 V from the far atoms' median, and its moment has gone from −4.03 to −3.70 μB, so it holds a carrier. So the alignment leaves out Br50. Fe17, 3.8 Å away, lies 2.4 V from the far atoms' median, and its moment has gone from −4.03 to −3.71 μB, so it holds a carrier. So the alignment leaves out Br38 and Br65. Fe21, 3.8 Å away, lies 2.3 V from the far atoms' median, and its moment has gone from −4.03 to −3.71 μB, so it holds a carrier. So the alignment leaves out Br35 and Br40.

The point-charge model gives +0.206 eV for the images. Beyond 5.90 Å the 53 remaining far atoms' potentials differ from the model's by −0.163 V, with a scatter of 0.163 V. So E_corr = 0.206 − (−1)(−0.163) = +0.043 eV.

E_defect − E_perfect = −1083.9962 − (−1065.0912) = −18.905 eV.

With the second sampling of k the same atoms gave this.

```
   1 F= -.10839948E+04 E0= -.10839948E+04  d E =-.299244E-19  mag=     2.0000
```

There the difference is −1083.9948 − (−1065.1392) = −18.856 eV. The error bar is √(0.049² + 0.163² + 0.001²), which is rounded to 0.17 eV.

Against the pure elements, with E_F = 0, E_f = −18.905 + (0.043) + (−2.320) − (−24.336) + (−1)(0.099) = 3.05 ± 0.17 eV. It becomes 3.05 + (−3.48) − (−3.93) = 3.50 eV when Br-rich and 3.05 + (−3.20) − (−2.79) = 2.65 eV when Br-poor.

##### Its transition levels

Its lowest states cross where E_F = (0.50 − (0.20))/1 = 0.29 eV, from +2 to +1, E_F = (1.62 − (0.50))/1 = 1.13 eV, from +1 to 0 and E_F = (3.05 − (1.62))/1 = 1.43 eV, from 0 to −1.

#### The Sn-on-Fe antisite, on site Fe1

##### Charge +1

VASP printed this energy after each step of the relaxation, in eV, and then these last iterations.

```
   1 F= -.10775844E+04 E0= -.10775844E+04  d E =-.140837E-18  mag=    -5.0000
   1 F= -.10778953E+04 E0= -.10778953E+04  d E =-.107790E+04  mag=    -5.0020
   2 F= -.10779730E+04 E0= -.10779730E+04  d E =-.107797E+04  mag=    -4.9984
   3 F= -.10779948E+04 E0= -.10779948E+04  d E =-.107799E+04  mag=    -4.9960
   4 F= -.10780052E+04 E0= -.10780052E+04  d E =-.107801E+04  mag=    -5.0019
   5 F= -.10780107E+04 E0= -.10780107E+04  d E =-.107801E+04  mag=    -4.9986
   6 F= -.10780132E+04 E0= -.10780132E+04  d E =-.107801E+04  mag=    -4.9984
   7 F= -.10780127E+04 E0= -.10780127E+04  d E =-.107801E+04  mag=    -4.9970
   8 F= -.10780143E+04 E0= -.10780143E+04  d E =-.107801E+04  mag=    -4.9992
   9 F= -.10780017E+04 E0= -.10780017E+04  d E =-.107800E+04  mag=    -5.0022
  10 F= -.10780160E+04 E0= -.10780160E+04  d E =-.107802E+04  mag=    -4.9990
  11 F= -.10780164E+04 E0= -.10780164E+04  d E =-.107802E+04  mag=    -4.9998
  12 F= -.10780162E+04 E0= -.10780162E+04  d E =-.107802E+04  mag=    -4.9996
   1 F= -.10780168E+04 E0= -.10780168E+04  d E =-.277691E-22  mag=    -5.0000

       N       E                     dE             d eps       ncg     rms          rms(c)
DAV:   1    -0.107804486163E+04   -0.10780E+04   -0.88352E-01  1140   0.161E+00    0.198E+00
DAV:   2    -0.107803560433E+04    0.92573E-02   -0.69261E-02  1275   0.643E-01    0.101E+00
DAV:   3    -0.107802150761E+04    0.14097E-01   -0.20204E-02  1290   0.274E-01    0.525E-01
DAV:   4    -0.107801663234E+04    0.48753E-02   -0.23907E-02  1155   0.256E-01    0.233E-01
DAV:   5    -0.107801679858E+04   -0.16625E-03   -0.64362E-03  1440   0.140E-01    0.213E-01
DAV:   6    -0.107801676531E+04    0.33273E-04   -0.24874E-04   585   0.444E-02
   1 F= -.10780168E+04 E0= -.10780168E+04  d E =-.277691E-22  mag=    -5.0000

  free  energy   TOTEN  =     -1078.01676531 eV
  energy  without entropy=    -1078.01676531  energy(sigma->0) =    -1078.01676531
```

At this charge every ion could keep its nominal one. It started from the perfect crystal's positions, slightly shaken. In 14 steps F fell by 0.43 eV, E0 ended at −1078.0168 eV, and the largest force ended at 0.034 eV/Å. The cell's moment is −5.00 μB, against 0.00 without the defect. The relaxation and the second sampling of k took 12 min of wall time on 60 CPU cores.

Its atoms are Li 1 to 16, Fe 17 to 23, Br 24 to 79 and Sn 80 to 84. These are the relaxed atoms nearest to the defect, and any others that moved far, with the moments that VASP found in their spheres.

| Atom | From the defect (Å) | Offset x, y, z (Å) | Moved (Å) | Moment (μB) |
|---|---|---|---|---|
| Sn82 (the defect's) | 0.00 | 0.00 0.00 0.00 | 0.03 | 0.00 |
| Br61 | 2.57 | 1.05 −0.38 −2.32 | 0.10 | 0.00 |
| Br64 | 2.57 | −1.05 2.24 −0.70 | 0.09 | 0.00 |
| Br24 | 2.64 | 2.17 1.20 0.91 | 0.08 | 0.06 |
| Br49 | 2.64 | −2.17 −1.35 −0.66 | 0.08 | 0.06 |
| Br26 | 2.68 | −1.16 0.26 2.41 | 0.05 | 0.07 |
| Br79 | 2.69 | 1.16 −2.27 0.85 | 0.05 | 0.07 |
| Li11 | 3.82 | 0.00 2.02 −3.24 | 0.15 | 0.00 |
| Li4 | 3.86 | −3.35 0.97 −1.65 | 0.13 | 0.00 |
| Li12 | 3.87 | 3.36 1.02 −1.62 | 0.14 | 0.00 |
| Fe23 | 3.99 | −3.37 −1.13 1.82 | 0.12 | 4.02 |
| Li5 | 4.00 | −0.01 −2.09 3.41 | 0.11 | 0.00 |
| Fe20 | 4.00 | 3.38 −1.13 1.83 | 0.13 | 4.02 |
| Br42 | 4.62 | 2.27 −0.71 3.96 | 0.03 | 0.15 |

VASP's levels round the last filled one were these, in eV.

```
 spin component 1
 k-point     1 :       0.2300   -0.2300    0.3330
  band No.  band energies     occupation
    259       0.0744      1.00000
    260       0.0878      1.00000
    261       0.0931      1.00000
    262       0.1200      1.00000
    263       0.1287      1.00000
    264       0.1647      1.00000
    265       2.0647      0.00000
    266       2.0974      0.00000
    267       2.1117      0.00000
    268       2.1352      0.00000
    269       2.1452      0.00000
    270       2.1576      0.00000
 spin component 2
 k-point     1 :       0.2300   -0.2300    0.3330
  band No.  band energies     occupation
    264       0.0388      1.00000
    265       0.0833      1.00000
    266       0.0977      1.00000
    267       0.1301      1.00000
    268       0.1423      1.00000
    269       0.1666      1.00000
    270       1.6858      0.00000
    271       1.8221      0.00000
    272       1.8470      0.00000
    273       1.8652      0.00000
    274       1.9129      0.00000
    275       1.9161      0.00000
```

The mean potential at the atoms differs from the perfect cell's so that −0.081 eV is added to each, and the perfect cell's highest filled level, 0.039 eV, is taken away. The shares are from VASP's projections on the atoms.

| Spin | Band | Level (eV) | Filling | Atoms spanned | Largest shares |
|---|---|---|---|---|---|
| up | 264 | 0.05 | 1.00 | 31.1 | Br78 7%, Br50 7%, Br25 6% |
| up | 265 | 1.95 | 0.00 | 5.2 | Fe18 23%, Fe19 22%, Fe22 22% |
| down | 269 | 0.05 | 1.00 | 26.8 | Br50 7%, Br78 6%, Br53 6% |
| down | 270 | 1.57 | 0.00 | 3.8 | Fe23 36%, Fe20 35%, Sn82 8% |
| down | 271 | 1.70 | 0.00 | 3.7 | Fe20 35%, Fe23 29%, Fe17 25% |

VASP's potentials at the atoms were these, in eV.

```
       1 -29.7754       2 -29.6403       3 -29.7525       4 -30.0190       5 -30.0190
       6 -29.7407       7 -29.6164       8 -29.7679       9 -29.7806      10 -29.6281
      11 -29.8315      12 -30.0133      13 -29.9872      14 -29.7376      15 -29.6164
      16 -29.7636      17 -55.9975      18 -55.7866      19 -55.7738      20 -56.0600
      21 -55.7776      22 -55.7794      23 -56.0597      24 -69.2531      25 -68.2446
      26 -69.3248      27 -68.4858      28 -68.2182      29 -68.4944      30 -68.4651
      31 -68.5190      32 -68.5021      33 -68.4768      34 -68.5238      35 -68.6649
      36 -68.4779      37 -68.6588      38 -68.6753      39 -68.5844      40 -68.6598
      41 -68.5013      42 -68.4861      43 -68.4667      44 -68.5058      45 -68.4462
      46 -68.4701      47 -68.2135      48 -68.4735      49 -69.2532      50 -68.2329
      51 -68.9802      52 -68.9330      53 -68.2263      54 -68.9798      55 -68.4785
      56 -68.2227      57 -68.5024      58 -68.4622      59 -68.5247      60 -68.4770
      61 -68.8933      62 -68.5124      63 -68.6667      64 -68.8978      65 -68.6783
      66 -68.6662      67 -68.4939      68 -68.6626      69 -68.4890      70 -68.5806
      71 -68.4543      72 -68.4961      73 -68.4425      74 -68.4619      75 -68.2077
      76 -68.4581      77 -68.9326      78 -68.2331      79 -69.3249      80-111.7403
      81-111.7179      82-112.2768      83-111.7359      84-111.7090
```

The point-charge model gives +0.206 eV for the images. Beyond 5.90 Å the 59 far atoms' potentials differ from the model's by −0.073 V, with a scatter of 0.055 V. So E_corr = 0.206 − (+1)(−0.073) = +0.279 eV.

E_defect − E_perfect = −1078.0168 − (−1065.0912) = −12.926 eV.

With the second sampling of k the same atoms gave this.

```
   1 F= -.10780608E+04 E0= -.10780608E+04  d E =-.337030E-17  mag=    -5.0000
```

There the difference is −1078.0608 − (−1065.1392) = −12.922 eV. The error bar is √(0.004² + 0.055² + 0.001²), which is rounded to 0.06 eV.

Against the pure elements, with E_F = 0, E_f = −12.926 + (0.279) + (−12.580) − (−24.336) + (+1)(0.099) = −0.79 ± 0.06 eV. It becomes −0.79 + (−3.38) − (−3.93) = −0.25 eV when Br-rich and −0.79 + (−2.53) − (−2.79) = −0.54 eV when Br-poor.

##### Charge 0

VASP printed this energy after each step of the relaxation, in eV, and then these last iterations.

```
   1 F= -.10762016E+04 E0= -.10762016E+04  d E =-.729690E-20  mag=    -6.0000
   1 F= -.10765746E+04 E0= -.10765746E+04  d E =-.107657E+04  mag=    -6.0000
   2 F= -.10767124E+04 E0= -.10767124E+04  d E =-.107671E+04  mag=    -6.0000
   3 F= -.10767400E+04 E0= -.10767400E+04  d E =-.107674E+04  mag=    -6.0000
   4 F= -.10767521E+04 E0= -.10767521E+04  d E =-.107675E+04  mag=    -6.0000
   5 F= -.10767588E+04 E0= -.10767588E+04  d E =-.107676E+04  mag=    -6.0000
   6 F= -.10767630E+04 E0= -.10767630E+04  d E =-.107676E+04  mag=    -6.0000
   7 F= -.10767640E+04 E0= -.10767640E+04  d E =-.107676E+04  mag=    -6.0000
   8 F= -.10767649E+04 E0= -.10767649E+04  d E =-.107676E+04  mag=    -6.0000
   9 F= -.10767648E+04 E0= -.10767648E+04  d E =-.107676E+04  mag=    -6.0000
   1 F= -.10767655E+04 E0= -.10767655E+04  d E =-.617309E-22  mag=    -6.0000

       N       E                     dE             d eps       ncg     rms          rms(c)
DAV:   1    -0.107676550247E+04   -0.10768E+04   -0.17181E-04   645   0.422E-02    0.514E-02
DAV:   2    -0.107676549873E+04    0.37437E-05   -0.35873E-05   570   0.307E-02    0.270E-02
DAV:   3    -0.107676549719E+04    0.15370E-05   -0.12885E-05   570   0.141E-02    0.187E-02
DAV:   4    -0.107676549587E+04    0.13138E-05   -0.61166E-06   570   0.141E-02
   1 F= -.10767655E+04 E0= -.10767655E+04  d E =-.617309E-22  mag=    -6.0000

  free  energy   TOTEN  =     -1076.76549587 eV
  energy  without entropy=    -1076.76549587  energy(sigma->0) =    -1076.76549587
```

It has 1 electron more than the nominal charges would give. It started from PET-OMat's structure, with the bonds round one or two ions bent to hold the extra charge, slightly shaken. In 11 steps F fell by 0.56 eV, E0 ended at −1076.7655 eV, and the largest force ended at 0.031 eV/Å. The cell's moment is −6.00 μB, against 0.00 without the defect. The relaxation and the second sampling of k took 37 min of wall time on 60 CPU cores.

Its atoms are Li 1 to 16, Fe 17 to 23, Br 24 to 79 and Sn 80 to 84. These are the relaxed atoms nearest to the defect, and any others that moved far, with the moments that VASP found in their spheres.

| Atom | From the defect (Å) | Offset x, y, z (Å) | Moved (Å) | Moment (μB) |
|---|---|---|---|---|
| Sn82 (the defect's) | 0.00 | 0.00 0.00 0.00 | 0.05 | −0.01 |
| Br61 | 2.59 | 1.03 −0.36 −2.34 | 0.11 | 0.00 |
| Br64 | 2.59 | −1.07 2.25 −0.72 | 0.10 | 0.00 |
| Br24 | 2.62 | 2.13 1.26 0.88 | 0.10 | 0.02 |
| Br79 | 2.64 | 1.08 −2.26 0.84 | 0.08 | 0.03 |
| Br49 | 2.65 | −2.19 −1.32 −0.67 | 0.09 | 0.05 |
| Br26 | 2.70 | −1.19 0.29 2.40 | 0.07 | 0.07 |
| Li11 | 3.81 | −0.01 2.01 −3.23 | 0.12 | 0.00 |
| Li12 | 3.85 | 3.36 1.00 −1.58 | 0.11 | 0.00 |
| Li4 | 3.87 | −3.37 0.98 −1.62 | 0.13 | 0.00 |
| Fe20 | 3.90 | 3.30 −1.08 1.78 | 0.04 | 3.68 |
| Li5 | 3.95 | 0.05 −2.00 3.41 | 0.12 | 0.00 |
| Fe23 | 4.00 | −3.39 −1.09 1.83 | 0.14 | 4.02 |
| Br67 | 4.61 | −2.28 −3.19 2.42 | 0.04 | 0.14 |

VASP's levels round the last filled one were these, in eV.

```
 spin component 1
 k-point     1 :       0.2300   -0.2300    0.3330
  band No.  band energies     occupation
    259       0.0585      1.00000
    260       0.0913      1.00000
    261       0.1549      1.00000
    262       0.2194      1.00000
    263       0.3247      1.00000
    264       0.5458      1.00000
    265       1.9437      0.00000
    266       1.9785      0.00000
    267       1.9959      0.00000
    268       2.0170      0.00000
    269       2.0293      0.00000
    270       2.0459      0.00000
 spin component 2
 k-point     1 :       0.2300   -0.2300    0.3330
  band No.  band energies     occupation
    265       0.0351      1.00000
    266       0.0578      1.00000
    267       0.0808      1.00000
    268       0.1273      1.00000
    269       0.2600      1.00000
    270       1.1053      1.00000
    271       1.8669      0.00000
    272       1.9751      0.00000
    273       2.0562      0.00000
    274       2.0721      0.00000
    275       2.1444      0.00000
    276       2.1899      0.00000
```

The mean potential at the atoms differs from the perfect cell's so that −0.120 eV is added to each, and the perfect cell's highest filled level, 0.039 eV, is taken away. The shares are from VASP's projections on the atoms.

| Spin | Band | Level (eV) | Filling | Atoms spanned | Largest shares |
|---|---|---|---|---|---|
| up | 263 | 0.17 | 1.00 | 7 | Br54 26%, Fe20 21%, Br42 12% |
| up | 264 | 0.39 | 1.00 | 4.8 | Br39 35%, Fe20 21%, Br42 18% |
| up | 265 | 1.79 | 0.00 | 5.1 | Fe18 25%, Fe21 23%, Fe19 20% |
| down | 269 | 0.10 | 1.00 | 4.8 | Br39 40%, Br42 19%, Br50 8% |
| down | 270 | 0.95 | 1.00 | 1.4 | Fe20 83%, Br39 8% |
| down | 271 | 1.71 | 0.00 | 1.6 | Fe23 78%, Br70 4%, Sn82 4% |

E_defect − E_perfect = −1076.7655 − (−1065.0912) = −11.674 eV.

With the second sampling of k the same atoms gave this.

```
   1 F= -.10767983E+04 E0= -.10767983E+04  d E =-.339719E-16  mag=    -6.0000
```

There the difference is −1076.7983 − (−1065.1392) = −11.659 eV. The error bar is √(0.015² + 0.001²), which is rounded to 0.02 eV.

Against the pure elements, with E_F = 0, E_f = −11.674 + (−12.580) − (−24.336) = 0.08 ± 0.02 eV. It becomes 0.08 + (−3.38) − (−3.93) = 0.62 eV when Br-rich and 0.08 + (−2.53) − (−2.79) = 0.34 eV when Br-poor.

##### Charge −1

VASP printed this energy after each step of the relaxation, in eV, and then these last iterations.

```
   1 F= -.10749283E+04 E0= -.10749283E+04  d E =-.656503E-15  mag=    -7.0020
   1 F= -.10752668E+04 E0= -.10752668E+04  d E =-.107527E+04  mag=    -6.9990
   2 F= -.10753395E+04 E0= -.10753395E+04  d E =-.107534E+04  mag=    -7.0017
   3 F= -.10753681E+04 E0= -.10753681E+04  d E =-.107537E+04  mag=    -6.9986
   4 F= -.10753838E+04 E0= -.10753838E+04  d E =-.107538E+04  mag=    -6.9975
   5 F= -.10753908E+04 E0= -.10753908E+04  d E =-.107539E+04  mag=    -7.0038
   6 F= -.10753933E+04 E0= -.10753933E+04  d E =-.107539E+04  mag=    -7.0010
   7 F= -.10753951E+04 E0= -.10753951E+04  d E =-.107540E+04  mag=    -6.9997
   8 F= -.10753962E+04 E0= -.10753962E+04  d E =-.107540E+04  mag=    -7.0003
   9 F= -.10753964E+04 E0= -.10753964E+04  d E =-.107540E+04  mag=    -7.0003
   1 F= -.10753974E+04 E0= -.10753974E+04  d E =-.357709E-17  mag=    -7.0000

       N       E                     dE             d eps       ncg     rms          rms(c)
DAV:   1    -0.107544731012E+04   -0.10754E+04   -0.19090E+00  1170   0.244E+00    0.276E+00
DAV:   2    -0.107543212262E+04    0.15187E-01   -0.13968E-01  1200   0.861E-01    0.150E+00
DAV:   3    -0.107540475022E+04    0.27372E-01   -0.41352E-02  1350   0.428E-01    0.807E-01
DAV:   4    -0.107539603090E+04    0.87193E-02   -0.63718E-02  1215   0.428E-01    0.299E-01
DAV:   5    -0.107539730033E+04   -0.12694E-02   -0.14782E-02  1455   0.265E-01    0.342E-01
DAV:   6    -0.107539739373E+04   -0.93404E-04   -0.98388E-04  1080   0.873E-02
   1 F= -.10753974E+04 E0= -.10753974E+04  d E =-.357709E-17  mag=    -7.0000

  free  energy   TOTEN  =     -1075.39739373 eV
  energy  without entropy=    -1075.39739373  energy(sigma->0) =    -1075.39739373
```

It has 2 electrons more than the nominal charges would give. It started from the perfect crystal's positions, with the bonds round one or two ions bent to hold the extra charge, slightly shaken. In 11 steps F fell by 0.47 eV, E0 ended at −1075.3974 eV, and the largest force ended at 0.049 eV/Å. The cell's moment is −7.00 μB, against 0.00 without the defect. The relaxation and the second sampling of k took 16 min of wall time on 60 CPU cores.

Its atoms are Li 1 to 16, Fe 17 to 23, Br 24 to 79 and Sn 80 to 84. These are the relaxed atoms nearest to the defect, and any others that moved far, with the moments that VASP found in their spheres.

| Atom | From the defect (Å) | Offset x, y, z (Å) | Moved (Å) | Moment (μB) |
|---|---|---|---|---|
| Sn82 (the defect's) | 0.00 | 0.00 0.00 0.00 | 0.07 | −0.01 |
| Br61 | 2.61 | 1.06 −0.33 −2.36 | 0.11 | 0.00 |
| Br64 | 2.62 | −1.06 2.26 −0.77 | 0.12 | −0.01 |
| Br49 | 2.63 | −2.15 −1.31 −0.75 | 0.11 | 0.02 |
| Br24 | 2.63 | 2.15 1.27 0.84 | 0.12 | 0.02 |
| Br26 | 2.65 | −1.12 0.32 2.38 | 0.08 | 0.02 |
| Br79 | 2.65 | 1.12 −2.27 0.79 | 0.07 | 0.02 |
| Li11 | 3.80 | 0.01 2.00 −3.23 | 0.08 | 0.00 |
| Li4 | 3.86 | −3.37 0.96 −1.60 | 0.12 | 0.00 |
| Li12 | 3.87 | 3.38 0.99 −1.58 | 0.12 | 0.00 |
| Li5 | 3.89 | −0.01 −2.04 3.32 | 0.05 | 0.00 |
| Fe23 | 3.90 | −3.31 −1.09 1.75 | 0.06 | 3.67 |
| Fe20 | 3.91 | 3.32 −1.09 1.76 | 0.06 | 3.67 |
| Br42 | 4.60 | 2.21 −0.69 3.97 | 0.06 | 0.05 |

VASP's levels round the last filled one were these, in eV.

```
 spin component 1
 k-point     1 :       0.2300   -0.2300    0.3330
  band No.  band energies     occupation
    259       0.2613      1.00000
    260       0.2710      1.00000
    261       0.4188      1.00000
    262       0.4825      1.00000
    263       0.6111      1.00000
    264       0.6351      1.00000
    265       1.8173      0.00000
    266       1.8513      0.00000
    267       1.8686      0.00000
    268       1.8882      0.00000
    269       1.9029      0.00000
    270       1.9216      0.00000
 spin component 2
 k-point     1 :       0.2300   -0.2300    0.3330
  band No.  band energies     occupation
    266       0.1602      1.00000
    267       0.2071      1.00000
    268       0.2925      1.00000
    269       0.3263      1.00000
    270       1.1557      1.00000
    271       1.2816      1.00000
    272       2.3227      0.00000
    273       2.3378      0.00000
    274       2.3712      0.00000
    275       2.4210      0.00000
    276       2.4785      0.00000
    277       2.5001      0.00000
```

The mean potential at the atoms differs from the perfect cell's so that −0.159 eV is added to each, and the perfect cell's highest filled level, 0.039 eV, is taken away. The shares are from VASP's projections on the atoms.

| Spin | Band | Level (eV) | Filling | Atoms spanned | Largest shares |
|---|---|---|---|---|---|
| up | 261 | 0.22 | 1.00 | 12.8 | Fe23 12%, Br51 12%, Fe20 10% |
| up | 262 | 0.28 | 1.00 | 11.8 | Br54 16%, Br51 12%, Fe20 12% |
| up | 263 | 0.41 | 1.00 | 6 | Br39 31%, Fe20 19%, Br42 15% |
| up | 264 | 0.44 | 1.00 | 5.9 | Br70 32%, Fe23 19%, Br67 16% |
| up | 265 | 1.62 | 0.00 | 5.1 | Fe18 25%, Fe21 24%, Fe22 20% |
| up | 266 | 1.65 | 0.00 | 4.7 | Fe18 26%, Fe21 25%, Fe22 22% |
| up | 267 | 1.67 | 0.00 | 4.7 | Fe22 24%, Fe18 24%, Fe21 22% |
| up | 268 | 1.69 | 0.00 | 5 | Fe18 25%, Fe21 24%, Fe22 22% |
| up | 269 | 1.70 | 0.00 | 4.8 | Fe21 25%, Fe18 25%, Fe22 22% |
| down | 269 | 0.13 | 1.00 | 8.5 | Br39 27%, Br70 16%, Br42 9% |
| down | 270 | 0.96 | 1.00 | 2.8 | Fe23 42%, Fe20 42%, Br39 4% |
| down | 271 | 1.08 | 1.00 | 2.9 | Fe20 41%, Fe23 41%, Br70 4% |
| down | 272 | 2.12 | 0.00 | 1.2 | Fe17 93% |

VASP's potentials at the atoms were these, in eV.

```
       1 -30.0565       2 -29.8935       3 -29.7588       4 -29.8771       5 -29.7796
       6 -29.4744       7 -29.8044       8 -30.0148       9 -30.0546      10 -29.8915
      11 -29.9265      12 -29.8645      13 -29.4702      14 -29.4825      15 -29.7977
      16 -29.9957      17 -55.6974      18 -56.0257      19 -55.9868      20 -52.9753
      21 -56.0251      22 -56.0028      23 -52.9815      24 -68.8921      25 -68.5021
      26 -68.8730      27 -68.6663      28 -68.4958      29 -68.6567      30 -68.6810
      31 -68.6367      32 -68.6847      33 -68.1528      34 -68.6729      35 -68.9425
      36 -68.1518      37 -68.9305      38 -68.9266      39 -67.4712      40 -68.9200
      41 -68.5245      42 -67.7657      43 -68.5290      44 -68.5287      45 -68.5807
      46 -68.5274      47 -68.4766      48 -68.5925      49 -68.8890      50 -68.4517
      51 -68.2607      52 -68.4352      53 -68.4934      54 -68.2577      55 -68.6463
      56 -68.4924      57 -68.6595      58 -68.6668      59 -68.6209      60 -68.6457
      61 -68.7113      62 -68.6490      63 -68.9321      64 -68.7026      65 -68.9425
      66 -68.9201      67 -67.7680      68 -68.9106      69 -68.4597      70 -67.4683
      71 -68.4946      72 -68.4662      73 -68.5472      74 -68.4954      75 -68.4830
      76 -68.5564      77 -68.4545      78 -68.4810      79 -68.8882      80-111.9295
      81-111.8221      82-111.9837      83-111.9146      84-111.7850
```

Fe20, 3.9 Å away, lies 2.7 V from the far atoms' median, and its moment has gone from 4.03 to 3.67 μB, so it holds a carrier. So the alignment leaves out Br39 and Br54. Fe23, 3.9 Å away, lies 2.7 V from the far atoms' median, and its moment has gone from 4.03 to 3.67 μB, so it holds a carrier. So the alignment leaves out Br51 and Br70.

The point-charge model gives +0.206 eV for the images. Beyond 5.90 Å the 55 remaining far atoms' potentials differ from the model's by −0.114 V, with a scatter of 0.109 V. So E_corr = 0.206 − (−1)(−0.114) = +0.093 eV.

E_defect − E_perfect = −1075.3974 − (−1065.0912) = −10.306 eV.

With the second sampling of k the same atoms gave this.

```
   1 F= -.10754343E+04 E0= -.10754343E+04  d E =-.506120E-33  mag=    -7.0021
```

There the difference is −1075.4343 − (−1065.1392) = −10.295 eV. The error bar is √(0.011² + 0.109² + 0.001²), which is rounded to 0.11 eV.

Against the pure elements, with E_F = 0, E_f = −10.306 + (0.093) + (−12.580) − (−24.336) + (−1)(0.099) = 1.44 ± 0.11 eV. It becomes 1.44 + (−3.38) − (−3.93) = 1.98 eV when Br-rich and 1.44 + (−2.53) − (−2.79) = 1.70 eV when Br-poor.

Another start, started with one Sn reduced by two, ended at nearly the same energy, in 13 min of wall time on 60 CPU cores.

```
1 F= -.10753979E+04 E0= -.10753979E+04  d E =-.106622E-17  mag=    -7.0000
```

##### Its transition levels

Its lowest states cross where E_F = (0.08 − (−0.79))/1 = 0.87 eV, from +1 to 0 and E_F = (1.44 − (0.08))/1 = 1.36 eV, from 0 to −1.

#### The Br vacancy, on site Br2

##### Charge +1

VASP printed this energy after each step of the relaxation, in eV, and then these last iterations.

```
   1 F= -.10510847E+04 E0= -.10510847E+04  d E =-.539081E-26  mag=     0.0000
   1 F= -.10516106E+04 E0= -.10516106E+04  d E =-.105161E+04  mag=    -0.0000
   2 F= -.10518915E+04 E0= -.10518915E+04  d E =-.105189E+04  mag=    -0.0000
   3 F= -.10519453E+04 E0= -.10519453E+04  d E =-.105195E+04  mag=    -0.0000
   4 F= -.10519586E+04 E0= -.10519586E+04  d E =-.105196E+04  mag=    -0.0000
   5 F= -.10519637E+04 E0= -.10519637E+04  d E =-.105196E+04  mag=    -0.0000
   6 F= -.10519652E+04 E0= -.10519652E+04  d E =-.105197E+04  mag=    -0.0000
   7 F= -.10519653E+04 E0= -.10519653E+04  d E =-.105197E+04  mag=    -0.0000
   8 F= -.10519691E+04 E0= -.10519691E+04  d E =-.105197E+04  mag=    -0.0000
   9 F= -.10519700E+04 E0= -.10519700E+04  d E =-.105197E+04  mag=     0.0000
  10 F= -.10519711E+04 E0= -.10519711E+04  d E =-.105197E+04  mag=     0.0000
  11 F= -.10519648E+04 E0= -.10519648E+04  d E =-.105196E+04  mag=    -0.0000
  12 F= -.10519712E+04 E0= -.10519712E+04  d E =-.105197E+04  mag=    -0.0000
  13 F= -.10519689E+04 E0= -.10519689E+04  d E =-.105197E+04  mag=    -0.0000
   1 F= -.10519724E+04 E0= -.10519724E+04  d E =-.102097E-26  mag=    -0.0000

       N       E                     dE             d eps       ncg     rms          rms(c)
...
DAV:   3    -0.105200295022E+04    0.11405E+00   -0.16468E-01  1245   0.779E-01    0.158E+00
DAV:   4    -0.105197081363E+04    0.32137E-01   -0.18602E-01  1170   0.708E-01    0.636E-01
DAV:   5    -0.105197348980E+04   -0.26762E-02   -0.38701E-02  1425   0.358E-01    0.632E-01
DAV:   6    -0.105197376260E+04   -0.27280E-03   -0.22256E-03  1230   0.122E-01    0.332E-01
DAV:   7    -0.105197243190E+04    0.13307E-02   -0.32804E-03  1155   0.132E-01    0.183E-01
DAV:   8    -0.105197243876E+04   -0.68584E-05   -0.15696E-03  1170   0.853E-02
   1 F= -.10519724E+04 E0= -.10519724E+04  d E =-.102097E-26  mag=    -0.0000

  free  energy   TOTEN  =     -1051.97243876 eV
  energy  without entropy=    -1051.97243876  energy(sigma->0) =    -1051.97243876
```

At this charge every ion could keep its nominal one. It started from the perfect crystal's positions, slightly shaken. In 15 steps F fell by 0.89 eV, E0 ended at −1051.9724 eV, and the largest force ended at 0.036 eV/Å. The cell's moment is 0.00 μB, against 0.00 without the defect. The relaxation and the second sampling of k took 13 min of wall time on 60 CPU cores.

Its atoms are Li 1 to 16, Fe 17 to 24, Br 25 to 79 and Sn 80 to 83. These are the relaxed atoms nearest to the defect, and any others that moved far, with the moments that VASP found in their spheres.

| Atom | From the defect (Å) | Offset x, y, z (Å) | Moved (Å) | Moment (μB) |
|---|---|---|---|---|
| Li10 | 2.92 | −1.05 0.16 2.72 | 0.28 | 0.00 |
| Fe22 | 2.94 | −1.15 2.58 −0.80 | 0.49 | −4.01 |
| Li1 | 3.03 | 2.52 1.32 1.04 | 0.32 | 0.00 |
| Br56 | 3.41 | −1.88 2.43 1.49 | 0.18 | −0.15 |
| Br36 | 3.44 | 0.11 1.87 −2.88 | 0.16 | −0.19 |
| Br41 | 3.59 | 1.11 3.41 −0.02 | 0.09 | −0.18 |
| Br38 | 3.59 | −3.04 1.09 −1.56 | 0.10 | −0.18 |
| Br31 | 3.75 | 1.17 1.43 3.27 | 0.09 | −0.01 |
| Br55 | 3.78 | −3.16 −1.09 1.75 | 0.05 | 0.00 |
| Br64 | 3.78 | 1.25 −1.86 −3.05 | 0.04 | 0.14 |
| Br65 | 3.86 | 3.41 1.02 −1.51 | 0.06 | −0.18 |
| Br28 | 3.88 | 3.31 −1.08 1.71 | 0.03 | 0.00 |
| Br53 | 3.90 | −2.14 −2.89 −1.51 | 0.01 | 0.17 |
| Br30 | 3.93 | 0.15 −2.11 3.31 | 0.02 | 0.00 |

VASP's levels round the last filled one were these, in eV.

```
 spin component 1
 k-point     1 :       0.2300   -0.2300    0.3330
  band No.  band energies     occupation
    255      -0.1389      1.00000
    256      -0.1034      1.00000
    257      -0.0872      1.00000
    258      -0.0589      1.00000
    259      -0.0465      1.00000
    260      -0.0184      1.00000
    261       1.3907      0.00000
    262       1.4462      0.00000
    263       1.4869      0.00000
    264       1.6352      0.00000
    265       1.6561      0.00000
    266       1.7024      0.00000
 spin component 2
 k-point     1 :       0.2300   -0.2300    0.3330
  band No.  band energies     occupation
    255      -0.1118      1.00000
    256      -0.0996      1.00000
    257      -0.0868      1.00000
    258      -0.0654      1.00000
    259      -0.0572      1.00000
    260      -0.0207      1.00000
    261       1.8747      0.00000
    262       1.9108      0.00000
    263       1.9296      0.00000
    264       1.9517      0.00000
    265       1.9614      0.00000
    266       1.9768      0.00000
```

The mean potential at the atoms differs from the perfect cell's so that +0.092 eV is added to each, and the perfect cell's highest filled level, 0.039 eV, is taken away. The shares are from VASP's projections on the atoms.

| Spin | Band | Level (eV) | Filling | Atoms spanned | Largest shares |
|---|---|---|---|---|---|
| up | 260 | 0.03 | 1.00 | 26.8 | Br40 8%, Br43 7%, Br67 7% |
| up | 261 | 1.44 | 0.00 | 1.9 | Fe22 72%, Br66 9%, Fe19 5% |
| up | 262 | 1.50 | 0.00 | 1.9 | Fe22 71%, Fe19 14%, Fe23 3% |
| up | 263 | 1.54 | 0.00 | 1.7 | Fe22 77%, Fe19 6%, Br56 4% |
| up | 264 | 1.69 | 0.00 | 3.6 | Fe22 46%, Fe23 16%, Fe19 15% |
| up | 265 | 1.71 | 0.00 | 3.2 | Fe19 47%, Fe22 27%, Fe18 10% |
| down | 260 | 0.03 | 1.00 | 29 | Br67 9%, Br40 7%, Br37 5% |
| down | 261 | 1.93 | 0.00 | 5.1 | Fe17 24%, Fe21 23%, Fe24 22% |

VASP's potentials at the atoms were these, in eV.

```
       1 -30.2561       2 -29.9499       3 -29.8553       4 -29.9975       5 -29.9507
       6 -29.8042       7 -29.8974       8 -30.2314       9 -30.1738      10 -30.1338
      11 -29.8560      12 -29.9772      13 -29.9625      14 -29.8050      15 -29.9184
      16 -30.1268      17 -55.9791      18 -56.1837      19 -56.2272      20 -55.9567
      21 -55.9737      22 -56.3573      23 -56.1539      24 -55.9691      25 -68.8431
      26 -68.6085      27 -68.8489      28 -68.7437      29 -68.6887      30 -68.7382
      31 -68.8027      32 -68.6955      33 -68.7023      34 -68.4081      35 -68.6950
      36 -69.2928      37 -68.4320      38 -69.1622      39 -69.0816      40 -68.4058
      41 -69.2236      42 -68.6437      43 -68.3978      44 -68.6408      45 -68.6217
      46 -68.6782      47 -68.6279      48 -68.6554      49 -68.6676      50 -68.8457
      51 -68.7115      52 -68.8686      53 -68.8522      54 -68.8413      55 -68.7226
      56 -68.9160      57 -68.6879      58 -68.7157      59 -68.6845      60 -68.7471
      61 -68.4083      62 -68.6720      63 -69.1701      64 -68.4250      65 -69.0910
      66 -69.5497      67 -68.4155      68 -69.1118      69 -68.6317      70 -68.4039
      71 -68.6274      72 -68.6131      73 -68.6504      74 -68.6305      75 -68.6326
      76 -68.6516      77 -68.8555      78 -68.6199      79 -68.8554      80-111.9597
      81-111.8925      82-111.9490      83-111.8782
```

The point-charge model gives +0.206 eV for the images. Beyond 5.90 Å the 56 far atoms' potentials differ from the model's by +0.125 V, with a scatter of 0.078 V. So E_corr = 0.206 − (+1)(0.125) = +0.082 eV.

E_defect − E_perfect = −1051.9724 − (−1065.0912) = 13.119 eV.

With the second sampling of k the same atoms gave this.

```
   1 F= -.10520205E+04 E0= -.10520205E+04  d E =-.157873E-20  mag=     0.0000
```

There the difference is −1052.0205 − (−1065.1392) = 13.119 eV. The error bar is √(0.000² + 0.078² + 0.001²), which is rounded to 0.08 eV.

Against the pure elements, with E_F = 0, E_f = 13.119 + (0.082) + (−13.062) + (+1)(0.099) = 0.24 ± 0.08 eV. It becomes 0.24 + (0.00) = 0.24 eV when Br-rich and 0.24 + (−0.29) = −0.05 eV when Br-poor.

##### Charge 0

VASP printed this energy after each step of the relaxation, in eV, and then these last iterations.

```
   1 F= -.10508162E+04 E0= -.10508162E+04  d E =-.556827E-24  mag=     0.9998
   1 F= -.10510339E+04 E0= -.10510339E+04  d E =-.105103E+04  mag=     1.0039
   2 F= -.10510802E+04 E0= -.10510802E+04  d E =-.105108E+04  mag=     0.9951
   3 F= -.10510917E+04 E0= -.10510917E+04  d E =-.105109E+04  mag=     0.9946
   4 F= -.10510962E+04 E0= -.10510962E+04  d E =-.105110E+04  mag=     0.9993
   5 F= -.10510984E+04 E0= -.10510984E+04  d E =-.105110E+04  mag=     0.9999
   6 F= -.10510992E+04 E0= -.10510992E+04  d E =-.105110E+04  mag=     0.9996
   1 F= -.10510998E+04 E0= -.10510998E+04  d E =-.562258E-26  mag=     1.0000

       N       E                     dE             d eps       ncg     rms          rms(c)
...
DAV:   4    -0.105109902378E+04    0.17451E-01   -0.10082E-01  1200   0.543E-01    0.272E-01
DAV:   5    -0.105110107219E+04   -0.20484E-02   -0.24054E-02  1395   0.291E-01    0.412E-01
DAV:   6    -0.105110084635E+04    0.22584E-03   -0.15635E-03  1125   0.858E-02    0.232E-01
DAV:   7    -0.105110012159E+04    0.72476E-03   -0.94088E-04  1035   0.843E-02    0.155E-01
DAV:   8    -0.105109983133E+04    0.29027E-03   -0.13020E-03  1185   0.931E-02    0.620E-02
DAV:   9    -0.105109981176E+04    0.19571E-04   -0.56633E-04   885   0.511E-02
   1 F= -.10510998E+04 E0= -.10510998E+04  d E =-.562258E-26  mag=     1.0000

  free  energy   TOTEN  =     -1051.09981176 eV
  energy  without entropy=    -1051.09981176  energy(sigma->0) =    -1051.09981176
```

It has 1 electron more than the nominal charges would give. It started from PET-OMat's structure, with the bonds round one or two ions bent to hold the extra charge, slightly shaken. In 8 steps F fell by 0.28 eV, E0 ended at −1051.0998 eV, and the largest force ended at 0.043 eV/Å. The cell's moment is 1.00 μB, against 0.00 without the defect. The relaxation and the second sampling of k took 15 min of wall time on 60 CPU cores.

Its atoms are Li 1 to 16, Fe 17 to 24, Br 25 to 79 and Sn 80 to 83. These are the relaxed atoms nearest to the defect, and any others that moved far, with the moments that VASP found in their spheres.

| Atom | From the defect (Å) | Offset x, y, z (Å) | Moved (Å) | Moment (μB) |
|---|---|---|---|---|
| Fe22 | 2.85 | −1.10 2.51 −0.79 | 0.40 | −3.67 |
| Li10 | 2.92 | −1.09 0.26 2.69 | 0.25 | 0.00 |
| Li1 | 3.06 | 2.52 1.41 1.00 | 0.34 | 0.00 |
| Br56 | 3.44 | −1.91 2.41 1.54 | 0.17 | −0.05 |
| Br36 | 3.49 | 0.16 1.87 −2.94 | 0.11 | −0.13 |
| Br41 | 3.65 | 1.21 3.44 −0.01 | 0.12 | −0.12 |
| Br38 | 3.69 | −3.14 1.08 −1.62 | 0.07 | −0.12 |
| Br31 | 3.78 | 1.18 1.45 3.28 | 0.07 | 0.00 |
| Br64 | 3.78 | 1.24 −1.86 −3.06 | 0.04 | 0.14 |
| Br55 | 3.79 | −3.17 −1.11 1.76 | 0.05 | 0.00 |
| Br28 | 3.86 | 3.30 −1.06 1.70 | 0.05 | 0.00 |
| Br65 | 3.89 | 3.44 1.01 −1.51 | 0.07 | −0.17 |
| Br30 | 3.90 | 0.13 −2.07 3.30 | 0.04 | 0.00 |
| Br53 | 3.90 | −2.15 −2.88 −1.51 | 0.02 | 0.17 |

VASP's levels round the last filled one were these, in eV.

```
 spin component 1
 k-point     1 :       0.2300   -0.2300    0.3330
  band No.  band energies     occupation
    256      -0.1443      1.00000
    257      -0.1284      1.00000
    258      -0.1102      1.00000
    259      -0.0883      1.00000
    260      -0.0532      1.00000
    261       0.6766      1.00000
    262       1.8518      0.00000
    263       1.8710      0.00000
    264       1.9001      0.00000
    265       1.9220      0.00000
    266       1.9418      0.00000
    267       2.0093      0.00000
 spin component 2
 k-point     1 :       0.2300   -0.2300    0.3330
  band No.  band energies     occupation
    255      -0.1369      1.00000
    256      -0.1260      1.00000
    257      -0.0945      1.00000
    258      -0.0790      1.00000
    259      -0.0443      1.00000
    260       0.2178      1.00000
    261       1.7476      0.00000
    262       1.7830      0.00000
    263       1.8010      0.00000
    264       1.8227      0.00000
    265       1.8346      0.00000
    266       1.8503      0.00000
```

The mean potential at the atoms differs from the perfect cell's so that +0.051 eV is added to each, and the perfect cell's highest filled level, 0.039 eV, is taken away. The shares are from VASP's projections on the atoms.

| Spin | Band | Level (eV) | Filling | Atoms spanned | Largest shares |
|---|---|---|---|---|---|
| up | 261 | 0.69 | 1.00 | 1.4 | Fe22 85%, Br41 4%, Fe19 3% |
| up | 262 | 1.86 | 0.00 | 2.8 | Fe18 54%, Fe23 21%, Fe19 13% |
| down | 260 | 0.23 | 1.00 | 6.6 | Fe22 22%, Br38 19%, Br41 17% |
| down | 261 | 1.76 | 0.00 | 5.1 | Fe21 25%, Fe17 22%, Fe24 21% |

E_defect − E_perfect = −1051.0998 − (−1065.0912) = 13.991 eV.

With the second sampling of k the same atoms gave this.

```
   1 F= -.10511450E+04 E0= -.10511450E+04  d E =-.436981E-11  mag=     1.0000
```

There the difference is −1051.1451 − (−1065.1392) = 13.994 eV. The error bar is √(0.003² + 0.001²), which is rounded to 0.01 eV.

Against the pure elements, with E_F = 0, E_f = 13.991 + (−13.062) = 0.93 ± 0.01 eV. It becomes 0.93 + (0.00) = 0.93 eV when Br-rich and 0.93 + (−0.29) = 0.64 eV when Br-poor.

##### Charge −1

VASP printed this energy after each step of the relaxation, in eV, and then these last iterations.

```
   1 F= -.10487595E+04 E0= -.10487595E+04  d E =-.295221E-16  mag=     2.0016
   1 F= -.10494263E+04 E0= -.10494263E+04  d E =-.104943E+04  mag=     1.9999
   1 F= -.10495585E+04 E0= -.10495585E+04  d E =-.332042E-14  mag=     1.9980
   1 F= -.10496628E+04 E0= -.10496628E+04  d E =-.102827E-13  mag=     2.0006
   1 F= -.10496879E+04 E0= -.10496879E+04  d E =-.133287E-20  mag=     2.0000
   1 F= -.10496997E+04 E0= -.10496997E+04  d E =-.317621E-28  mag=     2.0000
   1 F= -.10497035E+04 E0= -.10497035E+04  d E =-.749423E-25  mag=     2.0000
   1 F= -.10496895E+04 E0= -.10496895E+04  d E =-.172143E-25  mag=     2.0000
   1 F= -.10497059E+04 E0= -.10497059E+04  d E =-.187235E-27  mag=     1.9982
   1 F= -.10497062E+04 E0= -.10497062E+04  d E =-.112446E-25  mag=     2.0000
   1 F= -.10496449E+04 E0= -.10496449E+04  d E =-.184466E-26  mag=     2.0048
   1 F= -.10497038E+04 E0= -.10497038E+04  d E =-.132696E-27  mag=     2.0037

       N       E                     dE             d eps       ncg     rms          rms(c)
...
DAV:  15    -0.104970358400E+04    0.13232E-02   -0.27907E-02  1500   0.396E-01    0.417E-01
DAV:  16    -0.104970394648E+04   -0.36247E-03   -0.40290E-03  1530   0.279E-01    0.290E-01
DAV:  17    -0.104970392161E+04    0.24867E-04   -0.24819E-03  1380   0.228E-01    0.158E-01
DAV:  18    -0.104970359499E+04    0.32662E-03   -0.39373E-03  1290   0.261E-01    0.136E-01
DAV:  19    -0.104970377887E+04   -0.18388E-03   -0.20025E-03  1185   0.105E-01    0.847E-02
DAV:  20    -0.104970377195E+04    0.69180E-05   -0.10351E-04   660   0.434E-02
   1 F= -.10497038E+04 E0= -.10497038E+04  d E =-.132696E-27  mag=     2.0037

  free  energy   TOTEN  =     -1049.70377195 eV
  energy  without entropy=    -1049.70377195  energy(sigma->0) =    -1049.70377195
```

It has 2 electrons more than the nominal charges would give. It started from the perfect crystal's positions, with the bonds round one or two ions bent to hold the extra charge, slightly shaken. In 12 steps F fell by 0.94 eV, E0 ended at −1049.7038 eV, and the largest force ended at 0.045 eV/Å. The cell's moment is 2.00 μB, against 0.00 without the defect. The relaxation and the second sampling of k took 29 min of wall time on 60 CPU cores.

Its atoms are Li 1 to 16, Fe 17 to 24, Br 25 to 79 and Sn 80 to 83. These are the relaxed atoms nearest to the defect, and any others that moved far, with the moments that VASP found in their spheres.

| Atom | From the defect (Å) | Offset x, y, z (Å) | Moved (Å) | Moment (μB) |
|---|---|---|---|---|
| Fe22 | 2.83 | −1.06 2.49 −0.79 | 0.38 | −3.67 |
| Li10 | 2.92 | −1.11 0.29 2.69 | 0.26 | 0.00 |
| Li1 | 3.06 | 2.52 1.46 0.95 | 0.36 | 0.00 |
| Br56 | 3.44 | −1.95 2.39 1.53 | 0.17 | −0.04 |
| Br36 | 3.46 | 0.09 1.83 −2.94 | 0.14 | −0.07 |
| Br41 | 3.62 | 1.18 3.42 0.05 | 0.15 | −0.06 |
| Br38 | 3.71 | −3.17 1.06 −1.60 | 0.07 | −0.12 |
| Br31 | 3.77 | 1.18 1.45 3.28 | 0.07 | 0.00 |
| Br64 | 3.79 | 1.25 −1.86 −3.05 | 0.04 | 0.14 |
| Br55 | 3.81 | −3.19 −1.13 1.77 | 0.06 | 0.00 |
| Br28 | 3.86 | 3.30 −1.05 1.70 | 0.06 | 0.00 |
| Br30 | 3.89 | 0.13 −2.07 3.30 | 0.04 | 0.00 |
| Br53 | 3.90 | −2.15 −2.89 −1.51 | 0.02 | 0.17 |
| Br65 | 3.90 | 3.47 0.98 −1.49 | 0.11 | −0.14 |
| Fe23 | 4.61 | 2.24 3.25 −2.38 | 0.07 | −3.67 |

VASP's levels round the last filled one were these, in eV.

```
 spin component 1
 k-point     1 :       0.2300   -0.2300    0.3330
  band No.  band energies     occupation
    257      -0.0251      1.00000
    258       0.0308      1.00000
    259       0.0818      1.00000
    260       0.1812      1.00000
    261       0.8875      1.00000
    262       1.2519      1.00000
    263       2.0096      0.00000
    264       2.0798      0.00000
    265       2.1078      0.00000
    266       2.1220      0.00000
    267       2.1446      0.00000
    268       2.1622      0.00000
 spin component 2
 k-point     1 :       0.2300   -0.2300    0.3330
  band No.  band energies     occupation
    255       0.0349      1.00000
    256       0.1003      1.00000
    257       0.1226      1.00000
    258       0.3936      1.00000
    259       0.4688      1.00000
    260       0.6863      1.00000
    261       1.6166      0.00000
    262       1.6505      0.00000
    263       1.6692      0.00000
    264       1.6888      0.00000
    265       1.7036      0.00000
    266       1.7218      0.00000
```

The mean potential at the atoms differs from the perfect cell's so that +0.007 eV is added to each, and the perfect cell's highest filled level, 0.039 eV, is taken away. The shares are from VASP's projections on the atoms.

| Spin | Band | Level (eV) | Filling | Atoms spanned | Largest shares |
|---|---|---|---|---|---|
| up | 260 | 0.15 | 1.00 | 4.6 | Br75 37%, Br78 26%, Br41 3% |
| up | 261 | 0.86 | 1.00 | 1.4 | Fe22 84%, Br41 5%, Fe19 3% |
| up | 262 | 1.22 | 1.00 | 1.3 | Fe23 88%, Br75 5% |
| up | 263 | 1.98 | 0.00 | 2.1 | Fe18 66%, Fe19 23% |
| down | 258 | 0.36 | 1.00 | 8.4 | Br36 19%, Fe23 18%, Br78 16% |
| down | 259 | 0.44 | 1.00 | 9.1 | Fe22 18%, Br41 17%, Br38 13% |
| down | 260 | 0.65 | 1.00 | 5.7 | Br75 27%, Fe23 25%, Br41 16% |
| down | 261 | 1.58 | 0.00 | 5 | Fe21 26%, Fe17 24%, Fe24 20% |
| down | 262 | 1.62 | 0.00 | 4.6 | Fe17 27%, Fe21 26%, Fe24 22% |
| down | 263 | 1.64 | 0.00 | 4.8 | Fe24 25%, Fe21 24%, Fe17 23% |
| down | 264 | 1.66 | 0.00 | 4.8 | Fe21 27%, Fe17 25%, Fe24 21% |
| down | 265 | 1.67 | 0.00 | 4.7 | Fe24 27%, Fe17 26%, Fe21 23% |
| down | 266 | 1.69 | 0.00 | 5.4 | Fe20 25%, Fe17 21%, Fe21 21% |

VASP's potentials at the atoms were these, in eV.

```
       1 -29.9953       2 -29.9576       3 -30.1365       4 -30.3135       5 -30.2162
       6 -29.9833       7 -29.8500       8 -29.9592       9 -29.8913      10 -30.1557
      11 -30.1288      12 -30.2449      13 -30.1995      14 -30.0165      15 -29.6427
      16 -29.7132      17 -56.2272      18 -55.9091      19 -55.8476      20 -56.1828
      21 -56.2311      22 -53.2517      23 -52.8746      24 -56.2117      25 -69.1234
      26 -68.3022      27 -69.1445      28 -68.8755      29 -68.4482      30 -68.9045
      31 -68.9102      32 -68.9094      33 -68.8491      34 -68.6985      35 -68.8676
      36 -68.3196      37 -68.6906      38 -68.4771      39 -68.4077      40 -68.6485
      41 -68.1591      42 -68.7510      43 -68.6737      44 -68.7139      45 -68.7646
      46 -68.6968      47 -68.7033      48 -68.3757      49 -68.6939      50 -69.1231
      51 -68.2716      52 -69.1287      53 -69.1225      54 -69.1173      55 -68.8348
      56 -68.1868      57 -68.8660      58 -68.7924      59 -68.8884      60 -68.9122
      61 -68.7046      62 -68.8443      63 -68.7818      64 -68.7010      65 -68.6197
      66 -68.7437      67 -68.6680      68 -68.7832      69 -68.7441      70 -68.6824
      71 -68.6933      72 -68.7605      73 -68.6599      74 -68.7411      75 -67.5811
      76 -68.6833      77 -69.1244      78 -67.8413      79 -69.1192      80-112.1395
      81-111.9964      82-112.1329      83-111.9861
```

Fe23, 4.6 Å away, lies 3.1 V from the far atoms' median, and its moment has gone from −4.03 to −3.67 μB, so it holds a carrier. So the alignment leaves out Br39, Br75 and Br78.

The point-charge model gives +0.206 eV for the images. Beyond 5.90 Å the 51 remaining far atoms' potentials differ from the model's by +0.058 V, with a scatter of 0.148 V. So E_corr = 0.206 − (−1)(0.058) = +0.264 eV.

E_defect − E_perfect = −1049.7038 − (−1065.0912) = 15.387 eV.

With the second sampling of k the same atoms gave this.

```
   1 F= -.10495562E+04 E0= -.10495562E+04  d E =-.144793E-21  mag=     2.0000
```

There the difference is −1049.5562 − (−1065.1392) = 15.583 eV. The error bar is √(0.196² + 0.148² + 0.004²), which is rounded to 0.25 eV.

Against the pure elements, with E_F = 0, E_f = 15.387 + (0.264) + (−13.062) + (−1)(0.099) = 2.49 ± 0.25 eV. It becomes 2.49 + (0.00) = 2.49 eV when Br-rich and 2.49 + (−0.29) = 2.21 eV when Br-poor.

##### Its transition levels

Its lowest states cross where E_F = (0.93 − (0.24))/1 = 0.69 eV, from +1 to 0 and E_F = (2.49 − (0.93))/1 = 1.56 eV, from 0 to −1.

#### The Br interstitial, from void 4

##### Charge +1

VASP printed this energy after each step of the relaxation, in eV, and then these last iterations.

```
   1 F= -.10764139E+04 E0= -.10764139E+04  d E =-.673733E-26  mag=    -0.0001
   1 F= -.10777923E+04 E0= -.10777923E+04  d E =-.107779E+04  mag=    -0.0007
   2 F= -.10780523E+04 E0= -.10780523E+04  d E =-.107805E+04  mag=    -0.0014
   3 F= -.10781048E+04 E0= -.10781048E+04  d E =-.107810E+04  mag=    -0.0014
   4 F= -.10781289E+04 E0= -.10781289E+04  d E =-.107813E+04  mag=     0.0010
   5 F= -.10781379E+04 E0= -.10781379E+04  d E =-.107814E+04  mag=    -0.0005
   6 F= -.10781370E+04 E0= -.10781370E+04  d E =-.107814E+04  mag=     0.0002
   7 F= -.10781432E+04 E0= -.10781432E+04  d E =-.107814E+04  mag=    -0.0003
   8 F= -.10781339E+04 E0= -.10781339E+04  d E =-.107813E+04  mag=     0.0000
   9 F= -.10781479E+04 E0= -.10781479E+04  d E =-.107815E+04  mag=     0.0006
  10 F= -.10781475E+04 E0= -.10781475E+04  d E =-.107815E+04  mag=     0.0006
  11 F= -.10781491E+04 E0= -.10781491E+04  d E =-.107815E+04  mag=    -0.0000
  12 F= -.10781493E+04 E0= -.10781493E+04  d E =-.107815E+04  mag=     0.0007
  13 F= -.10781504E+04 E0= -.10781504E+04  d E =-.107815E+04  mag=     0.0001
  14 F= -.10781469E+04 E0= -.10781469E+04  d E =-.107815E+04  mag=    -0.0002
  15 F= -.10781511E+04 E0= -.10781511E+04  d E =-.107815E+04  mag=    -0.0001
   1 F= -.10781510E+04 E0= -.10781510E+04  d E =-.422775E-13  mag=     0.0000

       N       E                     dE             d eps       ncg     rms          rms(c)
...
DAV:   4    -0.107814980344E+04    0.30118E-01   -0.16454E-01  1215   0.666E-01    0.570E-01
DAV:   5    -0.107815191340E+04   -0.21100E-02   -0.35500E-02  1500   0.352E-01    0.592E-01
DAV:   6    -0.107815206422E+04   -0.15082E-03   -0.25405E-03  1275   0.117E-01    0.309E-01
DAV:   7    -0.107815115049E+04    0.91373E-03   -0.20602E-03  1200   0.104E-01    0.192E-01
DAV:   8    -0.107815101417E+04    0.13632E-03   -0.17205E-03  1335   0.803E-02    0.744E-02
DAV:   9    -0.107815100040E+04    0.13764E-04   -0.30816E-04   690   0.409E-02
   1 F= -.10781510E+04 E0= -.10781510E+04  d E =-.422775E-13  mag=     0.0000

  free  energy   TOTEN  =     -1078.15100040 eV
  energy  without entropy=    -1078.15100040  energy(sigma->0) =    -1078.15100040
```

It has 2 holes more than the nominal charges would give. It started from PET-OMat's structure, with the bonds round one or two ions bent to hold the extra charge, slightly shaken. In 17 steps F fell by 1.74 eV, E0 ended at −1078.1510 eV, and the largest force ended at 0.030 eV/Å. The cell's moment is 0.00 μB, against 0.00 without the defect. The relaxation and the second sampling of k took 18 min of wall time on 60 CPU cores.

Its atoms are Li 1 to 16, Fe 17 to 24, Br 25 to 81 and Sn 82 to 85. These are the relaxed atoms nearest to the defect, and any others that moved far, with the moments that VASP found in their spheres.

| Atom | From the defect (Å) | Offset x, y, z (Å) | Moved (Å) | Moment (μB) |
|---|---|---|---|---|
| Br81 (the defect's) | 0.00 | 0.00 0.00 0.00 |  | −0.01 |
| Br51 | 2.44 | 2.13 −0.50 1.08 | 0.86 | −0.08 |
| Li16 | 2.57 | −0.91 −2.33 −0.60 | 0.53 | 0.00 |
| Br77 | 2.61 | −2.09 0.63 −1.42 | 0.39 | −0.01 |
| Br78 | 3.41 | 0.37 3.34 0.59 | 0.20 | 0.18 |
| Li7 | 3.44 | 2.52 −0.89 −2.16 | 0.22 | 0.00 |
| Br39 | 3.44 | −1.99 −1.80 2.15 | 0.15 | −0.19 |
| Br75 | 3.53 | 1.30 1.45 −2.94 | 0.14 | 0.00 |
| Br74 | 3.61 | 0.24 −2.08 −2.93 | 0.13 | 0.00 |
| Br40 | 3.81 | 0.21 1.31 3.57 | 0.10 | 0.14 |
| Sn85 | 3.92 | −0.80 0.18 −3.83 | 0.23 | 0.00 |
| Br64 | 4.18 | 0.41 −4.11 0.61 | 0.07 | −0.17 |
| Br80 | 4.20 | −2.88 2.31 2.00 | 0.07 | 0.18 |
| Fe19 | 4.22 | 2.61 −3.05 1.31 | 0.31 | −4.02 |

These pairs are much closer than any of their kind in the perfect crystal: Br–Br at 2.44 Å and Br–Br at 2.61 Å.

VASP's levels round the last filled one were these, in eV.

```
 spin component 1
 k-point     1 :       0.2300   -0.2300    0.3330
  band No.  band energies     occupation
    262       0.0834      1.00000
    263       0.1010      1.00000
    264       0.1179      1.00000
    265       0.1428      1.00000
    266       0.1513      1.00000
    267       0.1891      1.00000
    268       1.7349      0.00000
    269       1.8781      0.00000
    270       1.8894      0.00000
    271       1.8955      0.00000
    272       1.9451      0.00000
    273       1.9832      0.00000
 spin component 2
 k-point     1 :       0.2300   -0.2300    0.3330
  band No.  band energies     occupation
    262       0.0822      1.00000
    263       0.1098      1.00000
    264       0.1235      1.00000
    265       0.1356      1.00000
    266       0.1532      1.00000
    267       0.1851      1.00000
    268       2.0612      0.00000
    269       2.0928      0.00000
    270       2.1126      0.00000
    271       2.1329      0.00000
    272       2.1489      0.00000
    273       2.1629      0.00000
```

The mean potential at the atoms differs from the perfect cell's so that −0.094 eV is added to each, and the perfect cell's highest filled level, 0.039 eV, is taken away. The shares are from VASP's projections on the atoms.

| Spin | Band | Level (eV) | Filling | Atoms spanned | Largest shares |
|---|---|---|---|---|---|
| up | 267 | 0.06 | 1.00 | 29.3 | Br65 10%, Br62 8%, Br40 5% |
| up | 268 | 1.60 | 0.00 | 1.8 | Fe19 74%, Fe22 9%, Br81 4% |
| down | 267 | 0.05 | 1.00 | 37.8 | Br65 6%, Br62 5%, Br26 5% |
| down | 268 | 1.93 | 0.00 | 5.1 | Fe20 24%, Fe24 23%, Fe21 22% |

VASP's potentials at the atoms were these, in eV.

```
       1 -29.8141       2 -29.6071       3 -29.5645       4 -29.7191       5 -29.8132
       6 -29.6879       7 -30.1118       8 -30.0114       9 -29.8192      10 -29.6046
      11 -29.5587      12 -29.7152      13 -29.8057      14 -29.6873      15 -29.8582
      16 -29.9838      17 -55.7603      18 -55.8532      19 -56.0746      20 -55.7957
      21 -55.7652      22 -55.8833      23 -55.9180      24 -55.7810      25 -68.6892
      26 -68.3283      27 -68.7010      28 -68.4246      29 -68.3718      30 -68.4053
      31 -68.4128      32 -68.3923      33 -68.4027      34 -68.2176      35 -68.4075
      36 -68.7960      37 -68.2600      38 -69.0537      39 -68.7631      40 -68.2659
      41 -68.8712      42 -68.5276      43 -68.2601      44 -68.5558      45 -68.5049
      46 -68.5625      47 -68.5377      48 -68.5019      49 -68.5585      50 -68.6689
      51 -69.7009      52 -68.7176      53 -68.6875      54 -68.4101      55 -68.6562
      56 -68.4380      57 -68.3368      58 -68.4137      59 -68.4475      60 -68.4208
      61 -68.4227      62 -68.2315      63 -68.4345      64 -68.9793      65 -68.2225
      66 -68.7742      67 -69.0025      68 -68.2576      69 -68.8321      70 -68.6751
      71 -68.2370      72 -68.6453      73 -68.6237      74 -68.7438      75 -68.6691
      76 -68.4674      77 -69.3493      78 -68.7024      79 -68.3634      80 -68.6799
      81 -69.8487      82-111.6467      83-111.7767      84-111.6657      85-111.9366
```

The point-charge model gives +0.206 eV for the images. Beyond 5.90 Å the 51 far atoms' potentials differ from the model's by −0.080 V, with a scatter of 0.074 V. So E_corr = 0.206 − (+1)(−0.080) = +0.287 eV.

E_defect − E_perfect = −1078.1510 − (−1065.0912) = −13.060 eV.

With the second sampling of k the same atoms gave this.

```
   1 F= -.10781822E+04 E0= -.10781822E+04  d E =-.143261E-14  mag=    -0.0001
```

There the difference is −1078.1822 − (−1065.1392) = −13.043 eV. The error bar is √(0.017² + 0.074² + 0.001²), which is rounded to 0.08 eV.

Against the pure elements, with E_F = 0, E_f = −13.060 + (0.287) − (−13.062) + (+1)(0.099) = 0.39 ± 0.08 eV. It becomes 0.39 − (0.00) = 0.39 eV when Br-rich and 0.39 − (−0.29) = 0.67 eV when Br-poor.

##### Charge 0

VASP printed this energy after each step of the relaxation, in eV, and then these last iterations.

```
   1 F= -.10761246E+04 E0= -.10761246E+04  d E =-.176110E-28  mag=     1.0000
   1 F= -.10756877E+04 E0= -.10756877E+04  d E =-.107569E+04  mag=     5.0000
   2 F= -.10757568E+04 E0= -.10757568E+04  d E =-.107576E+04  mag=     5.0000
   3 F= -.10757850E+04 E0= -.10757850E+04  d E =-.107579E+04  mag=     5.0000
   4 F= -.10757953E+04 E0= -.10757953E+04  d E =-.107580E+04  mag=     5.0000
   5 F= -.10758004E+04 E0= -.10758004E+04  d E =-.107580E+04  mag=     5.0000
   6 F= -.10758026E+04 E0= -.10758026E+04  d E =-.107580E+04  mag=     5.0000
   1 F= -.10758041E+04 E0= -.10758041E+04  d E =-.141392E-21  mag=     5.0000
   1 F= -.10769636E+04 E0= -.10769636E+04  d E =-.108386E-21  mag=     0.9999
   1 F= -.10769969E+04 E0= -.10769969E+04  d E =-.107700E+04  mag=     1.0011
   2 F= -.10770005E+04 E0= -.10770005E+04  d E =-.107700E+04  mag=     1.0005
   3 F= -.10770019E+04 E0= -.10770019E+04  d E =-.107700E+04  mag=     1.0009
   4 F= -.10770003E+04 E0= -.10770003E+04  d E =-.107700E+04  mag=     1.0000
   5 F= -.10770024E+04 E0= -.10770024E+04  d E =-.107700E+04  mag=     0.9999
   6 F= -.10770024E+04 E0= -.10770024E+04  d E =-.107700E+04  mag=     1.0002
   7 F= -.10770030E+04 E0= -.10770030E+04  d E =-.107700E+04  mag=     1.0000
   8 F= -.10770032E+04 E0= -.10770032E+04  d E =-.107700E+04  mag=     1.0001
   1 F= -.10770043E+04 E0= -.10770043E+04  d E =-.296697E-22  mag=     1.0000

       N       E                     dE             d eps       ncg     rms          rms(c)
DAV:   1    -0.107703504178E+04   -0.10770E+04   -0.93812E-01  1215   0.179E+00    0.208E+00
DAV:   2    -0.107702675460E+04    0.82872E-02   -0.89722E-02  1230   0.682E-01    0.106E+00
DAV:   3    -0.107701079922E+04    0.15955E-01   -0.20682E-02  1320   0.329E-01    0.564E-01
DAV:   4    -0.107700430500E+04    0.64942E-02   -0.28772E-02  1185   0.309E-01    0.218E-01
DAV:   5    -0.107700443946E+04   -0.13446E-03   -0.99517E-03  1485   0.197E-01    0.234E-01
DAV:   6    -0.107700429801E+04    0.14145E-03   -0.44642E-04   840   0.664E-02
   1 F= -.10770043E+04 E0= -.10770043E+04  d E =-.296697E-22  mag=     1.0000

  free  energy   TOTEN  =     -1077.00429801 eV
  energy  without entropy=    -1077.00429801  energy(sigma->0) =    -1077.00429801
```

It has 1 hole more than the nominal charges would give. It started from PET-OMat's structure, slightly shaken. In 18 steps F fell by 0.88 eV, E0 ended at −1077.0043 eV, and the largest force ended at 0.027 eV/Å. The cell's moment is 1.00 μB, against 0.00 without the defect. The last 10 of those steps, a run of their own, and the second sampling of k took 8 min of wall time on 60 CPU cores.

Its atoms are Li 1 to 16, Fe 17 to 24, Br 25 to 81 and Sn 82 to 85. These are the relaxed atoms nearest to the defect, and any others that moved far, with the moments that VASP found in their spheres.

| Atom | From the defect (Å) | Offset x, y, z (Å) | Moved (Å) | Moment (μB) |
|---|---|---|---|---|
| Br81 (the defect's) | 0.00 | 0.00 0.00 0.00 |  | 0.00 |
| Br51 | 2.40 | 2.10 −0.53 1.04 | 0.87 | −0.02 |
| Li16 | 2.59 | −0.96 −2.34 −0.54 | 0.49 | 0.00 |
| Br77 | 2.68 | −2.16 0.61 −1.47 | 0.41 | 0.00 |
| Br78 | 3.40 | 0.34 3.33 0.56 | 0.20 | 0.18 |
| Br39 | 3.45 | −2.05 −1.80 2.11 | 0.14 | −0.18 |
| Li7 | 3.46 | 2.51 −1.03 −2.14 | 0.22 | 0.00 |
| Br75 | 3.53 | 1.25 1.43 −2.97 | 0.14 | 0.00 |
| Br74 | 3.62 | 0.18 −2.10 −2.93 | 0.11 | 0.00 |
| Br40 | 3.77 | 0.17 1.29 3.54 | 0.10 | 0.14 |
| Sn85 | 3.92 | −0.86 0.15 −3.82 | 0.18 | 0.00 |
| Fe19 | 4.19 | 2.56 −3.05 1.28 | 0.31 | −3.67 |
| Br80 | 4.20 | −2.92 2.29 1.97 | 0.07 | 0.18 |
| Br64 | 4.23 | 0.28 −4.18 0.58 | 0.05 | −0.11 |

These pairs are much closer than any of their kind in the perfect crystal: Br–Br at 2.40 Å and Br–Br at 2.68 Å.

VASP's levels round the last filled one were these, in eV.

```
 spin component 1
 k-point     1 :       0.2300   -0.2300    0.3330
  band No.  band energies     occupation
    263       0.0959      1.00000
    264       0.1057      1.00000
    265       0.1337      1.00000
    266       0.1637      1.00000
    267       0.1987      1.00000
    268       0.9117      1.00000
    269       2.0771      0.00000
    270       2.1016      0.00000
    271       2.1318      0.00000
    272       2.1613      0.00000
    273       2.1793      0.00000
    274       2.2544      0.00000
 spin component 2
 k-point     1 :       0.2300   -0.2300    0.3330
  band No.  band energies     occupation
    262       0.1178      1.00000
    263       0.1311      1.00000
    264       0.1590      1.00000
    265       0.2113      1.00000
    266       0.3311      1.00000
    267       0.3889      1.00000
    268       1.9601      0.00000
    269       1.9908      0.00000
    270       2.0101      0.00000
    271       2.0298      0.00000
    272       2.0485      0.00000
    273       2.0647      0.00000
```

The mean potential at the atoms differs from the perfect cell's so that −0.133 eV is added to each, and the perfect cell's highest filled level, 0.039 eV, is taken away. The shares are from VASP's projections on the atoms.

| Spin | Band | Level (eV) | Filling | Atoms spanned | Largest shares |
|---|---|---|---|---|---|
| up | 268 | 0.74 | 1.00 | 1.4 | Fe19 85%, Br64 4% |
| up | 269 | 1.90 | 0.00 | 2.3 | Fe23 63%, Fe22 15%, Fe18 10% |
| down | 266 | 0.16 | 1.00 | 9.3 | Fe19 19%, Br67 18%, Br64 15% |
| down | 267 | 0.22 | 1.00 | 9.4 | Br48 18%, Fe19 17%, Br69 14% |
| down | 268 | 1.79 | 0.00 | 5 | Fe20 29%, Fe21 21%, Fe24 19% |

But the nominal charges don't describe this state. The highest filled orbital is led by Fe19, where an electron's potential energy has changed by +2.6 eV, so that ion has been reduced.

E_defect − E_perfect = −1077.0043 − (−1065.0912) = −11.913 eV.

With the second sampling of k the same atoms gave this.

```
   1 F= -.10770330E+04 E0= -.10770330E+04  d E =-.782524E-24  mag=     1.0000
```

There the difference is −1077.0330 − (−1065.1392) = −11.894 eV. The error bar is √(0.019² + 0.001²), which is rounded to 0.02 eV.

Against the pure elements, with E_F = 0, E_f = −11.913 − (−13.062) = 1.15 ± 0.02 eV. It becomes 1.15 − (0.00) = 1.15 eV when Br-rich and 1.15 − (−0.29) = 1.43 eV when Br-poor.

##### Charge −1

VASP printed this energy after each step of the relaxation, in eV, and then these last iterations.

```
   1 F= -.10744614E+04 E0= -.10744614E+04  d E =-.247892E-24  mag=    -0.0000
   1 F= -.10753716E+04 E0= -.10753716E+04  d E =-.107537E+04  mag=    -0.0000
   2 F= -.10754996E+04 E0= -.10754996E+04  d E =-.107550E+04  mag=     0.0000
   3 F= -.10755332E+04 E0= -.10755332E+04  d E =-.107553E+04  mag=     0.0000
   4 F= -.10755470E+04 E0= -.10755470E+04  d E =-.107555E+04  mag=     0.0000
   5 F= -.10755548E+04 E0= -.10755548E+04  d E =-.107555E+04  mag=    -0.0000
   6 F= -.10755581E+04 E0= -.10755581E+04  d E =-.107556E+04  mag=     0.0000
   7 F= -.10755599E+04 E0= -.10755599E+04  d E =-.107556E+04  mag=     0.0000
   1 F= -.10755609E+04 E0= -.10755609E+04  d E =-.103284E-12  mag=     0.0000

       N       E                     dE             d eps       ncg     rms          rms(c)
DAV:   1    -0.107556093560E+04   -0.10756E+04   -0.35211E-04   705   0.327E-02    0.336E-02
DAV:   2    -0.107556093930E+04   -0.36923E-05   -0.40015E-05   675   0.226E-02    0.220E-02
DAV:   3    -0.107556094409E+04   -0.47904E-05   -0.17396E-05   600   0.987E-03    0.228E-02
DAV:   4    -0.107556094161E+04    0.24736E-05   -0.66497E-06   570   0.928E-03
   1 F= -.10755609E+04 E0= -.10755609E+04  d E =-.103284E-12  mag=     0.0000

  free  energy   TOTEN  =     -1075.56094161 eV
  energy  without entropy=    -1075.56094161  energy(sigma->0) =    -1075.56094161
```

At this charge every ion could keep its nominal one. It started from PET-OMat's structure, slightly shaken. In 9 steps F fell by 1.10 eV, E0 ended at −1075.5609 eV, and the largest force ended at 0.022 eV/Å. The cell's moment is 0.00 μB, against 0.00 without the defect. The relaxation and the second sampling of k took 53 min of wall time on 60 CPU cores.

Its atoms are Li 1 to 16, Fe 17 to 24, Br 25 to 81 and Sn 82 to 85. These are the relaxed atoms nearest to the defect, and any others that moved far, with the moments that VASP found in their spheres.

| Atom | From the defect (Å) | Offset x, y, z (Å) | Moved (Å) | Moment (μB) |
|---|---|---|---|---|
| Br81 (the defect's) | 0.00 | 0.00 0.00 0.00 |  | 0.00 |
| Br51 | 2.41 | 2.12 −0.54 1.00 | 0.84 | −0.03 |
| Li16 | 2.57 | −0.94 −2.33 −0.53 | 0.47 | 0.00 |
| Br77 | 2.67 | −2.14 0.60 −1.47 | 0.42 | 0.00 |
| Br78 | 3.39 | 0.39 3.33 0.52 | 0.22 | 0.14 |
| Br39 | 3.44 | −2.02 −1.82 2.11 | 0.15 | −0.19 |
| Li7 | 3.46 | 2.54 −1.02 −2.11 | 0.18 | 0.00 |
| Br75 | 3.52 | 1.29 1.41 −2.96 | 0.12 | 0.00 |
| Br74 | 3.60 | 0.21 −2.11 −2.91 | 0.09 | 0.00 |
| Br40 | 3.77 | 0.25 1.20 3.56 | 0.05 | 0.03 |
| Sn85 | 3.92 | −0.83 0.14 −3.83 | 0.18 | 0.00 |
| Br80 | 4.20 | −2.96 2.26 1.93 | 0.10 | 0.12 |
| Fe19 | 4.21 | 2.60 −3.06 1.27 | 0.30 | −3.67 |
| Br64 | 4.24 | 0.31 −4.19 0.57 | 0.05 | −0.11 |
| Fe20 | 4.59 | −0.82 3.45 2.91 | 0.12 | 3.67 |

These pairs are much closer than any of their kind in the perfect crystal: Br–Br at 2.41 Å and Br–Br at 2.67 Å.

VASP's levels round the last filled one were these, in eV.

```
 spin component 1
 k-point     1 :       0.2300   -0.2300    0.3330
  band No.  band energies     occupation
    263       0.1742      1.00000
    264       0.2097      1.00000
    265       0.2260      1.00000
    266       0.4827      1.00000
    267       0.6893      1.00000
    268       0.7980      1.00000
    269       1.9681      0.00000
    270       1.9950      0.00000
    271       2.0233      0.00000
    272       2.0520      0.00000
    273       2.0700      0.00000
    274       2.1373      0.00000
 spin component 2
 k-point     1 :       0.2300   -0.2300    0.3330
  band No.  band energies     occupation
    263       0.1719      1.00000
    264       0.1965      1.00000
    265       0.2260      1.00000
    266       0.2676      1.00000
    267       0.3292      1.00000
    268       1.2683      1.00000
    269       2.1288      0.00000
    270       2.1444      0.00000
    271       2.1721      0.00000
    272       2.2138      0.00000
    273       2.2209      0.00000
    274       2.2773      0.00000
```

The mean potential at the atoms differs from the perfect cell's so that −0.175 eV is added to each, and the perfect cell's highest filled level, 0.039 eV, is taken away. The shares are from VASP's projections on the atoms.

| Spin | Band | Level (eV) | Filling | Atoms spanned | Largest shares |
|---|---|---|---|---|---|
| up | 266 | 0.27 | 1.00 | 6.9 | Fe20 22%, Br55 18%, Br80 17% |
| up | 267 | 0.47 | 1.00 | 5.4 | Br40 31%, Fe20 24%, Br25 12% |
| up | 268 | 0.58 | 1.00 | 1.4 | Fe19 84%, Br64 4% |
| up | 269 | 1.75 | 0.00 | 2.4 | Fe23 61%, Fe22 17%, Fe18 11% |
| down | 267 | 0.11 | 1.00 | 13.4 | Fe19 12%, Br51 12%, Br48 12% |
| down | 268 | 1.05 | 1.00 | 1.3 | Fe20 88%, Br40 5% |
| down | 269 | 1.91 | 0.00 | 3.3 | Fe24 47%, Fe17 24%, Fe21 17% |

But the nominal charges don't describe this state. The highest filled orbital is led by Fe20, where an electron's potential energy has changed by +2.9 eV, so that ion has been reduced.

VASP's potentials at the atoms were these, in eV.

```
       1 -29.8477       2 -29.7621       3 -29.6963       4 -29.7254       5 -29.7663
       6 -29.5411       7 -30.1358       8 -29.9838       9 -29.8971      10 -29.7447
      11 -29.6875      12 -29.7853      13 -29.6789      14 -29.7665      15 -29.9093
      16 -29.9448      17 -55.7280      18 -55.8625      19 -53.3692      20 -52.8819
      21 -55.7088      22 -55.8463      23 -55.9349      24 -55.7738      25 -68.4352
      26 -68.3687      27 -68.7071      28 -68.5675      29 -68.3328      30 -68.5690
      31 -68.5584      32 -68.5383      33 -68.5741      34 -68.1497      35 -68.5526
      36 -68.8156      37 -68.2795      38 -68.6924      39 -68.8015      40 -67.5247
      41 -68.8253      42 -68.6006      43 -67.7576      44 -68.6526      45 -68.5804
      46 -68.6331      47 -68.5950      48 -68.0383      49 -68.6251      50 -68.6274
      51 -69.5446      52 -68.7053      53 -68.6703      54 -68.3512      55 -68.3092
      56 -68.5768      57 -68.3819      58 -68.5538      59 -68.5917      60 -68.5651
      61 -68.5621      62 -68.2567      63 -68.5780      64 -68.6014      65 -68.1616
      66 -68.7826      67 -68.6382      68 -68.2701      69 -68.6321      70 -68.6981
      71 -68.2610      72 -68.6679      73 -68.6435      74 -68.7874      75 -68.6985
      76 -68.5080      77 -69.2468      78 -68.5109      79 -68.3860      80 -68.3426
      81 -69.7394      82-111.8266      83-111.8791      84-111.8293      85-112.0003
```

Fe20, 4.6 Å away, lies 2.9 V from the far atoms' median, and its moment has gone from 4.03 to 3.67 μB, so it holds a carrier. So the alignment leaves out Br25, Br43 and Br55. Fe19, 4.2 Å away, lies 2.3 V from the far atoms' median, and its moment has gone from −4.03 to −3.67 μB, so it holds a carrier. So the alignment leaves out Br38.

The point-charge model gives +0.206 eV for the images. Beyond 5.90 Å the 47 remaining far atoms' potentials differ from the model's by −0.182 V, with a scatter of 0.105 V. So E_corr = 0.206 − (−1)(−0.182) = +0.024 eV.

E_defect − E_perfect = −1075.5609 − (−1065.0912) = −10.470 eV.

With the second sampling of k the same atoms gave this.

```
   1 F= -.10755765E+04 E0= -.10755765E+04  d E =-.501043E-16  mag=     0.0000
```

There the difference is −1075.5765 − (−1065.1392) = −10.437 eV. The error bar is √(0.033² + 0.105² + 0.001²), which is rounded to 0.11 eV.

Against the pure elements, with E_F = 0, E_f = −10.470 + (0.024) − (−13.062) + (−1)(0.099) = 2.52 ± 0.11 eV. It becomes 2.52 − (0.00) = 2.52 eV when Br-rich and 2.52 − (−0.29) = 2.80 eV when Br-poor.

##### Its transition levels

Its lowest states cross where E_F = (1.15 − (0.39))/1 = 0.76 eV, from +1 to 0 and E_F = (2.52 − (1.15))/1 = 1.37 eV, from 0 to −1.

### Self-trapping

A carrier can trap itself in the perfect crystal, if the ions' relaxation pays for its confinement. To test that, it's added to the perfect supercell and started on one ion of the kind that makes up its band's edge, which needn't be the best site.

#### An added hole

VASP printed this energy after each step of the relaxation, in eV, and then these last iterations.

```
   1 F= -.10645266E+04 E0= -.10645218E+04  d E =-.960501E-02  mag=    -0.4742
   1 F= -.10650996E+04 E0= -.10650942E+04  d E =-.106510E+04  mag=     0.2635
   2 F= -.10651247E+04 E0= -.10651196E+04  d E =-.106512E+04  mag=     0.3663
   3 F= -.10651282E+04 E0= -.10651234E+04  d E =-.106513E+04  mag=     0.4420
   4 F= -.10651295E+04 E0= -.10651248E+04  d E =-.106513E+04  mag=     0.4413
   5 F= -.10651269E+04 E0= -.10651220E+04  d E =-.106513E+04  mag=     0.4258
   6 F= -.10651294E+04 E0= -.10651246E+04  d E =-.106513E+04  mag=     0.4154
   7 F= -.10651218E+04 E0= -.10651169E+04  d E =-.106512E+04  mag=     0.4219
   8 F= -.10651328E+04 E0= -.10651282E+04  d E =-.106513E+04  mag=     0.4634
   9 F= -.10651336E+04 E0= -.10651291E+04  d E =-.106513E+04  mag=     0.4814
  10 F= -.10651338E+04 E0= -.10651294E+04  d E =-.106513E+04  mag=     0.5182
   1 F= -.10651342E+04 E0= -.10651299E+04  d E =-.862524E-02  mag=     0.5425

       N       E                     dE             d eps       ncg     rms          rms(c)
DAV:   1    -0.106516284626E+04   -0.10652E+04   -0.79198E-01  1215   0.158E+00    0.192E+00
DAV:   2    -0.106515169865E+04    0.11148E-01   -0.63341E-02  1350   0.755E-01    0.992E-01
DAV:   3    -0.106513899394E+04    0.12705E-01   -0.19011E-02  1260   0.269E-01    0.512E-01
DAV:   4    -0.106513410301E+04    0.48909E-02   -0.25501E-02  1200   0.272E-01    0.250E-01
DAV:   5    -0.106513431220E+04   -0.20920E-03   -0.49785E-03  1350   0.136E-01    0.220E-01
DAV:   6    -0.106513421453E+04    0.97674E-04   -0.74596E-04  1020   0.516E-02
   1 F= -.10651342E+04 E0= -.10651299E+04  d E =-.862524E-02  mag=     0.5425

  free  energy   TOTEN  =     -1065.13421453 eV
  energy  without entropy=    -1065.12558929  energy(sigma->0) =    -1065.12990191
```

It started from the perfect crystal's positions, with the bonds round one or two ions bent to hold the extra charge, slightly shaken. In 12 steps F fell by 0.61 eV, E0 ended at −1065.1299 eV, and the largest force ended at 0.021 eV/Å. The cell's moment is 0.54 μB, against 0.00 without the defect. The relaxation and the second sampling of k took 12 min of wall time on 60 CPU cores.

Its atoms are Li 1 to 16, Fe 17 to 24, Br 25 to 80 and Sn 81 to 84. None ended more than 0.03 Å from its place in the perfect crystal.

VASP's levels round the last filled one were these, in eV.

```
 spin component 1
 k-point     1 :       0.2300   -0.2300    0.3330
  band No.  band energies     occupation
    259      -0.0783      1.00000
    260      -0.0756      1.00000
    261      -0.0638      1.00000
    262      -0.0522      1.00000
    263      -0.0299      0.99990
    264       0.0120      0.77186
    265       1.8239      0.00000
    266       1.8579      0.00000
    267       1.8756      0.00000
    268       1.8970      0.00000
    269       1.9084      0.00000
    270       1.9267      0.00000
 spin component 2
 k-point     1 :       0.2300   -0.2300    0.3330
  band No.  band energies     occupation
    258      -0.0850      1.00000
    259      -0.0641      1.00000
    260      -0.0562      1.00000
    261      -0.0477      1.00000
    262      -0.0389      0.99999
    263      -0.0204      0.99881
    264       0.0331      0.22944
    265       1.8350      0.00000
    266       1.8690      0.00000
    267       1.8866      0.00000
    268       1.9077      0.00000
    269       1.9198      0.00000
```

The mean potential at the atoms differs from the perfect cell's so that +0.022 eV is added to each, and the perfect cell's highest filled level, 0.039 eV, is taken away. The shares are from VASP's projections on the atoms.

| Spin | Band | Level (eV) | Filling | Atoms spanned | Largest shares |
|---|---|---|---|---|---|
| up | 264 | −0.01 | 0.77 | 46.3 | Br37 4%, Br68 4%, Br65 4% |
| up | 265 | 1.81 | 0.00 | 5.2 | Fe18 22%, Fe19 22%, Fe22 22% |
| down | 263 | −0.04 | 1.00 | 52.8 | Br37 3%, Br68 3%, Br40 3% |
| down | 264 | 0.02 | 0.23 | 44 | Br26 4%, Br51 4%, Br54 4% |

The orbital that holds the hole, or part of it, spans 46.3 atoms and lies near the valence band's edge, so the hole has gone to the band. It didn't trap itself from this one start, though another start might find a trapped state.

#### An added electron

VASP printed this energy after each step of the relaxation, in eV, and then these last iterations.

```
   1 F= -.10635330E+04 E0= -.10635330E+04  d E =-.768925E-25  mag=    -1.0018
   1 F= -.10636488E+04 E0= -.10636488E+04  d E =-.106365E+04  mag=    -1.0000
   2 F= -.10636798E+04 E0= -.10636798E+04  d E =-.106368E+04  mag=    -1.0000
   3 F= -.10636967E+04 E0= -.10636967E+04  d E =-.106370E+04  mag=    -1.0000
   4 F= -.10637029E+04 E0= -.10637029E+04  d E =-.106370E+04  mag=    -1.0000
   5 F= -.10637036E+04 E0= -.10637036E+04  d E =-.106370E+04  mag=    -1.0000
   6 F= -.10637068E+04 E0= -.10637068E+04  d E =-.106371E+04  mag=    -1.0000
   7 F= -.10637004E+04 E0= -.10637004E+04  d E =-.106370E+04  mag=    -1.0000
   8 F= -.10637083E+04 E0= -.10637083E+04  d E =-.106371E+04  mag=    -1.0000
   9 F= -.10637058E+04 E0= -.10637058E+04  d E =-.106371E+04  mag=    -1.0000
  10 F= -.10637101E+04 E0= -.10637101E+04  d E =-.106371E+04  mag=    -1.0000
  11 F= -.10637105E+04 E0= -.10637105E+04  d E =-.106371E+04  mag=    -1.0000
  12 F= -.10637108E+04 E0= -.10637108E+04  d E =-.106371E+04  mag=    -1.0000
   1 F= -.10637117E+04 E0= -.10637117E+04  d E =-.408744E-18  mag=    -1.0000

       N       E                     dE             d eps       ncg     rms          rms(c)
DAV:   1    -0.106376272992E+04   -0.10638E+04   -0.16286E+00  1170   0.215E+00    0.275E+00
DAV:   2    -0.106374578124E+04    0.16949E-01   -0.12760E-01  1260   0.841E-01    0.138E+00
DAV:   3    -0.106372105895E+04    0.24722E-01   -0.32896E-02  1185   0.369E-01    0.713E-01
DAV:   4    -0.106371184935E+04    0.92096E-02   -0.40256E-02  1200   0.339E-01    0.310E-01
DAV:   5    -0.106371179996E+04    0.49393E-04   -0.11128E-02  1440   0.198E-01    0.270E-01
DAV:   6    -0.106371168724E+04    0.11272E-03   -0.60407E-04   915   0.760E-02
   1 F= -.10637117E+04 E0= -.10637117E+04  d E =-.408744E-18  mag=    -1.0000

  free  energy   TOTEN  =     -1063.71168724 eV
  energy  without entropy=    -1063.71168724  energy(sigma->0) =    -1063.71168724
```

It started from the perfect crystal's positions, with the bonds round one or two ions bent to hold the extra charge, slightly shaken. In 14 steps F fell by 0.18 eV, E0 ended at −1063.7117 eV, and the largest force ended at 0.037 eV/Å. The cell's moment is −1.00 μB, against 0.00 without the defect. The relaxation and the second sampling of k took 17 min of wall time on 60 CPU cores.

Its atoms are Li 1 to 16, Fe 17 to 24, Br 25 to 80 and Sn 81 to 84. These are the relaxed atoms nearest to the carrier, which is placed at the centre of the change in the moments, and any others that moved far, with the moments that VASP found in their spheres.

| Atom | From the carrier (Å) | Offset x, y, z (Å) | Moved (Å) | Moment (μB) |
|---|---|---|---|---|
| Fe17 | 0.15 | −0.02 −0.05 0.14 | 0.04 | 3.68 |
| Br34 | 2.45 | 1.06 −0.44 −2.16 | 0.09 | 0.04 |
| Br37 | 2.45 | −1.02 2.16 −0.54 | 0.06 | 0.05 |
| Br78 | 2.65 | −2.20 −1.41 −0.46 | 0.09 | 0.13 |
| Br53 | 2.70 | 2.22 1.09 1.07 | 0.10 | 0.13 |
| Br52 | 2.78 | 1.18 −2.31 1.01 | 0.05 | 0.14 |
| Br55 | 2.83 | −1.18 0.17 2.57 | 0.08 | 0.14 |
| Li3 | 3.39 | 0.03 1.79 −2.88 | 0.14 | 0.00 |
| Li12 | 3.57 | −3.17 0.90 −1.36 | 0.10 | 0.00 |
| Li4 | 3.57 | 3.18 0.82 −1.41 | 0.12 | 0.00 |
| Fe20 | 3.90 | −3.22 −1.15 1.88 | 0.05 | 4.03 |
| Fe24 | 3.91 | 3.23 −1.10 1.90 | 0.07 | 4.04 |
| Li13 | 3.98 | 0.00 −2.06 3.41 | 0.05 | 0.00 |
| Br60 | 4.50 | −2.18 0.64 −3.88 | 0.01 | 0.00 |

VASP's levels round the last filled one were these, in eV.

```
 spin component 1
 k-point     1 :       0.2300   -0.2300    0.3330
  band No.  band energies     occupation
    259       0.0517      1.00000
    260       0.0746      1.00000
    261       0.1458      1.00000
    262       0.1665      1.00000
    263       0.4135      1.00000
    264       0.6296      1.00000
    265       1.7263      0.00000
    266       1.7599      0.00000
    267       1.7781      0.00000
    268       1.7982      0.00000
    269       1.8117      0.00000
    270       1.8295      0.00000
 spin component 2
 k-point     1 :       0.2300   -0.2300    0.3330
  band No.  band energies     occupation
    260       0.0089      1.00000
    261       0.0401      1.00000
    262       0.1031      1.00000
    263       0.1324      1.00000
    264       0.2168      1.00000
    265       1.2133      1.00000
    266       2.0264      0.00000
    267       2.0417      0.00000
    268       2.0813      0.00000
    269       2.1127      0.00000
    270       2.1259      0.00000
    271       2.1743      0.00000
```

The mean potential at the atoms differs from the perfect cell's so that −0.043 eV is added to each, and the perfect cell's highest filled level, 0.039 eV, is taken away. The shares are from VASP's projections on the atoms.

| Spin | Band | Level (eV) | Filling | Atoms spanned | Largest shares |
|---|---|---|---|---|---|
| up | 263 | 0.33 | 1.00 | 6.8 | Fe17 22%, Br37 19%, Br53 17% |
| up | 264 | 0.55 | 1.00 | 5.1 | Br34 33%, Fe17 25%, Br55 11% |
| up | 265 | 1.64 | 0.00 | 5.2 | Fe23 24%, Fe19 23%, Fe18 21% |
| up | 266 | 1.68 | 0.00 | 4.7 | Fe23 25%, Fe19 24%, Fe18 23% |
| up | 267 | 1.70 | 0.00 | 4.7 | Fe23 25%, Fe18 24%, Fe19 22% |
| up | 268 | 1.72 | 0.00 | 5 | Fe23 24%, Fe19 23%, Fe18 22% |
| down | 264 | 0.14 | 1.00 | 4.9 | Br34 35%, Br37 27%, Br26 3% |
| down | 265 | 1.13 | 1.00 | 1.3 | Fe17 87%, Br34 6% |
| down | 266 | 1.94 | 0.00 | 3.1 | Fe21 47%, Fe24 30%, Fe20 11% |

VASP's potentials at the atoms were these, in eV.

```
       1 -30.1140       2 -29.9165       3 -29.5693       4 -29.7399       5 -29.8922
       6 -29.8532       7 -29.9771       8 -30.1517       9 -30.1151      10 -29.9086
      11 -29.8012      12 -29.8263      13 -29.9401      14 -29.8576      15 -29.9710
      16 -30.1497      17 -52.9515      18 -56.0991      19 -56.1075      20 -55.8018
      21 -55.8815      22 -56.0904      23 -56.1151      24 -55.8513      25 -68.7666
      26 -68.5656      27 -68.7387      28 -68.6712      29 -68.5753      30 -68.6235
      31 -68.6751      32 -68.6120      33 -68.6553      34 -67.5580      35 -68.6201
      36 -69.0223      37 -67.8131      38 -69.0064      39 -69.0203      40 -68.3515
      41 -69.0180      42 -68.7044      43 -68.2521      44 -68.7203      45 -68.6786
      46 -68.7406      47 -68.7115      48 -68.5841      49 -68.7197      50 -68.7487
      51 -68.5780      52 -68.5667      53 -68.3929      54 -68.5569      55 -68.5004
      56 -68.6681      57 -68.5711      58 -68.6402      59 -68.6680      60 -68.6132
      61 -68.6179      62 -68.3458      63 -68.6228      64 -69.0113      65 -68.3416
      66 -69.0247      67 -69.0152      68 -68.2690      69 -69.0223      70 -68.6996
      71 -68.3592      72 -68.7051      73 -68.6904      74 -68.7282      75 -68.6980
      76 -68.5844      77 -68.7144      78 -68.4097      79 -68.5811      80 -68.7207
      81-111.9138      82-111.9875      83-111.9056      84-111.9730
```

The point-charge model gives +0.206 eV for the images. Beyond 5.90 Å the 55 far atoms' potentials differ from the model's by −0.010 V, with a scatter of 0.048 V. So E_corr = 0.206 − (−1)(−0.010) = +0.197 eV.

E_defect − E_perfect = −1063.7117 − (−1065.0912) = 1.380 eV.

With the second sampling of k the same atoms gave this.

```
   1 F= -.10637286E+04 E0= -.10637286E+04  d E =-.524406E-20  mag=    -0.9998
```

There the difference is −1063.7286 − (−1065.1392) = 1.411 eV. The error bar is √(0.031² + 0.048² + 0.000²), which is rounded to 0.06 eV.

Against a free electron at the band's edge its energy is 1.380 + 0.197 + (−1)(1.863) = −0.29 ± 0.06 eV. A negative value means that it traps itself.

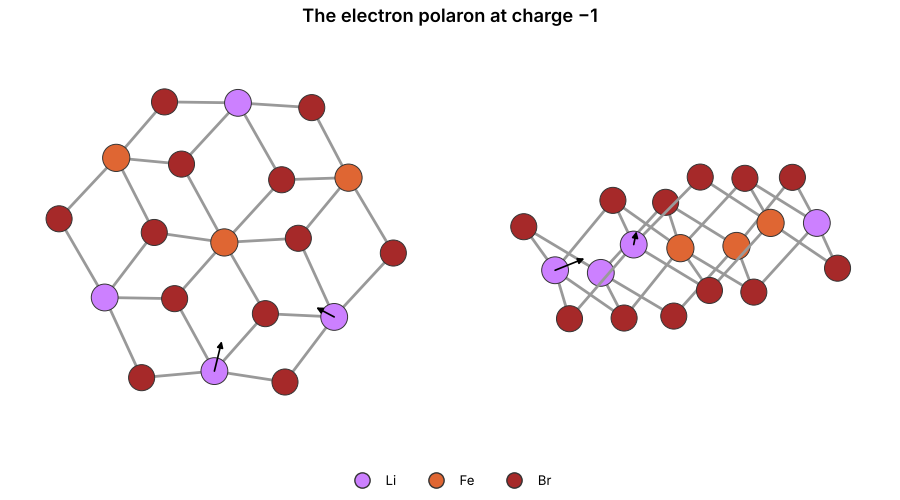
The relaxed atoms within 4.8 Å of the electron polaron at charge −1, in two views. An arrow starts at an atom's new place and shows the move that brought it there, 6 times enlarged, where that is over 0.1 Å.

### All the formation energies

| Defect | Charge | Br-rich (eV) | Br-poor (eV) | Error bar (eV) |
|---|---|---|---|---|
| Li vacancy | 0 | 1.02 | 1.30 | 0.02 |
| Li vacancy | −1 | 1.25 | 1.53 | 0.05 |
| Li interstitial | +1 | −0.28 | −0.57 | 0.05 |
| Li interstitial | 0 | 0.67 | 0.39 | 0.06 |
| Li-on-Fe antisite | +1 | 2.65 | 3.21 | 0.45 |
| Li-on-Fe antisite | 0 | 1.93 | 2.50 | 0.01 |
| Li-on-Fe antisite | −1 | 1.98 | 2.55 | 0.06 |
| Li-on-Fe antisite | −2 | 3.18 | 3.75 | 0.18 |
| Li-on-Sn antisite | 0 | 2.97 | 3.82 | 0.02 |
| Li-on-Sn antisite | −1 | 3.58 | 4.43 | 0.05 |
| Li-on-Sn antisite | −2 | 4.71 | 5.56 | 0.14 |
| Li-on-Sn antisite | −3 | 6.54 | 7.39 | 0.27 |
| Fe vacancy | +1 | 2.52 | 3.38 | 0.07 |
| Fe vacancy | 0 | 1.84 | 2.69 | 0.01 |
| Fe vacancy | −1 | 2.41 | 3.27 | 0.17 |
| Fe vacancy | −2 | 3.93 | 4.78 | 0.31 |
| Fe interstitial | +3 | 0.63 | −0.22 | 0.48 |
| Fe interstitial | +2 | 0.31 | −0.54 | 0.21 |
| Fe interstitial | +1 | 0.80 | −0.05 | 0.11 |
| Fe interstitial | 0 | 1.92 | 1.07 | 0.02 |
| Fe interstitial | −1 | 2.99 | 2.13 | 0.13 |
| Fe-on-Li antisite | +2 | −0.12 | −0.69 | 0.19 |
| Fe-on-Li antisite | +1 | −0.18 | −0.75 | 0.05 |
| Fe-on-Li antisite | 0 | 0.65 | 0.08 | 0.01 |
| Fe-on-Li antisite | −1 | 1.98 | 1.41 | 0.11 |
| Fe-on-Sn antisite | 0 | 1.32 | 1.61 | 0.01 |
| Fe-on-Sn antisite | −1 | 1.27 | 1.55 | 0.03 |
| Sn vacancy | −4 | 9.73 | 10.86 | 0.77 |
| Sn interstitial | +4 | 1.91 | 0.77 | 0.85 |
| Sn interstitial | +3 | 1.82 | 0.68 | 0.46 |
| Sn interstitial | +2 | 1.73 | 0.59 | 0.20 |
| Sn-on-Li antisite | +3 | 0.89 | 0.04 | 0.43 |
| Sn-on-Li antisite | +2 | 0.65 | −0.20 | 0.20 |
| Sn-on-Li antisite | +1 | 0.94 | 0.09 | 0.14 |
| Sn-on-Li antisite | 0 | 2.07 | 1.21 | 0.02 |
| Sn-on-Li antisite | −1 | 3.50 | 2.65 | 0.17 |
| Sn-on-Fe antisite | +1 | −0.25 | −0.54 | 0.06 |
| Sn-on-Fe antisite | 0 | 0.62 | 0.34 | 0.02 |
| Sn-on-Fe antisite | −1 | 1.98 | 1.70 | 0.11 |
| Br vacancy | +1 | 0.24 | −0.05 | 0.08 |
| Br vacancy | 0 | 0.93 | 0.64 | 0.01 |
| Br vacancy | −1 | 2.49 | 2.21 | 0.25 |
| Br interstitial | +1 | 0.39 | 0.67 | 0.08 |
| Br interstitial | 0 | 1.15 | 1.43 | 0.02 |
| Br interstitial | −1 | 2.52 | 2.80 | 0.11 |

These are for a Fermi level at the valence band's top, and each grows by its charge times the Fermi level.

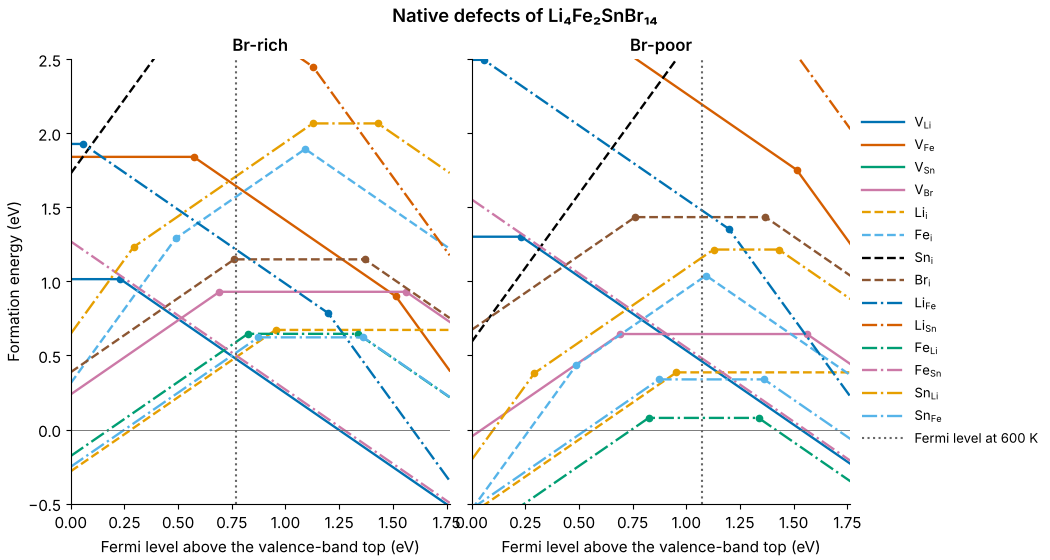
Each defect's formation energy against the Fermi level, in the lowest of the charge states that gave an energy, under Br-rich and Br-poor conditions. A line's slope is the charge, and a dot is a transition level. Vacancies (V) are solid, interstitials (i) dashed and antisites dash-dotted. The dotted line is the Fermi level at which the undoped crystal is neutral at 600 K. Lines above 2.5 eV or below −0.5 eV are cut off.

| Defect | Transition levels (eV above the valence band's top) |
|---|---|
| Li vacancy | (0/−1) at 0.23 ± 0.05 (doubtful: partly filled orbitals at 0) |
| Li interstitial | (+1/0) at 0.95 ± 0.07 (at 0 the electron is on a host Fe 3.2 Å away) (no energy for charge −1) |
| Li-on-Fe antisite | (0/−1) at 0.06 ± 0.06; (−1/−2) at 1.20 ± 0.19 |
| Li-on-Sn antisite | (0/−1) at 0.61 ± 0.05; (−1/−2) at 1.13 ± 0.15 |
| Fe vacancy | (0/−1) at 0.57 ± 0.17; (−1/−2) at 1.51 ± 0.35 (no energy for charge −3) |
| Fe interstitial | (+2/+1) at 0.49 ± 0.22; (+1/−1) at 1.09 ± 0.08 (at +1 an electron is on a host Fe 3.3 Å away) (at −1 an electron is on a host Fe 4.9 Å away) |
| Fe-on-Li antisite | (+1/0) at 0.82 ± 0.05; (0/−1) at 1.34 ± 0.11 (at 0 an electron is on a host Fe 3.8 Å away) (at −1 an electron is on a host Fe 3.8 Å away) |
| Fe-on-Sn antisite | −1 throughout, of the charges tried |
| Sn vacancy | only −4 is known (no energy for charge −3, −2 and −1) |
| Sn interstitial | +2 throughout, of the charges tried |
| Sn-on-Li antisite | (+2/+1) at 0.29 ± 0.24; (+1/0) at 1.13 ± 0.14; (0/−1) at 1.43 ± 0.16 (at +2 the electron is on a host Fe 3.9 Å away) (at +1 an electron is on a host Fe 3.9 Å away) |
| Sn-on-Fe antisite | (+1/0) at 0.87 ± 0.06; (0/−1) at 1.36 ± 0.11 (at 0 the electron is on a host Fe 3.9 Å away) (at −1 an electron is on a host Fe 3.9 Å away) |
| Br vacancy | (+1/0) at 0.69 ± 0.08; (0/−1) at 1.56 ± 0.24 (at −1 an electron is on a host Fe 4.6 Å away) |
| Br interstitial | (+1/0) at 0.76 ± 0.07; (0/−1) at 1.37 ± 0.11 (at 0 an electron is on a host Fe 4.2 Å away) (at −1 an electron is on a host Fe 4.6 Å away) |

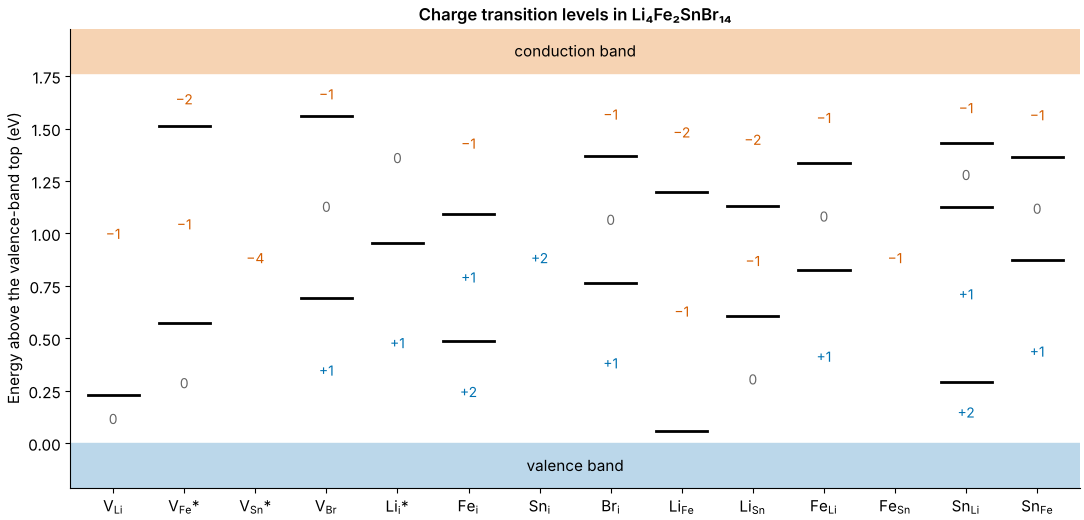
Each defect's transition levels in the gap, as black bars, with the charge that it takes for a Fermi level between them. Only some charges were tried, so a level can be missing, most of all for a dear defect. A defect without a bar keeps one of those charges across the gap, and a range too narrow for a label has none. A star marks one for which some charge gave no energy, so that its levels may be incomplete or misplaced.

### Disorder that keeps the composition

A set of defects that changes neither the composition nor the charge has an energy that depends on no chemical potential or band edge. Its members are far apart, and take the cheapest of their calculated charges that cancel, one for each kind. Where a charge gave no energy, that can force unlikely ones, and the sum is only an upper bound. In its error bar their changes with k add with their signs.

| Set | Defects | Their E_f against the pure elements (eV) | Sum (eV) | For each defect (eV) |
|---|---|---|---|---|
| Li Frenkel pair | Li vacancy at −1, Li interstitial at +1 | (4.73) + (−3.77) | 0.96 ± 0.08 | 0.48 |
| Fe–Sn exchange | Fe-on-Sn antisite at −1, Sn-on-Fe antisite at +1 | (1.81) + (−0.79) | 1.02 ± 0.07 | 0.51 |
| Li–Fe exchange | Li-on-Fe antisite at −1, Fe-on-Li antisite at +1 | (1.89) + (−0.08) | 1.81 ± 0.08 | 0.90 |
| Br Frenkel pair | Br vacancy at 0, Br interstitial at 0 | (0.93) + (1.15) | 2.08 ± 0.03 | 1.04 |
| Fe Frenkel pair | Fe vacancy at −1, Fe interstitial at +1 | (5.80) + (−2.58) | 3.21 ± 0.21 | 1.61 |
| Li–Sn exchange | Li-on-Sn antisite at −1, Sn-on-Li antisite at +1 | (4.02) + (0.50) | 4.52 ± 0.16 | 2.26 |
| Sn Frenkel pair | Sn vacancy at −4, Sn interstitial at +4 | (13.65) + (−2.02) | 11.63 ± 1.15 | 5.82 |

### A larger supercell

The error bars leave out the supercell's size, so the leading defects were relaxed again in 126 atoms, a cell with edges of 14.98, 14.99 and 15.98 Å. Only the directions in which it grew are tested. Each started from the smaller cell's displacements, with the k-point (0.230, −0.230, 0.250).

The perfect supercell's runs took 3 min of wall time on 60 CPU cores. VASP's last iterations for it, and its energy in eV, were these.

```
       N       E                     dE             d eps       ncg     rms          rms(c)
...
DAV:  13    -0.159781501987E+04   -0.24590E+00   -0.28522E+00  2715   0.612E+00    0.532E+00
DAV:  14    -0.159762843214E+04    0.18659E+00   -0.10507E+00  2715   0.433E+00    0.156E+00
DAV:  15    -0.159764104495E+04   -0.12613E-01   -0.10317E-01  2100   0.721E-01    0.550E-01
DAV:  16    -0.159764429436E+04   -0.32494E-02   -0.13390E-02  2430   0.274E-01    0.345E-01
DAV:  17    -0.159764470611E+04   -0.41175E-03   -0.29188E-03  1980   0.116E-01    0.202E-01
DAV:  18    -0.159764457786E+04    0.12825E-03   -0.97458E-04  1500   0.116E-01
   1 F= -.15976446E+04 E0= -.15976446E+04  d E =-.966030E-22  mag=     0.0000

  free  energy   TOTEN  =     -1597.64457786 eV
  energy  without entropy=    -1597.64457786  energy(sigma->0) =    -1597.64457786
```

It printed this electrostatic potential at each atom, as an electron's energy in eV. Its atoms are Li 1 to 24, Fe 25 to 36, Br 37 to 120 and Sn 121 to 126.

```
       1 -30.0036       2 -29.8377       3 -29.8378       4 -30.0038       5 -30.0039
       6 -29.8379       7 -29.8378       8 -30.0039       9 -30.0038      10 -29.8378
      11 -29.8376      12 -30.0038      13 -30.0039      14 -29.8378      15 -29.8378
      16 -30.0037      17 -30.0038      18 -29.8377      19 -29.8378      20 -30.0039
      21 -30.0038      22 -29.8378      23 -29.8377      24 -30.0038      25 -55.9799
      26 -55.9793      27 -55.9798      28 -55.9794      29 -55.9801      30 -55.9796
      31 -55.9798      32 -55.9797      33 -55.9795      34 -55.9795      35 -55.9793
      36 -55.9798      37 -68.8712      38 -68.4432      39 -68.8753      40 -68.6305
      41 -68.4355      42 -68.6199      43 -68.6266      44 -68.6266      45 -68.6198
      46 -68.4357      47 -68.6305      48 -68.8753      49 -68.4430      50 -68.8713
      51 -68.8714      52 -68.4432      53 -68.8754      54 -68.6307      55 -68.4356
      56 -68.6199      57 -68.6267      58 -68.6266      59 -68.6199      60 -68.4356
      61 -68.6305      62 -68.8752      63 -68.4430      64 -68.8713      65 -68.8712
      66 -68.4431      67 -68.8754      68 -68.6306      69 -68.4355      70 -68.6198
      71 -68.6266      72 -68.6266      73 -68.6198      74 -68.4356      75 -68.6306
      76 -68.8754      77 -68.4428      78 -68.8713      79 -68.8713      80 -68.4430
      81 -68.8753      82 -68.6307      83 -68.4355      84 -68.6199      85 -68.6267
      86 -68.6266      87 -68.6199      88 -68.4357      89 -68.6306      90 -68.8753
      91 -68.4430      92 -68.8713      93 -68.8713      94 -68.4431      95 -68.8753
      96 -68.6306      97 -68.4356      98 -68.6199      99 -68.6267     100 -68.6267
     101 -68.6199     102 -68.4357     103 -68.6306     104 -68.8754     105 -68.4431
     106 -68.8713     107 -68.8713     108 -68.4430     109 -68.8753     110 -68.6307
     111 -68.4356     112 -68.6199     113 -68.6267     114 -68.6267     115 -68.6200
     116 -68.4357     117 -68.6306     118 -68.8754     119 -68.4429     120 -68.8712
     121-111.8833     122-111.8834     123-111.8833     124-111.8834     125-111.8834
     126-111.8834
```

#### The Li vacancy at −1

VASP's energies, step by step, were these.

```
   1 F= -.15906610E+04 E0= -.15906610E+04  d E =-.900030E-12  mag=    -0.0000
   1 F= -.15906857E+04 E0= -.15906857E+04  d E =-.159069E+04  mag=    -0.0000
   2 F= -.15906925E+04 E0= -.15906925E+04  d E =-.159069E+04  mag=    -0.0000
   3 F= -.15906870E+04 E0= -.15906870E+04  d E =-.159069E+04  mag=    -0.0000
   4 F= -.15906965E+04 E0= -.15906965E+04  d E =-.159070E+04  mag=    -0.0000
   5 F= -.15906900E+04 E0= -.15906900E+04  d E =-.159069E+04  mag=    -0.0000
   6 F= -.15906989E+04 E0= -.15906989E+04  d E =-.159070E+04  mag=    -0.0000
   7 F= -.15906994E+04 E0= -.15906994E+04  d E =-.159070E+04  mag=    -0.0000
   8 F= -.15906996E+04 E0= -.15906996E+04  d E =-.159070E+04  mag=    -0.0000
   1 F= -.15907008E+04 E0= -.15907008E+04  d E =-.977140E-12  mag=    -0.0000
   1 F= -.15906921E+04 E0= -.15906921E+04  d E =-.219151E-11  mag=    -0.0000
   1 F= -.15906998E+04 E0= -.15906998E+04  d E =-.558668E-13  mag=    -0.0000
   1 F= -.15906193E+04 E0= -.15906193E+04  d E =-.105004E-12  mag=    -0.0014
   1 F= -.15906192E+04 E0= -.15906192E+04  d E =-.621280E-18  mag=    -0.0000
   1 F= -.15906356E+04 E0= -.15906356E+04  d E =-.159064E+04  mag=     0.0076
   2 F= -.15906955E+04 E0= -.15906955E+04  d E =-.159070E+04  mag=     0.0016
   3 F= -.15906960E+04 E0= -.15906960E+04  d E =-.159070E+04  mag=     0.0006
   4 F= -.15906983E+04 E0= -.15906983E+04  d E =-.159070E+04  mag=     0.0015
   5 F= -.15906908E+04 E0= -.15906908E+04  d E =-.159069E+04  mag=    -0.0012
   6 F= -.15906976E+04 E0= -.15906976E+04  d E =-.159070E+04  mag=    -0.0001
   7 F= -.15906839E+04 E0= -.15906839E+04  d E =-.159068E+04  mag=    -0.0010
   8 F= -.15906998E+04 E0= -.15906998E+04  d E =-.159070E+04  mag=     0.0003
   1 F= -.15907002E+04 E0= -.15907002E+04  d E =-.396349E-11  mag=    -0.0000

  free  energy   TOTEN  =     -1590.70019286 eV
  energy  without entropy=    -1590.70019286  energy(sigma->0) =    -1590.70019286
```

Its potentials at the atoms were these. Its atoms are Li 1 to 23, Fe 24 to 35, Br 36 to 119 and Sn 120 to 125.

```
       1 -30.0178       2 -29.9062       3 -29.8604       4 -30.1210       5 -30.1311
       6 -29.9588       7 -29.9037       8 -30.0027       9 -30.0112      10 -29.6972
      11 -29.9398      12 -30.1101      13 -30.1399      14 -29.9664      15 -29.8503
      16 -30.0165      17 -29.7083      18 -29.8525      19 -30.0059      20 -30.1255
      21 -29.9576      22 -29.9140      23 -30.0324      24 -56.0678      25 -56.0127
      26 -55.9620      27 -56.0906      28 -56.0903      29 -55.7660      30 -55.8840
      31 -56.0908      32 -56.0732      33 -55.7704      34 -55.9576      35 -56.0913
      36 -68.9848      37 -68.4792      38 -68.9956      39 -68.6915      40 -68.4780
      41 -68.6552      42 -68.6587      43 -68.7040      44 -68.6848      45 -68.5467
      46 -68.6912      47 -68.8108      48 -68.5228      49 -68.7966      50 -68.8830
      51 -68.5559      52 -68.7976      53 -68.7247      54 -68.5494      55 -68.7127
      56 -68.7204      57 -68.6940      58 -68.7047      59 -68.4472      60 -68.7118
      61 -68.9822      62 -68.4366      63 -68.9966      64 -68.9962      65 -68.1928
      66 -68.9855      67 -68.6572      68 -68.3424      69 -68.6870      70 -68.6714
      71 -68.6798      72 -68.6371      73 -68.5535      74 -68.6916      75 -68.7704
      76 -68.5495      77 -68.6197      78 -68.7710      79 -68.5555      80 -68.8895
      81 -68.7414      82 -68.5588      83 -68.7166      84 -68.7439      85 -68.7165
      86 -68.7273      87 -68.3107      88 -68.7263      89 -69.0086      90 -68.3186
      91 -68.9952      92 -68.9927      93 -68.3497      94 -68.9917      95 -68.2472
      96 -68.1826      97 -68.4857      98 -68.2360      99 -68.4818     100 -68.4823
     101 -68.5264     102 -68.4783     103 -68.8629     104 -68.5347     105 -68.8881
     106 -68.8142     107 -68.5602     108 -68.6174     109 -68.7238     110 -68.5495
     111 -68.7063     112 -68.7342     113 -68.6981     114 -68.7147     115 -68.4146
     116 -68.7245     117 -68.9899     118 -68.4664     119 -69.0027     120-111.9482
     121-111.9743     122-111.9329     123-111.9999     124-111.6824     125-111.9838
```

The difference from the perfect cell is −1590.7002 − (−1597.6446) = 6.944 eV, and E_corr = 0.189 − (−1)(0.013) = +0.201 eV. So the formation energy changes by (7.146) − (7.149) = 0.00 eV. The last 10 of those steps, a run of their own, took 22 min of wall time on 60 CPU cores.

#### The Li interstitial at +1

VASP's energies, step by step, were these.

```
   1 F= -.16039701E+04 E0= -.16039701E+04  d E =-.467324E-18  mag=    -0.0000
   1 F= -.16039961E+04 E0= -.16039961E+04  d E =-.160400E+04  mag=     0.0000
   2 F= -.16040037E+04 E0= -.16040037E+04  d E =-.160400E+04  mag=     0.0000
   3 F= -.16040015E+04 E0= -.16040015E+04  d E =-.160400E+04  mag=    -0.0000
   4 F= -.16040028E+04 E0= -.16040028E+04  d E =-.160400E+04  mag=    -0.0000
   5 F= -.16039844E+04 E0= -.16039844E+04  d E =-.160398E+04  mag=    -0.0000
   6 F= -.16040061E+04 E0= -.16040061E+04  d E =-.160401E+04  mag=    -0.0000
   7 F= -.16040073E+04 E0= -.16040073E+04  d E =-.160401E+04  mag=    -0.0000
   8 F= -.16040070E+04 E0= -.16040070E+04  d E =-.160401E+04  mag=     0.0000
   9 F= -.16040080E+04 E0= -.16040080E+04  d E =-.160401E+04  mag=     0.0000
  10 F= -.16040068E+04 E0= -.16040068E+04  d E =-.160401E+04  mag=     0.0000
  11 F= -.16040087E+04 E0= -.16040087E+04  d E =-.160401E+04  mag=     0.0000
   1 F= -.16040096E+04 E0= -.16040096E+04  d E =-.375614E-15  mag=     0.0000

  free  energy   TOTEN  =     -1604.00962417 eV
  energy  without entropy=    -1604.00962417  energy(sigma->0) =    -1604.00962417
```

Its potentials at the atoms were these. Its atoms are Li 1 to 25, Fe 26 to 37, Br 38 to 121 and Sn 122 to 127.

```
       1 -29.9357       2 -29.7584       3 -29.7280       4 -29.9151       5 -29.9969
       6 -29.8578       7 -29.8534       8 -29.9397       9 -29.9463      10 -29.7324
      11 -29.7612      12 -29.9824      13 -29.9955      14 -29.7846      15 -29.7458
      16 -29.9271      17 -29.9163      18 -29.7437      19 -29.7734      20 -29.9379
      21 -29.9640      22 -29.8087      23 -29.8223      24 -30.1132      25 -30.5787
      26 -55.9120      27 -55.9862      28 -56.0718      29 -56.0989      30 -55.9883
      31 -55.9303      32 -55.9084      33 -55.9531      34 -56.0153      35 -55.9259
      36 -56.0175      37 -55.9349      38 -68.8993      39 -68.4712      40 -68.9275
      41 -68.5343      42 -68.4266      43 -68.5191      44 -68.5238      45 -68.5273
      46 -68.5253      47 -68.3613      48 -68.5311      49 -68.8101      50 -68.3609
      51 -68.9246      52 -68.9740      53 -68.6871      54 -68.8450      55 -68.5959
      56 -68.5669      57 -68.5881      58 -68.5949      59 -68.5713      60 -68.5801
      61 -68.4484      62 -68.5900      63 -68.8182      64 -68.6242      65 -68.8768
      66 -68.8219      67 -68.3976      68 -68.8380      69 -68.5427      70 -68.3745
      71 -68.5388      72 -68.5375      73 -68.5420      74 -68.5307      75 -68.4372
      76 -68.5522      77 -68.8771      78 -68.4837      79 -68.8200      80 -68.8566
      81 -68.4102      82 -68.9269      83 -68.5665      84 -68.4054      85 -68.5506
      86 -68.5688      87 -68.5598      88 -68.5514      89 -68.3638      90 -68.5547
      91 -68.8746      92 -68.3584      93 -68.8262      94 -68.9618      95 -68.3729
      96 -68.8606      97 -68.5428      98 -68.3810      99 -68.5253     100 -68.5401
     101 -68.5432     102 -68.5242     103 -68.4568     104 -68.5438     105 -68.9115
     106 -68.4309     107 -68.8493     108 -68.8150     109 -68.3914     110 -68.8203
     111 -68.6616     112 -68.3825     113 -68.6607     114 -68.6560     115 -68.7010
     116 -68.6837     117 -68.4617     118 -68.8039     119 -69.0032     120 -68.4586
     121 -68.9939     122-111.7741     123-111.8345     124-111.7833     125-111.7984
     126-111.7862     127-111.9473
```

The difference from the perfect cell is −1604.0096 − (−1597.6446) = −6.365 eV, and E_corr = 0.189 − (+1)(−0.007) = +0.195 eV. So the formation energy changes by (−6.170) − (−6.184) = +0.01 eV. The relaxation took 19 min of wall time on 60 CPU cores.

#### The Fe-on-Li antisite at 0

VASP's energies, step by step, were these.

```
   1 F= -.16070223E+04 E0= -.16070223E+04  d E =-.441883E-16  mag=     4.9999
   1 F= -.16071078E+04 E0= -.16071078E+04  d E =-.160711E+04  mag=     5.0000
   2 F= -.16071293E+04 E0= -.16071293E+04  d E =-.160713E+04  mag=     5.0000
   3 F= -.16071369E+04 E0= -.16071369E+04  d E =-.160714E+04  mag=     5.0000
   4 F= -.16071397E+04 E0= -.16071397E+04  d E =-.160714E+04  mag=     5.0000
   5 F= -.16071415E+04 E0= -.16071415E+04  d E =-.160714E+04  mag=     5.0000
   1 F= -.16071431E+04 E0= -.16071431E+04  d E =-.450993E-29  mag=     5.0000

  free  energy   TOTEN  =     -1607.14305634 eV
  energy  without entropy=    -1607.14305634  energy(sigma->0) =    -1607.14305634
```

The difference from the perfect cell is −1607.1431 − (−1597.6446) = −9.498 eV. So the formation energy changes by (−9.498) − (−9.515) = +0.02 eV. The relaxation took 18 min of wall time on 60 CPU cores.

The tables and diagrams keep the smaller cell's energies, so that all the defects are treated alike.

### Equilibrium

A charge state's concentration is its sites per cm³ times exp(−E_f/kT), held below the number of sites, which a defect's charges share, and the Fermi level is where all charges cancel. Different defects don't compete for a site. Only the chosen site and its equivalents are counted. The entropy of vibrations and of spins is left out, as are clusters of defects. Free carriers follow Boltzmann's statistics in one parabolic valley, whose mass comes from the curvatures along x, y and z at the band's very edge. Those are taken from the calculation that relaxed the crystal with no Hubbard term and parallel spins. In a band this undercounts the states, and so the carriers, if there are several valleys, other bands near the edge, or a heavy direction between the axes. For holes the inverse masses along x, y and z are 0.336, 0.094 and 0.850, so the mass is (1² × 2.98 × 10.64 × 1.18)^(1/3) = 3.34, where the first factor is the edge's degeneracy. For electrons the inverse masses along x, y and z are 0.451, 0.126 and 0.084, so the mass is (1² × 2.22 × 7.94 × 11.90)^(1/3) = 5.94, where the first factor is the edge's degeneracy. A band then offers 2(2πmkT/h²)^(3/2) states, which at 600 K is 4.3×10²⁰ cm⁻³ for holes and 1.0×10²¹ cm⁻³ for electrons. Self-trapped carriers count towards the neutrality too, with one site on each ion of the kind that holds them. The temperatures are chosen to show the trend, and aren't a recipe for growth. In molecular dynamics with a machine-learned potential this polymorph melts at or below 710 K, and it may decompose sooner, so any figure for that temperature or above is for a crystal that wouldn't exist.

#### Br-rich

|  | 450 K | 600 K | 750 K | 900 K | E_f at 600 K (eV) |
|---|---|---|---|---|---|
| Fermi level (eV) | 0.77 | 0.77 | 0.77 | 0.78 |  |
| Li vacancy at −1 (cm⁻³) | 1.6×10¹⁶ | 3.7×10¹⁷ | 2.5×10¹⁸ | 8.6×10¹⁸ | 0.48 |
| Li interstitial at +1 (cm⁻³) | 1.3×10¹⁶ | 2.9×10¹⁷ | 1.8×10¹⁸ | 6.3×10¹⁸ | 0.49 |
| Sn-on-Fe antisite at +1 (cm⁻³) | 6.1×10¹⁵ | 1.6×10¹⁷ | 1.2×10¹⁸ | 4.2×10¹⁸ | 0.52 |
| Fe-on-Sn antisite at −1 (cm⁻³) | 4.4×10¹⁵ | 1.2×10¹⁷ | 8.6×10¹⁷ | 3.2×10¹⁸ | 0.50 |
| Fe-on-Li antisite at +1 (cm⁻³) | 9.4×10¹⁴ | 4.0×10¹⁶ | 3.7×10¹⁷ | 1.7×10¹⁸ | 0.59 |
| Sn-on-Fe antisite at 0 (cm⁻³) | 4.0×10¹⁴ | 2.2×10¹⁶ | 2.4×10¹⁷ | 1.2×10¹⁸ | 0.62 |
| Fe-on-Li antisite at 0 (cm⁻³) | 2.2×10¹⁴ | 1.4×10¹⁶ | 1.7×10¹⁷ | 8.9×10¹⁷ | 0.65 |
| Li interstitial at 0 (cm⁻³) | 1.1×10¹⁴ | 8.4×10¹⁵ | 1.1×10¹⁷ | 6.4×10¹⁷ | 0.67 |
| Br vacancy at 0 (cm⁻³) | 1.4×10¹¹ | 5.8×10¹³ | 2.1×10¹⁵ | 2.3×10¹⁶ | 0.93 |
| Br vacancy at +1 (cm⁻³) | 2.1×10¹⁰ | 1.3×10¹³ | 6.0×10¹⁴ | 7.8×10¹⁵ | 1.01 |
| Li vacancy at 0 (cm⁻³) | 1.6×10¹⁰ | 1.1×10¹³ | 5.6×10¹⁴ | 7.7×10¹⁵ | 1.02 |
| Br interstitial at 0 (cm⁻³) | 5.1×10⁸ | 8.3×10¹¹ | 7.1×10¹³ | 1.4×10¹⁵ | 1.15 |
| Br interstitial at +1 (cm⁻³) | 4.3×10⁸ | 7.0×10¹¹ | 5.9×10¹³ | 1.1×10¹⁵ | 1.16 |
| Fe-on-Li antisite at −1 (cm⁻³) | 9.2×10⁷ | 2.4×10¹¹ | 2.8×10¹³ | 6.5×10¹⁴ | 1.21 |
| Free holes (cm⁻³) | 7.1×10¹¹ | 1.5×10¹⁴ | 3.9×10¹⁵ | 3.6×10¹⁶ |  |
| Free electrons (cm⁻³) | 4.6×10⁹ | 4.6×10¹² | 3.1×10¹⁴ | 5.5×10¹⁵ |  |
| Fermi level after cooling to 300 K (eV) | 0.80 | 0.82 | 0.83 | 0.84 |  |
| Free holes after cooling (cm⁻³) | 5.1×10⁶ | 2.4×10⁶ | 1.5×10⁶ | 1.0×10⁶ |  |
| Free electrons after cooling (cm⁻³) | 2.5×10⁴ | 5.2×10⁴ | 8.5×10⁴ | 1.2×10⁵ |  |
| Self-trapped electrons (cm⁻³) | 4.1×10¹³ | 4.2×10¹⁵ | 6.9×10¹⁶ | 4.4×10¹⁷ |  |
| Self-trapped electrons after cooling (cm⁻³) | 1.7×10¹⁰ | 3.5×10¹⁰ | 5.7×10¹⁰ | 8.3×10¹⁰ |  |

For example, the Li vacancy at −1 has 3.7×10²¹ sites per cm³, and at 600 K it costs 0.476 eV, where kT is 0.0517 eV. That gives 3.7×10¹⁷ cm⁻³.

The neutrality was solved again 300 times, with each formation and trapping energy drawn independently from its error bar. The middle 68% of those put the Fermi level at 600 K at 0.75 to 0.80 eV and the Li vacancy at −1 at 1.9×10¹⁷ to 7.6×10¹⁷ cm⁻³, and after cooling gave 5.2×10⁵ to 7.5×10⁶ free holes and 1.7×10⁴ to 2.4×10⁵ free electrons per cm³, with 4.0×10⁹ to 7.9×10¹¹ self-trapped electrons.

#### Br-poor

|  | 450 K | 600 K | 750 K | 900 K | E_f at 600 K (eV) |
|---|---|---|---|---|---|
| Fermi level (eV) | 1.08 | 1.07 | 1.07 | 1.06 |  |
| Fe-on-Li antisite at 0 (cm⁻³) | 4.3×10²⁰ | 6.7×10²⁰ | 8.4×10²⁰ | 9.7×10²⁰ | 0.08 |
| Fe-on-Li antisite at +1 (cm⁻³) | 6.7×10¹⁷ | 5.7×10¹⁸ | 2.0×10¹⁹ | 4.7×10¹⁹ | 0.32 |
| Sn-on-Fe antisite at 0 (cm⁻³) | 6.0×10¹⁷ | 5.3×10¹⁸ | 2.0×10¹⁹ | 4.7×10¹⁹ | 0.34 |
| Fe-on-Li antisite at −1 (cm⁻³) | 5.2×10¹⁷ | 3.9×10¹⁸ | 1.3×10¹⁹ | 2.8×10¹⁹ | 0.34 |
| Li interstitial at 0 (cm⁻³) | 1.8×10¹⁷ | 2.1×10¹⁸ | 9.4×10¹⁸ | 2.5×10¹⁹ | 0.39 |
| Li vacancy at −1 (cm⁻³) | 2.8×10¹⁶ | 4.9×10¹⁷ | 2.7×10¹⁸ | 8.3×10¹⁸ | 0.46 |
| Li interstitial at +1 (cm⁻³) | 7.7×10¹⁵ | 2.2×10¹⁷ | 1.7×10¹⁸ | 6.5×10¹⁸ | 0.50 |
| Fe-on-Sn antisite at −1 (cm⁻³) | 8.3×10¹⁵ | 1.6×10¹⁷ | 9.8×10¹⁷ | 3.2×10¹⁸ | 0.48 |
| Sn-on-Fe antisite at +1 (cm⁻³) | 3.3×10¹⁵ | 1.2×10¹⁷ | 1.0×10¹⁸ | 4.2×10¹⁸ | 0.54 |
| Sn-on-Fe antisite at −1 (cm⁻³) | 3.7×10¹⁴ | 1.9×10¹⁶ | 2.0×10¹⁷ | 9.5×10¹⁷ | 0.63 |
| Br vacancy at 0 (cm⁻³) | 2.2×10¹⁴ | 1.4×10¹⁶ | 1.7×10¹⁷ | 9.1×10¹⁷ | 0.64 |
| Fe interstitial at +1 (cm⁻³) | 1.3×10¹⁰ | 1.0×10¹³ | 5.8×10¹⁴ | 8.4×10¹⁵ | 1.02 |
| Br vacancy at +1 (cm⁻³) | 1.1×10¹⁰ | 9.4×10¹² | 5.4×10¹⁴ | 7.9×10¹⁵ | 1.02 |
| Fe interstitial at −1 (cm⁻³) | 5.6×10⁹ | 4.6×10¹² | 2.6×10¹⁴ | 3.7×10¹⁵ | 1.06 |
| Free holes (cm⁻³) | 2.5×10⁸ | 4.4×10¹¹ | 4.2×10¹³ | 9.2×10¹⁴ |  |
| Free electrons (cm⁻³) | 1.3×10¹³ | 1.5×10¹⁵ | 2.9×10¹⁶ | 2.1×10¹⁷ |  |
| Fermi level after cooling to 300 K (eV) | 1.06 | 1.01 | 0.99 | 0.98 |  |
| Free holes after cooling (cm⁻³) | 2.2×10² | 1.4×10³ | 3.3×10³ | 5.0×10³ |  |
| Free electrons after cooling (cm⁻³) | 5.8×10⁸ | 9.3×10⁷ | 3.8×10⁷ | 2.5×10⁷ |  |
| Self-trapped electrons (cm⁻³) | 1.2×10¹⁷ | 1.4×10¹⁸ | 6.3×10¹⁸ | 1.7×10¹⁹ |  |
| Self-trapped electrons after cooling (cm⁻³) | 3.9×10¹⁴ | 6.3×10¹³ | 2.6×10¹³ | 1.7×10¹³ |  |

The neutrality was solved again 300 times, with each formation and trapping energy drawn independently from its error bar. The middle 68% of those put the Fermi level at 600 K at 1.03 to 1.10 eV and the Fe-on-Li antisite at 0 at 5.6×10²⁰ to 7.7×10²⁰ cm⁻³, and after cooling gave 2.2×10² to 3.5×10³ free holes and 3.6×10⁷ to 5.7×10⁸ free electrons per cm³, with 8.8×10¹² to 1.7×10¹⁵ self-trapped electrons.

When Br-poor, the Fe-on-Li antisite at 0 fills 18% of the sites equivalent to its own at 600 K, which is beyond the dilute limit, so the figures only show that such disorder is easy.

In cooling, each kind of defect keeps the number that it had when hot, and only its charge changes.

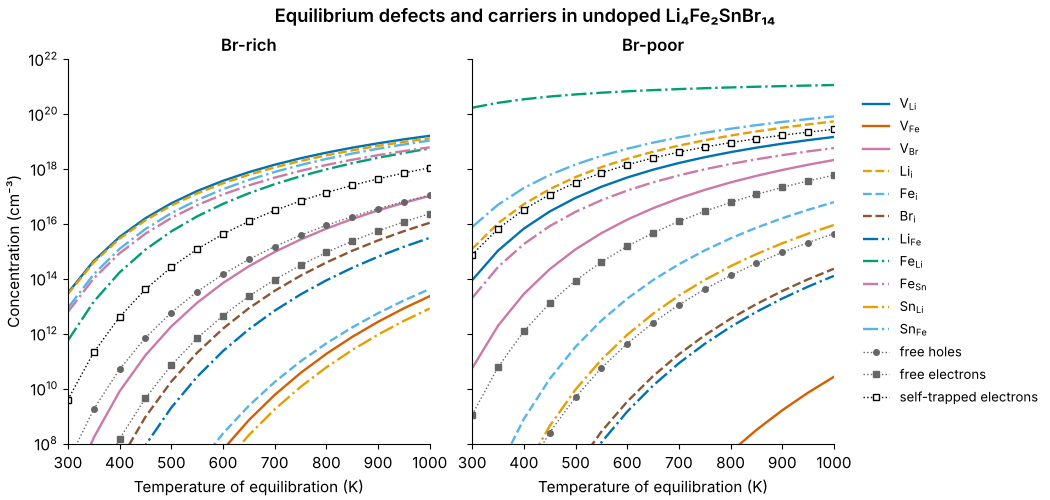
The concentrations of defects, summed over their charge states, and of carriers, if the crystal reaches equilibrium at each temperature. The formation energies and chemical potentials are those at 0 K. Two defects that compensate each other have nearly the same curve, so one can hide the other. What stays below the axis is left out.

#### With the masses of the whole bands

The calculation of the carriers' transport fitted the whole of its own r²SCAN+U bands, and gave density-of-states masses at 300 K of 5.88 for holes and 7.27 for electrons. Such masses change with the temperature, but held at those values they make 2(2πmkT/h²)^(3/2) at 600 K 1.0×10²¹ and 1.4×10²¹ cm⁻³. Solving the neutrality again with them shows how much the masses matter.

| Condition | Fermi level at 600 K (eV) | Free holes (cm⁻³) | Free electrons (cm⁻³) | Holes after cooling (cm⁻³) | Electrons after cooling (cm⁻³) |
|---|---|---|---|---|---|
| Br-rich | 0.77 | 3.4×10¹⁴ | 6.2×10¹² | 5.7×10⁶ | 6.9×10⁴ |
| Br-poor | 1.07 | 1.0×10¹² | 2.1×10¹⁵ | 3.2×10³ | 1.3×10⁸ |

Everything else here keeps the masses at the edges.

### Limits on doping

Doping moves the Fermi level towards a band, which makes the defects of opposite sign cheaper, and it stops where one of them costs nothing. Each limit is taken at the point of the chemical potentials' region that favours it most, which a linear programme finds, and which can lie between corners. For p-type doping that is Δμ = −3.48 eV for Li, −3.38 eV for Fe, −3.93 eV for Sn and 0.00 eV for Br. Even under the best conditions for p-type doping, the Li interstitial at +1 costs nothing once the Fermi level falls to 0.28 eV, which is 0.28 eV short of the valence band. Under any conditions, the electron polaron at −1 costs nothing once the Fermi level rises to 1.48 eV, which is 0.29 eV short of the conduction band. This says nothing of whether a suitable dopant exists.

### Limits

The supercell has 84 atoms. In 126 atoms the energy changed by 0.00 eV for the Li vacancy at −1, +0.01 eV for the Li interstitial at +1 and +0.02 eV for the Fe-on-Li antisite at 0. Each kind was calculated on one site, from one start for each charge, except for the few that were started again, where the lowest corrected formation energy counts. Clusters and impurities are left out, so the commonest defect is only that among defects of single atoms. The diagrams, the sets and the equilibrium lack the Li interstitial at −1, Fe vacancy at −3, Sn vacancy at −3, Sn vacancy at −2 and Sn vacancy at −1, for which no run reached a usable energy. In 1 of the states that count the energy had nearly stopped falling, but a force of over 0.1 eV/Å was left. The error bars cover the k-points, the charge correction and the unfinished relaxation, and leave out the cell's size, the functional and any lower minimum that no start found. The gap of 1.76 eV is that of r²SCAN+rVV10+U, against 2.51 eV in HSE06, and the free carriers and doping limits depend on it. Charges beyond those listed weren't tried. Semilocal DFT tends to bind holes on anions too weakly. The filling of the shells with U wasn't controlled, so part of an energy's change with k may be a change of filling. Spin–orbit coupling is left out. The balance between an ion's charges, and so the levels and chemical potentials, depends on U. The ions' moments start with 2 Fe up and 2 Fe down in the cell of 42 atoms, an order taken from the study of its magnetism. A Hubbard term is added, with U − J = 2.2 eV on the d shell of Fe (fitted so that the shell has HSE06's moment), in the crystal and in every phase that holds that element.

## Dopants and hydrogen in polymorph F1 of Li₄Fe₂SnBr₁₄

### The set-up

A dopant is useful if it takes a site as an ion of another charge, and leaves its spare electron or hole in a band. For each of the crystal's ions, the ion of one charge more or less that is nearest to it in tabulated radius, from a list of common dopants, was tried where one was near enough. Hydrogen, which gets into most crystals, was put between the sites.

The supercell of 84 atoms, the settings of VASP's r²SCAN+rVV10+U, the formation energy and the crystal's chemical potentials are those of the native point defects. There the perfect cell's energy was −1065.0912 eV, and the band edges gave E_v = 0.099 eV and a gap of 1.76 eV.

### The dopants' chemical potentials

Each dopant is as rich as it can be without forming its pure element, or one of a few of its binaries with the crystal's elements. Its other compounds weren't calculated, and any that form first would raise its formation energy, so these values favour dissolving it. The transition levels don't depend on that. A substitute was tried ionised and neutral, and with one more carrier if the neutral one kept its first, since two carriers together can be cheaper than one.

VASP's last line for each pure dopant is this, with the cell that it's for.

```
Se3     1 F= -.42470223E+02 E0= -.42470223E+02  d E =-.333289E-14
Zn2     1 F= -.17116649E+02 E0= -.17116188E+02  d E =-.922897E-03
Ti3     1 F= -.38150348E+02 E0= -.38145159E+02  d E =-.103782E-01
Nb1     1 F= -.24538030E+02 E0= -.24533870E+02  d E =-.831998E-02
Sc2     1 F= -.22179520E+02 E0= -.22170399E+02  d E =-.182421E-01
Mg2     1 F= -.80571146E+01 E0= -.80553713E+01  d E =-.348669E-02
H2      1 F= -.67942095E+01 E0= -.67942095E+01  d E =-.125739E-33
```

So for each atom they have −14.1567 eV for Se, −8.5581 eV for Zn, −12.7151 eV for Ti, −24.5339 eV for Nb, −11.0852 eV for Sc, −4.0277 eV for Mg and −3.3971 eV for H.

For the binaries it printed these.

```
Li2Se1      1 F= -.23062617E+02 E0= -.23062617E+02  d E =-.127996E-24
Fe2Se4      1 F= -.83133016E+02 E0= -.83133016E+02  d E =-.202765E-10
Fe2Se2      1 F= -.55260752E+02 E0= -.55257656E+02  d E =-.619220E-02  mag=     7.9650
Sn1Se2      1 F= -.53960782E+02 E0= -.53960782E+02  d E =-.105408E-16
Sn4Se4      1 F= -.15760572E+03 E0= -.15760572E+03  d E =-.268621E-24
Zn2Br4      1 F= -.75407387E+02 E0= -.75407387E+02  d E =-.756613E-35
Ti4Br16     1 F= -.28641300E+03 E0= -.28641300E+03  d E =-.383027E-31
Ti2Br6      1 F= -.11505563E+03 E0= -.11504189E+03  d E =-.274812E-01  mag=     2.0000
Nb2Br10     1 F= -.19154385E+03 E0= -.19154385E+03  d E =-.173079E-16
Nb2Br8      1 F= -.16393151E+03 E0= -.16393151E+03  d E =-.605351E-11
Sc2Br6      1 F= -.11623134E+03 E0= -.11623134E+03  d E =-.122465E-34
Mg1Br2      1 F= -.35289858E+02 E0= -.35289858E+02  d E =-.227758E-20
Li1H1       1 F= -.66801921E+01 E0= -.66801921E+01  d E =-.100035E-18
H2Br2       1 F= -.33998450E+02 E0= -.33998450E+02  d E =-.102736E-11
```

A binary D_m X_n with a formation energy ΔH from the pure elements allows at most Δμ(D) = (ΔH − n Δμ(X))/m.

| Binary | ΔH (eV for its formula) | Most Δμ of the dopant, Br-rich (eV) | Most Δμ of the dopant, Br-poor (eV) |
|---|---|---|---|
| Li₂Se | −4.26 | 2.70 | 2.13 |
| FeSe₂ | −0.67 | 1.36 | 0.93 |
| FeSe | −0.89 | 2.49 | 1.64 |
| SnSe₂ | −1.31 | 1.31 | 0.74 |
| SnSe | −0.91 | 3.02 | 1.88 |
| ZnBr₂ | −3.02 | −3.02 | −2.45 |
| TiBr₄ | −6.64 | −6.64 | −5.50 |
| TiBr₃ | −5.62 | −5.62 | −4.77 |
| NbBr₅ | −5.93 | −5.93 | −4.50 |
| NbBr₄ | −5.18 | −5.18 | −4.04 |
| ScBr₃ | −7.85 | −7.85 | −6.99 |
| MgBr₂ | −5.14 | −5.14 | −4.57 |
| LiH | −0.96 | 2.52 | 2.23 |
| HBr | −0.54 | −0.54 | −0.26 |

The lowest limit counts, and the pure element's is 0.

| Dopant | Δμ, Br-rich (eV) | Δμ, Br-poor (eV) |
|---|---|---|
| Se | 0.00, by Se | 0.00, by Se |
| Zn | −3.02, by ZnBr₂ | −2.45, by ZnBr₂ |
| Ti | −6.64, by TiBr₄ | −5.50, by TiBr₄ |
| Nb | −5.93, by NbBr₅ | −4.50, by NbBr₅ |
| Sc | −7.85, by ScBr₃ | −6.99, by ScBr₃ |
| Mg | −5.14, by MgBr₂ | −4.57, by MgBr₂ |
| H | −0.54, by HBr | −0.26, by HBr |

### Choosing each dopant's site

Each was first relaxed on every distinct site, neutral, in the potential PET-MAD, which returned these energies in eV. A star marks a relaxation that hadn't ended. An element's distinct sites are numbered, and so are the voids between the atoms, the widest first.

| Dopant | Sites |
|---|---|
| Se-on-Br substitute | Br1 −299.323; Br2 −298.602; Br3 −299.325; Br4 −297.824*; Br5 −298.513; Br6 −297.748; Br7 −297.758 |
| Zn-on-Li substitute | Li1 −296.849; Li2 −296.828 |
| Ti-on-Fe substitute | Fe1 −301.867 |
| Nb-on-Sn substitute | Sn1 −305.971 |
| Sc-on-Sn substitute | Sn1 −302.349 |
| Mg-on-Fe substitute | Fe1 −294.767 |
| H interstitial | void 1 −301.247*; void 2 −301.712*; void 3 −301.705; void 4 −301.844; void 5 −301.373*; void 6 −301.639; void 7 −301.358; void 8 −301.614 |

Together these 21 relaxations took 1 min of wall time on 60 CPU cores.

### The dopants, one by one

Each cell's orbitals, correction and error bar are found as for the native defects.

#### The Se-on-Br substitute, on site Br3

##### Charge +1

VASP printed this energy after each step of the relaxation, in eV, and then these last iterations.

```
   1 F= -.10646508E+04 E0= -.10646506E+04  d E =-.445237E-03  mag=    -1.9988
   1 F= -.10647513E+04 E0= -.10647513E+04  d E =-.106475E+04  mag=    -2.0023
   2 F= -.10648063E+04 E0= -.10648063E+04  d E =-.106481E+04  mag=    -2.0065
   3 F= -.10648262E+04 E0= -.10648262E+04  d E =-.106483E+04  mag=    -1.9978
   4 F= -.10648349E+04 E0= -.10648349E+04  d E =-.106483E+04  mag=    -1.9975
   5 F= -.10648342E+04 E0= -.10648342E+04  d E =-.106483E+04  mag=    -1.9995
   6 F= -.10648419E+04 E0= -.10648419E+04  d E =-.106484E+04  mag=    -1.9989
   7 F= -.10648365E+04 E0= -.10648365E+04  d E =-.106484E+04  mag=    -1.9996
   8 F= -.10648426E+04 E0= -.10648426E+04  d E =-.106484E+04  mag=    -2.0001
   9 F= -.10648327E+04 E0= -.10648327E+04  d E =-.106483E+04  mag=    -2.0002
  10 F= -.10648443E+04 E0= -.10648443E+04  d E =-.106484E+04  mag=    -1.9997
  11 F= -.10648445E+04 E0= -.10648445E+04  d E =-.106484E+04  mag=    -2.0003
  12 F= -.10648445E+04 E0= -.10648445E+04  d E =-.106484E+04  mag=    -2.0002
  13 F= -.10648447E+04 E0= -.10648447E+04  d E =-.106484E+04  mag=    -1.9997
   1 F= -.10648453E+04 E0= -.10648453E+04  d E =-.185323E-13  mag=    -2.0000

       N       E                     dE             d eps       ncg     rms          rms(c)
DAV:   1    -0.106486638934E+04   -0.10649E+04   -0.68760E-01  1200   0.139E+00    0.177E+00
DAV:   2    -0.106485895712E+04    0.74322E-02   -0.51689E-02  1305   0.590E-01    0.913E-01
DAV:   3    -0.106484891960E+04    0.10038E-01   -0.13333E-02  1155   0.238E-01    0.472E-01
DAV:   4    -0.106484531791E+04    0.36017E-02   -0.16448E-02  1170   0.205E-01    0.212E-01
DAV:   5    -0.106484533675E+04   -0.18841E-04   -0.42413E-03  1365   0.115E-01    0.180E-01
DAV:   6    -0.106484529944E+04    0.37307E-04   -0.19569E-04   690   0.397E-02
   1 F= -.10648453E+04 E0= -.10648453E+04  d E =-.185323E-13  mag=    -2.0000

  free  energy   TOTEN  =     -1064.84529944 eV
  energy  without entropy=    -1064.84529944  energy(sigma->0) =    -1064.84529944
```

It has 2 holes more than the nominal charges would give. It started from the neutral state's atoms. In 15 steps F fell by 0.19 eV, E0 ended at −1064.8453 eV, and the largest force ended at 0.017 eV/Å. The cell's moment is −2.00 μB, against 0.00 without the defect. The relaxation and the second sampling of k took 10 min of wall time on 60 CPU cores.

Its atoms are Li 1 to 16, Fe 17 to 24, Se 25, Br 26 to 80 and Sn 81 to 84. These are the relaxed atoms nearest to the defect, and any others that moved far, with the moments that VASP found in their spheres.

| Atom | From the defect (Å) | Offset x, y, z (Å) | Moved (Å) | Moment (μB) |
|---|---|---|---|---|
| Se25 (the defect's) | 0.00 | 0.00 0.00 0.00 | 0.53 | −0.58 |
| Fe20 | 2.56 | −1.84 −1.74 −0.41 | 0.15 | 3.93 |
| Fe17 | 2.66 | 1.42 −0.69 −2.14 | 0.16 | 3.96 |
| Br38 | 3.02 | 0.36 1.54 −2.57 | 0.19 | −0.07 |
| Br26 | 3.24 | −2.96 0.56 −1.20 | 0.05 | 0.06 |
| Br44 | 3.44 | −2.64 −1.19 1.85 | 0.21 | 0.07 |
| Li13 | 3.46 | 1.52 −2.81 1.33 | 0.25 | 0.00 |
| Br78 | 3.47 | −0.72 −1.97 −2.77 | 0.14 | 0.18 |
| Br27 | 3.65 | −0.84 3.53 0.40 | 0.06 | −0.14 |
| Br54 | 3.67 | 3.45 0.54 −1.12 | 0.11 | 0.14 |
| Br41 | 3.88 | −0.75 −3.79 0.32 | 0.09 | 0.14 |
| Br53 | 3.94 | 2.51 −2.80 −1.19 | 0.08 | 0.17 |
| Br58 | 4.01 | −0.69 1.38 3.70 | 0.01 | 0.00 |
| Br56 | 4.02 | 2.47 2.38 2.11 | 0.02 | −0.01 |

VASP's levels round the last filled one were these, in eV.

```
 spin component 1
 k-point     1 :       0.2300   -0.2300    0.3330
  band No.  band energies     occupation
    257      -0.0026      1.00000
    258      -0.0004      1.00000
    259       0.0221      1.00000
    260       0.0357      1.00000
    261       0.0772      1.00000
    262       0.1376      1.00000
    263       0.6468      0.00000
    264       1.2405      0.00000
    265       1.9790      0.00000
    266       2.0133      0.00000
    267       2.0334      0.00000
    268       2.0539      0.00000
 spin component 2
 k-point     1 :       0.2300   -0.2300    0.3330
  band No.  band energies     occupation
    259      -0.0098      1.00000
    260       0.0067      1.00000
    261       0.0218      1.00000
    262       0.0521      1.00000
    263       0.0683      1.00000
    264       0.0978      1.00000
    265       1.6945      0.00000
    266       1.7244      0.00000
    267       1.7515      0.00000
    268       1.7691      0.00000
    269       1.8108      0.00000
    270       1.8251      0.00000
```

The mean potential at the atoms differs from the perfect cell's so that −0.002 eV is added to each, and the perfect cell's highest filled level, 0.039 eV, is taken away. The shares are from VASP's projections on the atoms.

| Spin | Band | Level (eV) | Filling | Atoms spanned | Largest shares |
|---|---|---|---|---|---|
| up | 262 | 0.10 | 1.00 | 10.2 | Se25 27%, Br78 9%, Br27 6% |
| up | 263 | 0.61 | 0.00 | 3.9 | Se25 48%, Br26 12%, Br44 7% |
| up | 264 | 1.20 | 0.00 | 2.4 | Se25 59%, Br38 24%, Br44 3% |
| down | 264 | 0.06 | 1.00 | 26.5 | Br27 9%, Br30 7%, Br79 7% |
| down | 265 | 1.65 | 0.00 | 4.3 | Fe17 38%, Fe24 19%, Fe21 18% |
| down | 266 | 1.68 | 0.00 | 4.4 | Fe17 34%, Fe20 28%, Fe24 14% |
| down | 267 | 1.71 | 0.00 | 4.3 | Fe17 36%, Fe24 21%, Fe20 20% |

VASP's potentials at the atoms were these, in eV.

```
       1 -29.8784       2 -29.7393       3 -29.9537       4 -30.1040       5 -30.1112
       6 -29.8633       7 -29.7208       8 -29.8736       9 -29.8860      10 -29.7531
      11 -29.8367      12 -30.0714      13 -30.1033      14 -29.8232      15 -29.7232
      16 -29.8708      17 -56.0887      18 -55.8590      19 -55.8623      20 -56.0159
      21 -56.1037      22 -55.8724      23 -55.8681      24 -56.0953      25 -62.2061
      26 -69.2821      27 -68.3470      28 -69.0068      29 -68.5595      30 -68.3086
      31 -68.5927      32 -68.5621      33 -68.5992      34 -68.5700      35 -68.6709
      36 -68.6067      37 -68.7504      38 -69.0894      39 -68.7569      40 -68.7747
      41 -68.6489      42 -68.7481      43 -68.5852      44 -68.7376      45 -68.5460
      46 -68.5837      47 -68.5352      48 -68.5602      49 -68.3066      50 -68.5451
      51 -69.0290      52 -68.3164      53 -69.1780      54 -69.0714      55 -68.3230
      56 -68.6015      57 -68.3114      58 -68.6005      59 -68.5672      60 -68.6263
      61 -68.6135      62 -68.5484      63 -68.6071      64 -68.7369      65 -68.6101
      66 -68.7521      67 -68.7587      68 -68.5372      69 -68.7419      70 -68.6267
      71 -68.5581      72 -68.5708      73 -68.6170      74 -68.5524      75 -68.5754
      76 -68.3035      77 -68.5847      78 -69.0828      79 -68.3175      80 -69.0720
      81-111.8248      82-111.8009      83-111.8372      84-111.8298
```

The point-charge model gives +0.206 eV for the images. Beyond 5.90 Å the 54 far atoms' potentials differ from the model's by +0.016 V, with a scatter of 0.046 V. So E_corr = 0.206 − (+1)(0.016) = +0.190 eV.

E_defect − E_perfect = −1064.8453 − (−1065.0912) = 0.246 eV.

With the second sampling of k the same atoms gave this.

```
   1 F= -.10648912E+04 E0= -.10648912E+04  d E =-.562956E-20  mag=    -2.0001
```

There the difference is −1064.8912 − (−1065.1392) = 0.248 eV. The error bar is √(0.002² + 0.046² + 0.001²), which is rounded to 0.05 eV.

Against the pure elements, with E_F = 0, E_f = 0.246 + (0.190) + (−13.062) − (−14.157) + (+1)(0.099) = 1.63 ± 0.05 eV. It becomes 1.63 + (0.00) − (0.00) = 1.63 eV when Br-rich and 1.63 + (−0.29) − (0.00) = 1.34 eV when Br-poor.

##### Charge 0

VASP printed this energy after each step of the relaxation, in eV, and then these last iterations.

```
   1 F= -.10642115E+04 E0= -.10642115E+04  d E =-.238471E-18  mag=    -1.0012
   1 F= -.10643084E+04 E0= -.10643084E+04  d E =-.106431E+04  mag=    -1.0000
   2 F= -.10643254E+04 E0= -.10643254E+04  d E =-.106433E+04  mag=    -1.0000
   3 F= -.10643336E+04 E0= -.10643336E+04  d E =-.106433E+04  mag=    -1.0000
   4 F= -.10643340E+04 E0= -.10643340E+04  d E =-.106433E+04  mag=    -1.0000
   5 F= -.10643410E+04 E0= -.10643410E+04  d E =-.106434E+04  mag=    -1.0000
   6 F= -.10643389E+04 E0= -.10643389E+04  d E =-.106434E+04  mag=    -1.0000
   7 F= -.10643418E+04 E0= -.10643418E+04  d E =-.106434E+04  mag=    -1.0000
   8 F= -.10643419E+04 E0= -.10643419E+04  d E =-.106434E+04  mag=    -1.0000
   9 F= -.10643432E+04 E0= -.10643432E+04  d E =-.106434E+04  mag=    -1.0000
   1 F= -.10643434E+04 E0= -.10643434E+04  d E =-.347127E-22  mag=    -1.0000

       N       E                     dE             d eps       ncg     rms          rms(c)
...
DAV:   4    -0.106434483951E+04    0.19182E-01   -0.86497E-02  1170   0.476E-01    0.547E-01
DAV:   5    -0.106434436716E+04    0.47235E-03   -0.24004E-02  1470   0.276E-01    0.411E-01
DAV:   6    -0.106434419731E+04    0.16985E-03   -0.16710E-03  1455   0.109E-01    0.220E-01
DAV:   7    -0.106434359247E+04    0.60484E-03   -0.10432E-03  1080   0.789E-02    0.110E-01
DAV:   8    -0.106434342407E+04    0.16839E-03   -0.97001E-04  1185   0.653E-02    0.539E-02
DAV:   9    -0.106434342587E+04   -0.17921E-05   -0.23341E-04   660   0.338E-02
   1 F= -.10643434E+04 E0= -.10643434E+04  d E =-.347127E-22  mag=    -1.0000

  free  energy   TOTEN  =     -1064.34342587 eV
  energy  without entropy=    -1064.34342587  energy(sigma->0) =    -1064.34342587
```

It has 1 hole more than the nominal charges would give. It started from PET-MAD's structure, with the bonds round one or two ions bent to hold the extra charge, slightly shaken. In 11 steps F fell by 0.13 eV, E0 ended at −1064.3434 eV, and the largest force ended at 0.026 eV/Å. The cell's moment is −1.00 μB, against 0.00 without the defect. The relaxation and the second sampling of k took 10 min of wall time on 60 CPU cores.

Its atoms are Li 1 to 16, Fe 17 to 24, Se 25, Br 26 to 80 and Sn 81 to 84. These are the relaxed atoms nearest to the defect, and any others that moved far, with the moments that VASP found in their spheres.

| Atom | From the defect (Å) | Offset x, y, z (Å) | Moved (Å) | Moment (μB) |
|---|---|---|---|---|
| Se25 (the defect's) | 0.00 | 0.00 0.00 0.00 | 0.30 | −0.16 |
| Fe20 | 2.50 | −1.99 −1.46 −0.42 | 0.11 | 4.00 |
| Fe17 | 2.54 | 1.22 −0.58 −2.15 | 0.15 | 3.99 |
| Br38 | 3.13 | 0.17 1.66 −2.64 | 0.19 | −0.02 |
| Li13 | 3.16 | 1.29 −2.65 1.15 | 0.18 | 0.00 |
| Br78 | 3.49 | −0.92 −1.82 −2.83 | 0.09 | 0.18 |
| Br26 | 3.57 | −3.25 0.73 −1.30 | 0.08 | 0.18 |
| Br54 | 3.65 | 3.36 0.64 −1.27 | 0.06 | 0.18 |
| Br44 | 3.68 | −3.00 −1.10 1.81 | 0.06 | 0.13 |
| Br41 | 3.77 | −0.98 −3.63 0.25 | 0.10 | 0.10 |
| Br27 | 3.77 | −1.06 3.61 0.29 | 0.04 | −0.14 |
| Br53 | 3.86 | 2.37 −2.74 −1.32 | 0.07 | 0.18 |
| Br56 | 3.94 | 2.27 2.50 2.02 | 0.02 | 0.00 |
| Br58 | 3.99 | −0.90 1.49 3.60 | 0.01 | 0.00 |

VASP's levels round the last filled one were these, in eV.

```
 spin component 1
 k-point     1 :       0.2300   -0.2300    0.3330
  band No.  band energies     occupation
    258      -0.0436      1.00000
    259      -0.0221      1.00000
    260      -0.0097      1.00000
    261       0.0519      1.00000
    262       0.4751      1.00000
    263       0.5092      1.00000
    264       1.4263      0.00000
    265       1.8598      0.00000
    266       1.8927      0.00000
    267       1.9127      0.00000
    268       1.9324      0.00000
    269       1.9451      0.00000
 spin component 2
 k-point     1 :       0.2300   -0.2300    0.3330
  band No.  band energies     occupation
    259      -0.0385      1.00000
    260      -0.0271      1.00000
    261      -0.0157      1.00000
    262       0.0140      1.00000
    263       0.1192      1.00000
    264       0.2601      1.00000
    265       1.9131      0.00000
    266       1.9452      0.00000
    267       1.9905      0.00000
    268       1.9954      0.00000
    269       2.0137      0.00000
    270       2.0811      0.00000
```

The mean potential at the atoms differs from the perfect cell's so that −0.008 eV is added to each, and the perfect cell's highest filled level, 0.039 eV, is taken away. The shares are from VASP's projections on the atoms.

| Spin | Band | Level (eV) | Filling | Atoms spanned | Largest shares |
|---|---|---|---|---|---|
| up | 262 | 0.43 | 1.00 | 4 | Se25 47%, Br78 11%, Fe17 9% |
| up | 263 | 0.46 | 1.00 | 5.1 | Se25 41%, Fe20 11%, Br26 7% |
| up | 264 | 1.38 | 0.00 | 2.4 | Se25 62%, Br38 20%, Fe17 3% |
| down | 264 | 0.21 | 1.00 | 5.1 | Se25 38%, Br38 20%, Br41 9% |
| down | 265 | 1.87 | 0.00 | 3.4 | Fe24 46%, Fe21 23%, Fe17 16% |

E_defect − E_perfect = −1064.3434 − (−1065.0912) = 0.748 eV.

With the second sampling of k the same atoms gave this.

```
   1 F= -.10643983E+04 E0= -.10643983E+04  d E =-.130470E-21  mag=    -1.0001
```

There the difference is −1064.3983 − (−1065.1392) = 0.741 eV. The error bar is √(0.007² + 0.001²), which is rounded to 0.01 eV.

Against the pure elements, with E_F = 0, E_f = 0.748 + (−13.062) − (−14.157) = 1.84 ± 0.01 eV. It becomes 1.84 + (0.00) − (0.00) = 1.84 eV when Br-rich and 1.84 + (−0.29) − (0.00) = 1.56 eV when Br-poor.

##### Charge −1

VASP printed this energy after each step of the relaxation, in eV, and then these last iterations.

```
   1 F= -.10630300E+04 E0= -.10630300E+04  d E =-.131208E-19  mag=     0.0000
   1 F= -.10632660E+04 E0= -.10632660E+04  d E =-.106327E+04  mag=    -0.0000
   2 F= -.10633073E+04 E0= -.10633073E+04  d E =-.106331E+04  mag=    -0.0000
   3 F= -.10633312E+04 E0= -.10633312E+04  d E =-.106333E+04  mag=    -0.0000
   4 F= -.10633381E+04 E0= -.10633381E+04  d E =-.106334E+04  mag=    -0.0000
   5 F= -.10633414E+04 E0= -.10633414E+04  d E =-.106334E+04  mag=    -0.0000
   6 F= -.10633449E+04 E0= -.10633449E+04  d E =-.106334E+04  mag=    -0.0000
   7 F= -.10633328E+04 E0= -.10633328E+04  d E =-.106333E+04  mag=     0.0000
   8 F= -.10633459E+04 E0= -.10633459E+04  d E =-.106335E+04  mag=     0.0000
   9 F= -.10633458E+04 E0= -.10633458E+04  d E =-.106335E+04  mag=    -0.0000
  10 F= -.10633468E+04 E0= -.10633468E+04  d E =-.106335E+04  mag=    -0.0000
   1 F= -.10633473E+04 E0= -.10633473E+04  d E =-.366060E-23  mag=     0.0000

       N       E                     dE             d eps       ncg     rms          rms(c)
DAV:   1    -0.106345535383E+04   -0.10635E+04   -0.39390E+00  1155   0.337E+00    0.413E+00
DAV:   2    -0.106341828055E+04    0.37073E-01   -0.27034E-01  1275   0.137E+00    0.211E+00
DAV:   3    -0.106336587013E+04    0.52410E-01   -0.71098E-02  1230   0.538E-01    0.109E+00
DAV:   4    -0.106334678425E+04    0.19086E-01   -0.88724E-02  1230   0.501E-01    0.506E-01
DAV:   5    -0.106334729551E+04   -0.51126E-03   -0.22241E-02  1425   0.275E-01    0.436E-01
DAV:   6    -0.106334726524E+04    0.30268E-04   -0.13238E-03  1230   0.980E-02
   1 F= -.10633473E+04 E0= -.10633473E+04  d E =-.366060E-23  mag=     0.0000

  free  energy   TOTEN  =     -1063.34726524 eV
  energy  without entropy=    -1063.34726524  energy(sigma->0) =    -1063.34726524
```

At this charge every ion could keep its nominal one. It started from the perfect crystal's positions, slightly shaken. In 12 steps F fell by 0.32 eV, E0 ended at −1063.3473 eV, and the largest force ended at 0.048 eV/Å. The cell's moment is 0.00 μB, against 0.00 without the defect. The relaxation and the second sampling of k took 9 min of wall time on 60 CPU cores.

Its atoms are Li 1 to 16, Fe 17 to 24, Se 25, Br 26 to 80 and Sn 81 to 84. These are the relaxed atoms nearest to the defect, and any others that moved far, with the moments that VASP found in their spheres.

| Atom | From the defect (Å) | Offset x, y, z (Å) | Moved (Å) | Moment (μB) |
|---|---|---|---|---|
| Se25 (the defect's) | 0.00 | 0.00 0.00 0.00 | 0.04 | 0.40 |
| Fe20 | 2.42 | −1.98 −1.28 −0.55 | 0.18 | 3.98 |
| Fe17 | 2.47 | 1.04 −0.21 −2.23 | 0.17 | 4.00 |
| Li13 | 2.66 | 1.06 −2.27 0.88 | 0.10 | 0.01 |
| Br78 | 3.52 | −1.01 −1.59 −2.98 | 0.02 | 0.18 |
| Br38 | 3.62 | 0.10 1.96 −3.05 | 0.07 | 0.12 |
| Br54 | 3.68 | 3.27 0.88 −1.42 | 0.04 | 0.17 |
| Br44 | 3.68 | −3.14 −0.97 1.65 | 0.02 | 0.12 |
| Br26 | 3.73 | −3.31 0.90 −1.46 | 0.04 | 0.17 |
| Br53 | 3.74 | 2.31 −2.53 −1.50 | 0.05 | 0.17 |
| Br41 | 3.74 | −1.14 −3.56 0.06 | 0.03 | 0.11 |
| Br56 | 3.89 | 2.18 2.67 1.80 | 0.00 | 0.00 |
| Br71 | 3.89 | 3.39 −0.99 1.64 | 0.02 | 0.14 |
| Br58 | 3.92 | −1.00 1.67 3.40 | 0.00 | 0.00 |

VASP's levels round the last filled one were these, in eV.

```
 spin component 1
 k-point     1 :       0.2300   -0.2300    0.3330
  band No.  band energies     occupation
    259       0.0578      1.00000
    260       0.1053      1.00000
    261       0.1562      1.00000
    262       0.7894      1.00000
    263       0.8709      1.00000
    264       0.9065      1.00000
    265       1.7354      0.00000
    266       1.7683      0.00000
    267       1.7885      0.00000
    268       1.8088      0.00000
    269       1.8209      0.00000
    270       1.8408      0.00000
 spin component 2
 k-point     1 :       0.2300   -0.2300    0.3330
  band No.  band energies     occupation
    259       0.0279      1.00000
    260       0.0688      1.00000
    261       0.0963      1.00000
    262       0.2008      1.00000
    263       0.3832      1.00000
    264       0.8869      1.00000
    265       2.0527      0.00000
    266       2.0888      0.00000
    267       2.1114      0.00000
    268       2.1414      0.00000
    269       2.1657      0.00000
    270       2.2092      0.00000
```

The mean potential at the atoms differs from the perfect cell's so that −0.014 eV is added to each, and the perfect cell's highest filled level, 0.039 eV, is taken away. The shares are from VASP's projections on the atoms.

| Spin | Band | Level (eV) | Filling | Atoms spanned | Largest shares |
|---|---|---|---|---|---|
| up | 261 | 0.10 | 1.00 | 15.2 | Br41 14%, Br44 10%, Br35 8% |
| up | 262 | 0.74 | 1.00 | 2.3 | Se25 65%, Br53 5%, Br26 4% |
| up | 263 | 0.82 | 1.00 | 4.6 | Se25 42%, Fe20 15%, Br44 8% |
| up | 264 | 0.85 | 1.00 | 3.9 | Se25 46%, Fe17 14%, Br78 12% |
| up | 265 | 1.68 | 0.00 | 5.1 | Fe19 26%, Fe22 24%, Fe23 20% |
| up | 266 | 1.72 | 0.00 | 4.6 | Fe19 30%, Fe22 26%, Fe23 18% |
| down | 262 | 0.15 | 1.00 | 13.8 | Br80 15%, Se25 13%, Fe20 11% |
| down | 263 | 0.33 | 1.00 | 9.3 | Se25 22%, Br35 17%, Fe17 13% |
| down | 264 | 0.83 | 1.00 | 4.1 | Se25 45%, Fe20 13%, Br41 8% |
| down | 265 | 2.00 | 0.00 | 2 | Fe24 67%, Fe21 19%, Br71 3% |

VASP's potentials at the atoms were these, in eV.

```
       1 -30.1277       2 -29.9351       3 -29.7156       4 -29.8518       5 -29.8784
       6 -29.7663       7 -29.9516       8 -30.1372       9 -30.1299      10 -29.9406
      11 -29.8220      12 -29.9171      13 -29.7412      14 -29.8451      15 -29.9370
      16 -30.1253      17 -55.2979      18 -56.0636      19 -56.1069      20 -55.1322
      21 -55.8155      22 -56.1027      23 -56.0903      24 -55.8660      25 -59.6806
      26 -68.6572      27 -68.5619      28 -68.7440      29 -68.7014      30 -68.5673
      31 -68.6731      32 -68.7100      33 -68.6491      34 -68.6840      35 -67.8987
      36 -68.6580      37 -68.9917      38 -68.1649      39 -69.0098      40 -69.0005
      41 -68.1186      42 -69.0046      43 -68.6770      44 -68.1203      45 -68.6923
      46 -68.6526      47 -68.7107      48 -68.6735      49 -68.5762      50 -68.7002
      51 -68.7307      52 -68.5824      53 -68.6462      54 -68.6440      55 -68.5697
      56 -68.6883      57 -68.5825      58 -68.6630      59 -68.7032      60 -68.6462
      61 -68.6665      62 -68.3249      63 -68.6662      64 -69.0166      65 -68.2449
      66 -68.9994      67 -69.0121      68 -68.3397      69 -69.0146      70 -68.6508
      71 -68.3348      72 -68.6683      73 -68.6410      74 -68.7054      75 -68.6711
      76 -68.5733      77 -68.6954      78 -68.6543      79 -68.5658      80 -68.4875
      81-111.9511      82-111.9528      83-111.9454      84-111.9400
```

The point-charge model gives +0.206 eV for the images. Beyond 5.90 Å the 52 far atoms' potentials differ from the model's by −0.011 V, with a scatter of 0.047 V. So E_corr = 0.206 − (−1)(−0.011) = +0.195 eV.

E_defect − E_perfect = −1063.3473 − (−1065.0912) = 1.744 eV.

With the second sampling of k the same atoms gave this.

```
   1 F= -.10633968E+04 E0= -.10633968E+04  d E =-.496023E-13  mag=    -0.0000
```

There the difference is −1063.3968 − (−1065.1392) = 1.742 eV. The error bar is √(0.001² + 0.047² + 0.001²), which is rounded to 0.05 eV.

Against the pure elements, with E_F = 0, E_f = 1.744 + (0.195) + (−13.062) − (−14.157) + (−1)(0.099) = 2.94 ± 0.05 eV. It becomes 2.94 + (0.00) − (0.00) = 2.94 eV when Br-rich and 2.94 + (−0.29) − (0.00) = 2.65 eV when Br-poor.

##### Its transition levels

Its lowest states cross where E_F = (1.84 − (1.63))/1 = 0.21 eV, from +1 to 0 and E_F = (2.94 − (1.84))/1 = 1.09 eV, from 0 to −1.

#### The Zn-on-Li substitute, on site Li1

##### Charge +1

VASP printed this energy after each step of the relaxation, in eV, and then these last iterations.

```
   1 F= -.10710998E+04 E0= -.10710998E+04  d E =-.220676E-25  mag=     0.0000
   1 F= -.10713519E+04 E0= -.10713519E+04  d E =-.107135E+04  mag=     0.0000
   2 F= -.10713717E+04 E0= -.10713717E+04  d E =-.107137E+04  mag=     0.0000
   3 F= -.10713946E+04 E0= -.10713946E+04  d E =-.107139E+04  mag=     0.0000
   4 F= -.10713966E+04 E0= -.10713966E+04  d E =-.107140E+04  mag=    -0.0000
   5 F= -.10714002E+04 E0= -.10714002E+04  d E =-.107140E+04  mag=    -0.0000
   6 F= -.10713997E+04 E0= -.10713997E+04  d E =-.107140E+04  mag=    -0.0000
   7 F= -.10714015E+04 E0= -.10714015E+04  d E =-.107140E+04  mag=    -0.0000
   8 F= -.10713974E+04 E0= -.10713974E+04  d E =-.107140E+04  mag=    -0.0000
   9 F= -.10714036E+04 E0= -.10714036E+04  d E =-.107140E+04  mag=    -0.0000
  10 F= -.10714026E+04 E0= -.10714026E+04  d E =-.107140E+04  mag=    -0.0000
  11 F= -.10714049E+04 E0= -.10714049E+04  d E =-.107140E+04  mag=    -0.0000
  12 F= -.10714050E+04 E0= -.10714050E+04  d E =-.107140E+04  mag=    -0.0000
   1 F= -.10714055E+04 E0= -.10714055E+04  d E =-.168510E-23  mag=    -0.0000

       N       E                     dE             d eps       ncg     rms          rms(c)
DAV:   1    -0.107143777798E+04   -0.10714E+04   -0.12008E+00  1155   0.192E+00    0.227E+00
DAV:   2    -0.107142758433E+04    0.10194E-01   -0.84444E-02  1260   0.727E-01    0.115E+00
DAV:   3    -0.107141065365E+04    0.16931E-01   -0.23571E-02  1290   0.322E-01    0.571E-01
DAV:   4    -0.107140477614E+04    0.58775E-02   -0.34854E-02  1215   0.357E-01    0.246E-01
DAV:   5    -0.107140554478E+04   -0.76864E-03   -0.72348E-03  1305   0.176E-01    0.294E-01
DAV:   6    -0.107140546153E+04    0.83250E-04   -0.14677E-03  1140   0.936E-02
   1 F= -.10714055E+04 E0= -.10714055E+04  d E =-.168510E-23  mag=    -0.0000

  free  energy   TOTEN  =     -1071.40546153 eV
  energy  without entropy=    -1071.40546153  energy(sigma->0) =    -1071.40546153
```

At this charge every ion could keep its nominal one. It started from the perfect crystal's positions, slightly shaken. In 14 steps F fell by 0.31 eV, E0 ended at −1071.4055 eV, and the largest force ended at 0.039 eV/Å. The cell's moment is 0.00 μB, against 0.00 without the defect. The relaxation and the second sampling of k took 16 min of wall time on 60 CPU cores.

Its atoms are Li 1 to 15, Fe 16 to 23, Zn 24, Br 25 to 80 and Sn 81 to 84. These are the relaxed atoms nearest to the defect, and any others that moved far, with the moments that VASP found in their spheres.

| Atom | From the defect (Å) | Offset x, y, z (Å) | Moved (Å) | Moment (μB) |
|---|---|---|---|---|
| Zn24 (the defect's) | 0.00 | 0.00 0.00 0.00 | 0.03 | 0.00 |
| Br56 | 2.59 | 1.01 −2.26 0.78 | 0.08 | −0.01 |
| Br57 | 2.60 | 2.16 1.30 0.66 | 0.12 | −0.11 |
| Br26 | 2.61 | −2.17 −1.16 −0.87 | 0.12 | −0.11 |
| Br59 | 2.61 | −1.04 0.30 2.38 | 0.09 | −0.01 |
| Br69 | 2.67 | −1.10 2.27 −0.90 | 0.08 | −0.15 |
| Br38 | 2.68 | 1.11 −0.21 −2.43 | 0.06 | −0.15 |
| Fe17 | 3.78 | −3.30 1.01 −1.55 | 0.06 | −4.04 |
| Fe21 | 3.79 | 3.31 0.95 −1.58 | 0.07 | −4.04 |
| Li9 | 3.80 | 3.31 −1.00 1.58 | 0.07 | 0.00 |
| Li2 | 3.81 | −3.32 −0.97 1.59 | 0.05 | 0.00 |
| Sn83 | 3.85 | −0.01 −2.02 3.27 | 0.05 | 0.00 |
| Fe18 | 3.96 | 0.01 2.09 −3.37 | 0.04 | −4.03 |
| Br64 | 4.50 | −2.12 0.75 −3.90 | 0.03 | −0.18 |

VASP's levels round the last filled one were these, in eV.

```
 spin component 1
 k-point     1 :       0.2300   -0.2300    0.3330
  band No.  band energies     occupation
    264      -0.0305      1.00000
    265       0.0089      1.00000
    266       0.0188      1.00000
    267       0.0477      1.00000
    268       0.0593      1.00000
    269       0.0911      1.00000
    270       1.6825      0.00000
    271       1.7508      0.00000
    272       1.7699      0.00000
    273       1.7892      0.00000
    274       1.7920      0.00000
    275       1.8221      0.00000
 spin component 2
 k-point     1 :       0.2300   -0.2300    0.3330
  band No.  band energies     occupation
    264      -0.0055      1.00000
    265       0.0052      1.00000
    266       0.0157      1.00000
    267       0.0424      1.00000
    268       0.0483      1.00000
    269       0.0914      1.00000
    270       1.9822      0.00000
    271       2.0170      0.00000
    272       2.0383      0.00000
    273       2.0581      0.00000
    274       2.0684      0.00000
    275       2.0830      0.00000
```

The mean potential at the atoms differs from the perfect cell's so that −0.006 eV is added to each, and the perfect cell's highest filled level, 0.039 eV, is taken away. The shares are from VASP's projections on the atoms.

| Spin | Band | Level (eV) | Filling | Atoms spanned | Largest shares |
|---|---|---|---|---|---|
| up | 269 | 0.05 | 1.00 | 27.3 | Br68 8%, Br40 8%, Br71 6% |
| up | 270 | 1.64 | 0.00 | 3.5 | Fe21 38%, Fe17 34%, Fe22 16% |
| up | 271 | 1.71 | 0.00 | 4.4 | Fe17 31%, Fe21 29%, Fe22 15% |
| down | 269 | 0.05 | 1.00 | 31.3 | Br40 8%, Br68 6%, Br65 6% |
| down | 270 | 1.94 | 0.00 | 5.2 | Fe20 23%, Fe16 23%, Fe19 21% |

VASP's potentials at the atoms were these, in eV.

```
       1 -30.0243       2 -29.9353       3 -29.7812       4 -29.8804       5 -29.8420
       6 -29.6779       7 -29.7961       8 -29.9901       9 -29.9382      10 -29.7772
      11 -29.9515      12 -29.8474      13 -29.6855      14 -29.7556      15 -29.9895
      16 -55.8718      17 -56.1610      18 -56.0416      19 -55.8554      20 -55.8729
      21 -56.1607      22 -56.0641      23 -55.8532      24 -43.2979      25 -68.7531
      26 -68.8570      27 -68.7361      28 -68.6204      29 -68.5394      30 -68.5995
      31 -68.6250      32 -68.5719      33 -68.6011      34 -68.3060      35 -68.5879
      36 -69.0397      37 -68.3347      38 -69.1904      39 -69.0366      40 -68.2989
      41 -69.0054      42 -68.5055      43 -68.2986      44 -68.5024      45 -68.4875
      46 -68.5221      47 -68.4873      48 -68.5482      49 -68.5217      50 -68.7399
      51 -68.5421      52 -68.7447      53 -68.7437      54 -68.5432      55 -68.7469
      56 -69.0698      57 -68.8506      58 -68.7397      59 -69.0464      60 -68.7283
      61 -68.7457      62 -68.3085      63 -68.7434      64 -68.9615      65 -68.3250
      66 -69.0050      67 -68.9669      68 -68.2977      69 -69.1836      70 -68.5147
      71 -68.3029      72 -68.5124      73 -68.4995      74 -68.5384      75 -68.5107
      76 -68.5001      77 -68.5242      78 -68.7422      79 -68.4909      80 -68.7485
      81-111.8473      82-111.7492      83-112.0326      84-111.7596
```

The point-charge model gives +0.206 eV for the images. Beyond 5.90 Å the 55 far atoms' potentials differ from the model's by +0.002 V, with a scatter of 0.052 V. So E_corr = 0.206 − (+1)(0.002) = +0.204 eV.

E_defect − E_perfect = −1071.4055 − (−1065.0912) = −6.314 eV.

With the second sampling of k the same atoms gave this.

```
   1 F= -.10714552E+04 E0= -.10714552E+04  d E =-.505002E-15  mag=     0.0000
```

There the difference is −1071.4552 − (−1065.1392) = −6.316 eV. The error bar is √(0.002² + 0.052² + 0.002²), which is rounded to 0.05 eV.

Against the pure elements, with E_F = 0, E_f = −6.314 + (0.204) + (−2.320) − (−8.558) + (+1)(0.099) = 0.23 ± 0.05 eV. It becomes 0.23 + (−3.48) − (−3.02) = −0.23 eV when Br-rich and 0.23 + (−3.20) − (−2.45) = −0.52 eV when Br-poor.

##### Charge 0

VASP printed this energy after each step of the relaxation, in eV, and then these last iterations.

```
   1 F= -.10698247E+04 E0= -.10698247E+04  d E =-.310736E-22  mag=     1.0000
   1 F= -.10701859E+04 E0= -.10701859E+04  d E =-.107019E+04  mag=     1.0000
   2 F= -.10702537E+04 E0= -.10702537E+04  d E =-.107025E+04  mag=     1.0000
   3 F= -.10702644E+04 E0= -.10702644E+04  d E =-.107026E+04  mag=     1.0000
   4 F= -.10702727E+04 E0= -.10702727E+04  d E =-.107027E+04  mag=     1.0000
   5 F= -.10702738E+04 E0= -.10702738E+04  d E =-.107027E+04  mag=     1.0000
   6 F= -.10702765E+04 E0= -.10702765E+04  d E =-.107028E+04  mag=     1.0000
   7 F= -.10702764E+04 E0= -.10702764E+04  d E =-.107028E+04  mag=     1.0000
   8 F= -.10702779E+04 E0= -.10702779E+04  d E =-.107028E+04  mag=     1.0000
   9 F= -.10702761E+04 E0= -.10702761E+04  d E =-.107028E+04  mag=     1.0000
  10 F= -.10702789E+04 E0= -.10702789E+04  d E =-.107028E+04  mag=     1.0000
   1 F= -.10702778E+04 E0= -.10702778E+04  d E =-.500806E-24  mag=     1.0000

       N       E                     dE             d eps       ncg     rms          rms(c)
DAV:   1    -0.107027778516E+04   -0.10703E+04   -0.31907E-04   675   0.314E-02    0.375E-02
DAV:   2    -0.107027778810E+04   -0.29375E-05   -0.41447E-05   675   0.235E-02    0.231E-02
DAV:   3    -0.107027779328E+04   -0.51844E-05   -0.19510E-05   600   0.108E-02    0.214E-02
DAV:   4    -0.107027779438E+04   -0.10974E-05   -0.74801E-06   570   0.893E-03
   1 F= -.10702778E+04 E0= -.10702778E+04  d E =-.500806E-24  mag=     1.0000

  free  energy   TOTEN  =     -1070.27779438 eV
  energy  without entropy=    -1070.27779438  energy(sigma->0) =    -1070.27779438
```

It has 1 electron more than the nominal charges would give. It started from PET-MAD's structure, with the bonds round one or two ions bent to hold the extra charge, slightly shaken. In 12 steps F fell by 0.45 eV, E0 ended at −1070.2778 eV, and the largest force ended at 0.040 eV/Å. The cell's moment is 1.00 μB, against 0.00 without the defect. The relaxation and the second sampling of k took 33 min of wall time on 60 CPU cores.

Its atoms are Li 1 to 15, Fe 16 to 23, Zn 24, Br 25 to 80 and Sn 81 to 84. These are the relaxed atoms nearest to the defect, and any others that moved far, with the moments that VASP found in their spheres.

| Atom | From the defect (Å) | Offset x, y, z (Å) | Moved (Å) | Moment (μB) |
|---|---|---|---|---|
| Zn24 (the defect's) | 0.00 | 0.00 0.00 0.00 | 0.11 | 0.00 |
| Br26 | 2.49 | −2.04 −1.21 −0.76 | 0.16 | −0.03 |
| Br69 | 2.60 | −0.94 2.28 −0.82 | 0.14 | −0.11 |
| Br57 | 2.65 | 2.22 1.26 0.71 | 0.16 | −0.11 |
| Br56 | 2.67 | 1.12 −2.26 0.88 | 0.04 | 0.00 |
| Br59 | 2.67 | −0.95 0.31 2.48 | 0.07 | 0.00 |
| Br38 | 2.69 | 1.20 −0.22 −2.39 | 0.07 | −0.15 |
| Li2 | 3.71 | −3.23 −0.88 1.59 | 0.09 | 0.00 |
| Fe17 | 3.71 | −3.24 1.04 −1.48 | 0.09 | −3.67 |
| Fe21 | 3.83 | 3.38 0.94 −1.53 | 0.09 | −4.03 |
| Fe18 | 3.87 | 0.04 2.09 −3.25 | 0.03 | −4.03 |
| Li9 | 3.88 | 3.39 −0.98 1.63 | 0.06 | 0.00 |
| Sn83 | 3.89 | 0.09 −2.00 3.34 | 0.03 | 0.00 |
| Br64 | 4.42 | −2.03 0.77 −3.85 | 0.03 | −0.14 |

VASP's levels round the last filled one were these, in eV.

```
 spin component 1
 k-point     1 :       0.2300   -0.2300    0.3330
  band No.  band energies     occupation
    265      -0.0251      1.00000
    266      -0.0176      1.00000
    267       0.0185      1.00000
    268       0.0270      1.00000
    269       0.0735      1.00000
    270       0.9181      1.00000
    271       1.8766      0.00000
    272       1.9237      0.00000
    273       1.9532      0.00000
    274       1.9890      0.00000
    275       2.0037      0.00000
    276       2.0476      0.00000
 spin component 2
 k-point     1 :       0.2300   -0.2300    0.3330
  band No.  band energies     occupation
    264      -0.0174      1.00000
    265      -0.0007      1.00000
    266       0.0237      1.00000
    267       0.0597      1.00000
    268       0.2945      1.00000
    269       0.3670      1.00000
    270       1.8533      0.00000
    271       1.8869      0.00000
    272       1.9071      0.00000
    273       1.9266      0.00000
    274       1.9390      0.00000
    275       1.9550      0.00000
```

The mean potential at the atoms differs from the perfect cell's so that −0.046 eV is added to each, and the perfect cell's highest filled level, 0.039 eV, is taken away. The shares are from VASP's projections on the atoms.

| Spin | Band | Level (eV) | Filling | Atoms spanned | Largest shares |
|---|---|---|---|---|---|
| up | 270 | 0.83 | 1.00 | 1.2 | Fe17 91% |
| up | 271 | 1.79 | 0.00 | 1.6 | Fe21 77%, Fe22 11%, Fe18 3% |
| down | 268 | 0.21 | 1.00 | 7.1 | Fe17 23%, Br66 22%, Br69 15% |
| down | 269 | 0.28 | 1.00 | 6.5 | Br29 24%, Fe17 21%, Br26 16% |
| down | 270 | 1.77 | 0.00 | 5.2 | Fe16 24%, Fe23 22%, Fe19 21% |

E_defect − E_perfect = −1070.2778 − (−1065.0912) = −5.187 eV.

With the second sampling of k the same atoms gave this.

```
   1 F= -.10703224E+04 E0= -.10703224E+04  d E =-.106874E-21  mag=     1.0000
```

There the difference is −1070.3224 − (−1065.1392) = −5.183 eV. The error bar is √(0.003² + 0.002²), which is rounded to 0.01 eV.

Against the pure elements, with E_F = 0, E_f = −5.187 + (−2.320) − (−8.558) = 1.05 ± 0.01 eV. It becomes 1.05 + (−3.48) − (−3.02) = 0.59 eV when Br-rich and 1.05 + (−3.20) − (−2.45) = 0.31 eV when Br-poor.

##### Charge −1

VASP printed this energy after each step of the relaxation, in eV, and then these last iterations.

```
   1 F= -.10687663E+04 E0= -.10687663E+04  d E =-.646164E-07  mag=     2.0000
   1 F= -.10689675E+04 E0= -.10689675E+04  d E =-.106897E+04  mag=     2.0000
   2 F= -.10689974E+04 E0= -.10689974E+04  d E =-.106900E+04  mag=     2.0000
   3 F= -.10690137E+04 E0= -.10690137E+04  d E =-.106901E+04  mag=     2.0000
   4 F= -.10690210E+04 E0= -.10690210E+04  d E =-.106902E+04  mag=     2.0000
   5 F= -.10690255E+04 E0= -.10690255E+04  d E =-.106903E+04  mag=     2.0000
   6 F= -.10690263E+04 E0= -.10690263E+04  d E =-.106903E+04  mag=     2.0000
   7 F= -.10690281E+04 E0= -.10690281E+04  d E =-.106903E+04  mag=     2.0000
   1 F= -.10690279E+04 E0= -.10690279E+04  d E =-.594887E-32  mag=     2.0000

       N       E                     dE             d eps       ncg     rms          rms(c)
DAV:   1    -0.106902791031E+04   -0.10690E+04   -0.30949E-04   660   0.324E-02    0.424E-02
DAV:   2    -0.106902791190E+04   -0.15946E-05   -0.36584E-05   630   0.225E-02    0.254E-02
DAV:   3    -0.106902791705E+04   -0.51425E-05   -0.22773E-05   630   0.104E-02    0.224E-02
DAV:   4    -0.106902791750E+04   -0.44883E-06   -0.73855E-06   570   0.896E-03
   1 F= -.10690279E+04 E0= -.10690279E+04  d E =-.594887E-32  mag=     2.0000

  free  energy   TOTEN  =     -1069.02791750 eV
  energy  without entropy=    -1069.02791750  energy(sigma->0) =    -1069.02791750
```

It has 2 electrons more than the nominal charges would give. It started from the neutral state's atoms. In 9 steps F fell by 0.26 eV, E0 ended at −1069.0279 eV, and the largest force ended at 0.026 eV/Å. The cell's moment is 2.00 μB, against 0.00 without the defect. The relaxation and the second sampling of k took 89 min of wall time on 60 CPU cores.

Its atoms are Li 1 to 15, Fe 16 to 23, Zn 24, Br 25 to 80 and Sn 81 to 84. These are the relaxed atoms nearest to the defect, and any others that moved far, with the moments that VASP found in their spheres.

| Atom | From the defect (Å) | Offset x, y, z (Å) | Moved (Å) | Moment (μB) |
|---|---|---|---|---|
| Zn24 (the defect's) | 0.00 | 0.00 0.00 0.00 | 0.10 | 0.00 |
| Br57 | 2.51 | 2.07 1.17 0.80 | 0.23 | −0.03 |
| Br26 | 2.52 | −2.07 −1.24 −0.69 | 0.22 | −0.03 |
| Br69 | 2.62 | −1.06 2.25 −0.81 | 0.10 | −0.10 |
| Br38 | 2.62 | 1.07 −0.29 −2.38 | 0.10 | −0.10 |
| Br56 | 2.77 | 1.04 −2.38 0.93 | 0.03 | 0.00 |
| Br59 | 2.77 | −1.06 0.21 2.55 | 0.02 | 0.00 |
| Fe21 | 3.76 | 3.32 0.88 −1.52 | 0.10 | −3.67 |
| Fe17 | 3.76 | −3.32 0.98 −1.47 | 0.11 | −3.67 |
| Fe18 | 3.78 | 0.01 1.99 −3.21 | 0.03 | −4.04 |
| Li2 | 3.79 | −3.30 −0.95 1.60 | 0.10 | 0.00 |
| Li9 | 3.80 | 3.30 −1.03 1.57 | 0.10 | 0.00 |
| Sn83 | 3.94 | 0.01 −2.07 3.35 | 0.03 | 0.00 |
| Br64 | 4.43 | −2.11 0.70 −3.84 | 0.03 | −0.13 |

VASP's levels round the last filled one were these, in eV.

```
 spin component 1
 k-point     1 :       0.2300   -0.2300    0.3330
  band No.  band energies     occupation
    266       0.0747      1.00000
    267       0.1073      1.00000
    268       0.1242      1.00000
    269       0.1694      1.00000
    270       0.9843      1.00000
    271       1.0857      1.00000
    272       2.1532      0.00000
    273       2.1549      0.00000
    274       2.1896      0.00000
    275       2.2730      0.00000
    276       2.2935      0.00000
    277       2.3707      0.00000
 spin component 2
 k-point     1 :       0.2300   -0.2300    0.3330
  band No.  band energies     occupation
    264       0.1070      1.00000
    265       0.1556      1.00000
    266       0.4061      1.00000
    267       0.4387      1.00000
    268       0.4420      1.00000
    269       0.4652      1.00000
    270       1.7326      0.00000
    271       1.7657      0.00000
    272       1.7843      0.00000
    273       1.8042      0.00000
    274       1.8177      0.00000
    275       1.8357      0.00000
```

The mean potential at the atoms differs from the perfect cell's so that −0.087 eV is added to each, and the perfect cell's highest filled level, 0.039 eV, is taken away. The shares are from VASP's projections on the atoms.

| Spin | Band | Level (eV) | Filling | Atoms spanned | Largest shares |
|---|---|---|---|---|---|
| up | 270 | 0.86 | 1.00 | 2.4 | Fe21 47%, Fe17 45% |
| up | 271 | 0.96 | 1.00 | 2.5 | Fe17 46%, Fe21 43% |
| up | 272 | 2.03 | 0.00 | 1.2 | Fe18 90% |
| down | 266 | 0.28 | 1.00 | 11.7 | Fe21 15%, Br54 13%, Br41 12% |
| down | 267 | 0.31 | 1.00 | 12.1 | Fe17 15%, Br29 14%, Br66 11% |
| down | 268 | 0.32 | 1.00 | 14.4 | Fe21 12%, Fe17 11%, Br54 10% |
| down | 269 | 0.34 | 1.00 | 12.4 | Br29 13%, Fe17 12%, Fe21 12% |
| down | 270 | 1.61 | 0.00 | 5.2 | Fe23 23%, Fe19 22%, Fe20 22% |
| down | 271 | 1.64 | 0.00 | 4.8 | Fe20 24%, Fe23 24%, Fe19 23% |
| down | 272 | 1.66 | 0.00 | 4.7 | Fe16 25%, Fe19 23%, Fe23 22% |
| down | 273 | 1.68 | 0.00 | 5 | Fe16 23%, Fe23 22%, Fe20 22% |
| down | 274 | 1.69 | 0.00 | 4.9 | Fe23 23%, Fe19 23%, Fe20 23% |
| down | 275 | 1.71 | 0.00 | 5.5 | Fe19 21%, Fe16 21%, Fe20 21% |

VASP's potentials at the atoms were these, in eV.

```
       1 -29.7014       2 -29.7293       3 -29.9560       4 -30.1254       5 -30.1198
       6 -29.9375       7 -29.8558       8 -29.7941       9 -29.7351      10 -29.9499
      11 -30.1596      12 -30.1270      13 -29.9391      14 -29.7587      15 -29.7963
      16 -56.0958      17 -53.0169      18 -55.8549      19 -56.0982      20 -56.0925
      21 -53.0297      22 -55.6536      23 -56.0984      24 -42.9009      25 -69.0145
      26 -68.2428      27 -69.0120      28 -68.6412      29 -67.8114      30 -68.6802
      31 -68.6321      32 -68.7053      33 -68.6669      34 -68.5783      35 -68.6922
      36 -68.3721      37 -68.5684      38 -68.6853      39 -68.3691      40 -68.5632
      41 -68.3392      42 -68.6810      43 -68.5741      44 -68.6648      45 -68.7106
      46 -68.6301      47 -68.6645      48 -68.3236      49 -68.6588      50 -69.0138
      51 -68.3262      52 -69.0119      53 -69.0105      54 -67.8169      55 -69.0073
      56 -68.8936      57 -68.2456      58 -68.7356      59 -68.8797      60 -68.7825
      61 -68.7280      62 -68.5748      63 -68.7740      64 -68.5219      65 -68.5597
      66 -68.3384      67 -68.5383      68 -68.5644      69 -68.6737      70 -68.6946
      71 -68.5804      72 -68.6718      73 -68.7090      74 -68.6430      75 -68.6833
      76 -68.1317      77 -68.6537      78 -69.0115      79 -68.1363      80 -69.0065
      81-111.9562      82-111.9434      83-112.0454      84-111.9442
```

Fe17, 3.8 Å away, lies 2.7 V from the far atoms' median, and its moment has gone from −4.03 to −3.67 μB, so it holds a carrier. So the alignment leaves out Br39 and Br66. Fe21, 3.8 Å away, lies 2.7 V from the far atoms' median, and its moment has gone from −4.03 to −3.67 μB, so it holds a carrier. So the alignment leaves out Br36 and Br41.

The point-charge model gives +0.206 eV for the images. Beyond 5.90 Å the 53 remaining far atoms' potentials differ from the model's by −0.028 V, with a scatter of 0.109 V. So E_corr = 0.206 − (−1)(−0.028) = +0.178 eV.

E_defect − E_perfect = −1069.0279 − (−1065.0912) = −3.937 eV.

With the second sampling of k the same atoms gave this.

```
   1 F= -.10690691E+04 E0= -.10690691E+04  d E =-.103719E-11  mag=     2.0000
```

There the difference is −1069.0691 − (−1065.1392) = −3.930 eV. The error bar is √(0.007² + 0.109² + 0.001²), which is rounded to 0.11 eV.

Against the pure elements, with E_F = 0, E_f = −3.937 + (0.178) + (−2.320) − (−8.558) + (−1)(0.099) = 2.38 ± 0.11 eV. It becomes 2.38 + (−3.48) − (−3.02) = 1.92 eV when Br-rich and 2.38 + (−3.20) − (−2.45) = 1.64 eV when Br-poor.

##### Its transition levels

Its lowest states cross where E_F = (1.05 − (0.23))/1 = 0.82 eV, from +1 to 0 and E_F = (2.38 − (1.05))/1 = 1.33 eV, from 0 to −1.

#### The Ti-on-Fe substitute, on site Fe1

##### Charge +1

VASP printed this energy after each step of the relaxation, in eV, and then these last iterations.

```
   1 F= -.10689375E+04 E0= -.10689375E+04  d E =-.258555E-30  mag=    -5.0000
   1 F= -.10690853E+04 E0= -.10690853E+04  d E =-.106909E+04  mag=    -4.9793
   2 F= -.10691190E+04 E0= -.10691190E+04  d E =-.106912E+04  mag=    -4.9947
   3 F= -.10691392E+04 E0= -.10691392E+04  d E =-.106914E+04  mag=    -5.0002
   4 F= -.10691482E+04 E0= -.10691482E+04  d E =-.106915E+04  mag=    -4.9996
   5 F= -.10691538E+04 E0= -.10691538E+04  d E =-.106915E+04  mag=    -4.9998
   6 F= -.10691581E+04 E0= -.10691581E+04  d E =-.106916E+04  mag=    -5.0006
   7 F= -.10691568E+04 E0= -.10691568E+04  d E =-.106916E+04  mag=    -5.0001
   8 F= -.10691581E+04 E0= -.10691581E+04  d E =-.106916E+04  mag=    -4.9998
   9 F= -.10691545E+04 E0= -.10691545E+04  d E =-.106915E+04  mag=    -5.0000
  10 F= -.10691591E+04 E0= -.10691591E+04  d E =-.106916E+04  mag=    -5.0004
  11 F= -.10691591E+04 E0= -.10691591E+04  d E =-.106916E+04  mag=    -5.0001
  12 F= -.10691598E+04 E0= -.10691598E+04  d E =-.106916E+04  mag=    -5.0001
   1 F= -.10691606E+04 E0= -.10691606E+04  d E =-.149786E-35  mag=    -5.0000

       N       E                     dE             d eps       ncg     rms          rms(c)
DAV:   1    -0.106922219532E+04   -0.10692E+04   -0.18388E+00  1170   0.298E+00    0.284E+00
DAV:   2    -0.106920265738E+04    0.19538E-01   -0.19186E-01  1200   0.107E+00    0.155E+00
DAV:   3    -0.106917012348E+04    0.32534E-01   -0.41867E-02  1230   0.484E-01    0.807E-01
DAV:   4    -0.106916002850E+04    0.10095E-01   -0.47377E-02  1215   0.408E-01    0.342E-01
DAV:   5    -0.106916065990E+04   -0.63140E-03   -0.12818E-02  1425   0.199E-01    0.332E-01
DAV:   6    -0.106916055828E+04    0.10162E-03   -0.58202E-04   960   0.668E-02
   1 F= -.10691606E+04 E0= -.10691606E+04  d E =-.149786E-35  mag=    -5.0000

  free  energy   TOTEN  =     -1069.16055828 eV
  energy  without entropy=    -1069.16055828  energy(sigma->0) =    -1069.16055828
```

At this charge every ion could keep its nominal one. It started from the perfect crystal's positions, slightly shaken. In 14 steps F fell by 0.22 eV, E0 ended at −1069.1606 eV, and the largest force ended at 0.117 eV/Å. The cell's moment is −5.00 μB, against 0.00 without the defect. The relaxation and the second sampling of k took 14 min of wall time on 60 CPU cores.

Its atoms are Li 1 to 16, Ti 17, Fe 18 to 24, Br 25 to 80 and Sn 81 to 84. These are the relaxed atoms nearest to the defect, and any others that moved far, with the moments that VASP found in their spheres.

| Atom | From the defect (Å) | Offset x, y, z (Å) | Moved (Å) | Moment (μB) |
|---|---|---|---|---|
| Ti17 (the defect's) | 0.00 | 0.00 0.00 0.00 | 0.04 | 0.01 |
| Br62 | 2.42 | 0.98 −0.44 −2.17 | 0.03 | 0.00 |
| Br65 | 2.42 | −0.97 2.14 −0.58 | 0.03 | 0.00 |
| Br50 | 2.52 | −2.05 −1.35 −0.57 | 0.07 | 0.06 |
| Br25 | 2.53 | 2.06 1.12 0.95 | 0.07 | 0.06 |
| Br27 | 2.64 | −1.13 0.21 2.38 | 0.04 | 0.09 |
| Br80 | 2.65 | 1.13 −2.23 0.88 | 0.05 | 0.09 |
| Li11 | 3.79 | 0.01 2.01 −3.21 | 0.18 | 0.00 |
| Li4 | 3.83 | −3.37 0.89 −1.59 | 0.15 | 0.00 |
| Li12 | 3.85 | 3.39 1.01 −1.52 | 0.16 | 0.00 |
| Fe21 | 3.99 | 3.32 −1.19 1.86 | 0.08 | 4.02 |
| Fe24 | 3.99 | −3.32 −1.13 1.89 | 0.09 | 4.02 |
| Li5 | 4.02 | −0.01 −2.10 3.43 | 0.07 | 0.00 |
| Br63 | 4.54 | 2.20 3.20 −2.35 | 0.03 | 0.00 |

VASP's levels round the last filled one were these, in eV.

```
 spin component 1
 k-point     1 :       0.2300   -0.2300    0.3330
  band No.  band energies     occupation
    257       0.0024      1.00000
    258       0.0206      1.00000
    259       0.0251      1.00000
    260       0.0507      1.00000
    261       0.0607      1.00000
    262       0.0961      1.00000
    263       1.6994      0.00000
    264       1.7098      0.00000
    265       1.7730      0.00000
    266       1.9988      0.00000
    267       2.0330      0.00000
    268       2.0541      0.00000
 spin component 2
 k-point     1 :       0.2300   -0.2300    0.3330
  band No.  band energies     occupation
    262      -0.0282      1.00000
    263       0.0125      1.00000
    264       0.0281      1.00000
    265       0.0618      1.00000
    266       0.0722      1.00000
    267       0.0991      1.00000
    268       1.6357      0.00000
    269       1.6467      0.00000
    270       1.7177      0.00000
    271       1.7871      0.00000
    272       1.7986      0.00000
    273       1.8309      0.00000
```

The mean potential at the atoms differs from the perfect cell's so that −0.009 eV is added to each, and the perfect cell's highest filled level, 0.039 eV, is taken away. The shares are from VASP's projections on the atoms.

| Spin | Band | Level (eV) | Filling | Atoms spanned | Largest shares |
|---|---|---|---|---|---|
| up | 262 | 0.05 | 1.00 | 30.6 | Br51 8%, Br79 7%, Br26 5% |
| up | 263 | 1.65 | 0.00 | 1.3 | Ti17 86%, Br65 3%, Br50 3% |
| up | 264 | 1.66 | 0.00 | 1.3 | Ti17 86%, Br62 3%, Br25 3% |
| down | 267 | 0.05 | 1.00 | 26.7 | Br79 8%, Br51 7%, Br76 7% |
| down | 268 | 1.59 | 0.00 | 2.1 | Ti17 68%, Fe24 9%, Fe21 7% |
| down | 269 | 1.60 | 0.00 | 2 | Ti17 71%, Fe21 7%, Fe24 6% |
| down | 270 | 1.67 | 0.00 | 3.3 | Ti17 51%, Fe21 14%, Fe24 13% |

VASP's potentials at the atoms were these, in eV.

```
       1 -29.8605       2 -29.7317       3 -29.8532       4 -30.1803       5 -30.0396
       6 -29.7965       7 -29.6749       8 -29.8319       9 -29.8657      10 -29.7293
      11 -30.0214      12 -30.1840      13 -30.0417      14 -29.7925      15 -29.6758
      16 -29.8338      17 -62.6548      18 -56.0893      19 -55.8570      20 -55.8392
      21 -56.0953      22 -55.8524      23 -55.8431      24 -56.0923      25 -69.2353
      26 -68.3052      27 -69.1523      28 -68.5775      29 -68.2881      30 -68.5872
      31 -68.5616      32 -68.6548      33 -68.6108      34 -68.5381      35 -68.6237
      36 -68.7304      37 -68.5409      38 -68.7283      39 -68.7369      40 -68.6200
      41 -68.7272      42 -68.5455      43 -68.5504      44 -68.5122      45 -68.5519
      46 -68.4983      47 -68.5314      48 -68.2766      49 -68.5202      50 -69.2731
      51 -68.2904      52 -69.0036      53 -69.0260      54 -68.3122      55 -69.0048
      56 -68.5770      57 -68.2919      58 -68.6151      59 -68.5614      60 -68.6296
      61 -68.5748      62 -69.1662      63 -68.6496      64 -68.7294      65 -69.1809
      66 -68.7462      67 -68.7324      68 -68.5512      69 -68.7312      70 -68.5372
      71 -68.6086      72 -68.5127      73 -68.5569      74 -68.4975      75 -68.5153
      76 -68.2744      77 -68.5293      78 -69.0212      79 -68.2977      80 -69.1544
      81-111.8418      82-111.7681      83-111.8425      84-111.7648
```

The point-charge model gives +0.206 eV for the images. Beyond 5.90 Å the 56 far atoms' potentials differ from the model's by −0.004 V, with a scatter of 0.048 V. So E_corr = 0.206 − (+1)(−0.004) = +0.210 eV.

E_defect − E_perfect = −1069.1606 − (−1065.0912) = −4.069 eV.

With the second sampling of k the same atoms gave this.

```
   1 F= -.10692052E+04 E0= -.10692052E+04  d E =-.612129E-29  mag=    -4.9999
```

There the difference is −1069.2052 − (−1065.1392) = −4.066 eV. The error bar is √(0.003² + 0.048² + 0.002²), which is rounded to 0.05 eV.

Against the pure elements, with E_F = 0, E_f = −4.069 + (0.210) + (−12.580) − (−12.715) + (+1)(0.099) = −3.63 ± 0.05 eV. It becomes −3.63 + (−3.38) − (−6.64) = −0.37 eV when Br-rich and −3.63 + (−2.53) − (−5.50) = −0.66 eV when Br-poor.

##### Charge 0

VASP printed this energy after each step of the relaxation, in eV, and then these last iterations.

```
   1 F= -.10667323E+04 E0= -.10667323E+04  d E =-.124087E-16  mag=    -4.0128
   1 F= -.10676000E+04 E0= -.10676000E+04  d E =-.979811E-12  mag=    -6.0000
   1 F= -.10676185E+04 E0= -.10676185E+04  d E =-.122275E-12  mag=    -6.0000
   1 F= -.10678368E+04 E0= -.10678368E+04  d E =-.106784E+04  mag=    -6.0000
   2 F= -.10678696E+04 E0= -.10678696E+04  d E =-.106787E+04  mag=    -6.0000
   3 F= -.10678950E+04 E0= -.10678950E+04  d E =-.106790E+04  mag=    -6.0000
   4 F= -.10679047E+04 E0= -.10679047E+04  d E =-.106790E+04  mag=    -6.0000
   5 F= -.10679103E+04 E0= -.10679103E+04  d E =-.106791E+04  mag=    -6.0000
   6 F= -.10679130E+04 E0= -.10679130E+04  d E =-.106791E+04  mag=    -6.0000
   7 F= -.10679147E+04 E0= -.10679147E+04  d E =-.106791E+04  mag=    -6.0000
   8 F= -.10679151E+04 E0= -.10679151E+04  d E =-.106792E+04  mag=    -6.0000
   1 F= -.10679149E+04 E0= -.10679149E+04  d E =-.486541E-25  mag=    -6.0000

       N       E                     dE             d eps       ncg     rms          rms(c)
DAV:   1    -0.106791487622E+04   -0.10679E+04   -0.23585E-04   672   0.377E-02    0.378E-02
DAV:   2    -0.106791487733E+04   -0.11158E-05   -0.46077E-05   600   0.282E-02    0.227E-02
DAV:   3    -0.106791487767E+04   -0.34101E-06   -0.22277E-05   584   0.141E-02    0.171E-02
DAV:   4    -0.106791487790E+04   -0.22502E-06   -0.11517E-05   584   0.133E-02
   1 F= -.10679149E+04 E0= -.10679149E+04  d E =-.486541E-25  mag=    -6.0000

  free  energy   TOTEN  =     -1067.91487790 eV
  energy  without entropy=    -1067.91487790  energy(sigma->0) =    -1067.91487790
```

It has 1 electron more than the nominal charges would give. It started from PET-MAD's structure, with the bonds round one or two ions bent to hold the extra charge, slightly shaken. In 12 steps F fell by 1.18 eV, E0 ended at −1067.9149 eV, and the largest force ended at 0.049 eV/Å. The cell's moment is −6.00 μB, against 0.00 without the defect. The last 10 of those steps, a run of their own, and the second sampling of k took 153 min of wall time on 16 CPU cores.

Its atoms are Li 1 to 16, Ti 17, Fe 18 to 24, Br 25 to 80 and Sn 81 to 84. These are the relaxed atoms nearest to the defect, and any others that moved far, with the moments that VASP found in their spheres.

| Atom | From the defect (Å) | Offset x, y, z (Å) | Moved (Å) | Moment (μB) |
|---|---|---|---|---|
| Ti17 (the defect's) | 0.00 | 0.00 0.00 0.00 | 0.07 | 0.02 |
| Br62 | 2.43 | 0.93 −0.38 −2.21 | 0.04 | 0.00 |
| Br65 | 2.48 | −1.03 2.16 −0.63 | 0.05 | 0.00 |
| Br25 | 2.50 | 1.99 1.21 0.90 | 0.11 | 0.02 |
| Br80 | 2.52 | 0.99 −2.16 0.84 | 0.13 | 0.02 |
| Br50 | 2.56 | −2.14 −1.27 −0.61 | 0.04 | 0.06 |
| Br27 | 2.65 | −1.18 0.29 2.35 | 0.04 | 0.09 |
| Li11 | 3.77 | −0.04 2.03 −3.18 | 0.11 | 0.00 |
| Li12 | 3.83 | 3.36 1.04 −1.51 | 0.15 | 0.00 |
| Li4 | 3.85 | −3.38 0.96 −1.58 | 0.10 | 0.00 |
| Li5 | 3.94 | 0.03 −1.95 3.43 | 0.13 | 0.00 |
| Fe21 | 3.95 | 3.33 −1.11 1.82 | 0.10 | 3.67 |
| Fe24 | 3.97 | −3.35 −1.06 1.84 | 0.06 | 4.02 |
| Br63 | 4.57 | 2.16 3.26 −2.37 | 0.03 | 0.00 |

VASP's levels round the last filled one were these, in eV.

```
 spin component 1
 k-point     1 :       0.2300   -0.2300    0.3330
  band No.  band energies     occupation
    257       0.0058      1.00000
    258       0.0283      1.00000
    259       0.0780      1.00000
    260       0.0969      1.00000
    261       0.2241      1.00000
    262       0.4958      1.00000
    263       1.8220      0.00000
    264       1.8302      0.00000
    265       1.8626      0.00000
    266       1.8909      0.00000
    267       1.9068      0.00000
    268       1.9273      0.00000
 spin component 2
 k-point     1 :       0.2300   -0.2300    0.3330
  band No.  band energies     occupation
    263      -0.0367      1.00000
    264      -0.0108      1.00000
    265       0.0099      1.00000
    266       0.0427      1.00000
    267       0.1527      1.00000
    268       1.0672      1.00000
    269       1.7816      0.00000
    270       1.8647      0.00000
    271       1.8863      0.00000
    272       1.9449      0.00000
    273       1.9696      0.00000
    274       2.0222      0.00000
```

The mean potential at the atoms differs from the perfect cell's so that −0.050 eV is added to each, and the perfect cell's highest filled level, 0.039 eV, is taken away. The shares are from VASP's projections on the atoms.

| Spin | Band | Level (eV) | Filling | Atoms spanned | Largest shares |
|---|---|---|---|---|---|
| up | 261 | 0.14 | 1.00 | 8.1 | Br40 20%, Br55 20%, Fe21 17% |
| up | 262 | 0.41 | 1.00 | 5.5 | Br43 30%, Fe21 24%, Br40 13% |
| up | 263 | 1.73 | 0.00 | 1.9 | Ti17 71%, Fe19 6%, Fe22 4% |
| down | 268 | 0.98 | 1.00 | 1.3 | Fe21 86%, Br43 6% |
| down | 269 | 1.69 | 0.00 | 1.8 | Ti17 72%, Fe24 13%, Br62 4% |

E_defect − E_perfect = −1067.9149 − (−1065.0912) = −2.824 eV.

With the second sampling of k the same atoms gave this.

```
   1 F= -.10679536E+04 E0= -.10679536E+04  d E =-.106725E-23  mag=    -6.0000
```

There the difference is −1067.9536 − (−1065.1392) = −2.814 eV. The error bar is √(0.009² + 0.001²), which is rounded to 0.01 eV.

Against the pure elements, with E_F = 0, E_f = −2.824 + (−12.580) − (−12.715) = −2.69 ± 0.01 eV. It becomes −2.69 + (−3.38) − (−6.64) = 0.57 eV when Br-rich and −2.69 + (−2.53) − (−5.50) = 0.28 eV when Br-poor.

##### Its transition levels

Its lowest states cross where E_F = (−2.69 − (−3.63))/1 = 0.94 eV, from +1 to 0. This leaves out charge −1, for which no run reached a usable energy, and which could add a level or replace one.

#### The Nb-on-Sn substitute, on site Sn1

##### Charge +1

VASP printed this energy after each step of the relaxation, in eV, and then these last iterations.

```
   1 F= -.10675303E+04 E0= -.10675303E+04  d E =-.362137E-35  mag=     0.0000
   1 F= -.10674795E+04 E0= -.10674795E+04  d E =-.106748E+04  mag=     0.0001
   2 F= -.10678125E+04 E0= -.10678125E+04  d E =-.106781E+04  mag=    -0.0004
   3 F= -.10678451E+04 E0= -.10678451E+04  d E =-.106785E+04  mag=     0.0001
   4 F= -.10678605E+04 E0= -.10678605E+04  d E =-.106786E+04  mag=     0.0000
   5 F= -.10678679E+04 E0= -.10678679E+04  d E =-.106787E+04  mag=    -0.0000
   6 F= -.10678712E+04 E0= -.10678712E+04  d E =-.106787E+04  mag=     0.0002
   7 F= -.10678690E+04 E0= -.10678690E+04  d E =-.106787E+04  mag=     0.0001
   8 F= -.10678726E+04 E0= -.10678726E+04  d E =-.106787E+04  mag=    -0.0001
   9 F= -.10678647E+04 E0= -.10678647E+04  d E =-.106786E+04  mag=     0.0001
  10 F= -.10678729E+04 E0= -.10678729E+04  d E =-.106787E+04  mag=     0.0000
  11 F= -.10678734E+04 E0= -.10678734E+04  d E =-.106787E+04  mag=     0.0000
  12 F= -.10678734E+04 E0= -.10678734E+04  d E =-.106787E+04  mag=    -0.0000
   1 F= -.10678733E+04 E0= -.10678733E+04  d E =-.195195E-11  mag=    -0.0000

       N       E                     dE             d eps       ncg     rms          rms(c)
...
DAV:   5    -0.106787661644E+04   -0.68900E-03   -0.39068E-02  1530   0.373E-01    0.415E-01
DAV:   6    -0.106787582404E+04    0.79240E-03   -0.23674E-03  1545   0.135E-01    0.269E-01
DAV:   7    -0.106787473918E+04    0.10849E-02   -0.45750E-04   765   0.772E-02    0.197E-01
DAV:   8    -0.106787337881E+04    0.13604E-02   -0.34345E-03  1410   0.160E-01    0.865E-02
DAV:   9    -0.106787334063E+04    0.38175E-04   -0.19938E-03  1230   0.884E-02    0.110E-01
DAV:  10    -0.106787329113E+04    0.49500E-04   -0.23151E-04   660   0.380E-02
   1 F= -.10678733E+04 E0= -.10678733E+04  d E =-.195195E-11  mag=    -0.0000

  free  energy   TOTEN  =     -1067.87329113 eV
  energy  without entropy=    -1067.87329113  energy(sigma->0) =    -1067.87329113
```

At this charge every ion could keep its nominal one. It started from the perfect crystal's positions, slightly shaken. In 14 steps F fell by 0.34 eV, E0 ended at −1067.8733 eV, and the largest force ended at 0.034 eV/Å. The cell's moment is 0.00 μB, against 0.00 without the defect. The relaxation and the second sampling of k took 19 min of wall time on 60 CPU cores.

Its atoms are Li 1 to 16, Fe 17 to 24, Br 25 to 80, Nb 81 and Sn 82 to 84. These are the relaxed atoms nearest to the defect, and any others that moved far, with the moments that VASP found in their spheres.

| Atom | From the defect (Å) | Offset x, y, z (Å) | Moved (Å) | Moment (μB) |
|---|---|---|---|---|
| Nb81 (the defect's) | 0.00 | 0.00 0.00 0.00 | 0.01 | 0.00 |
| Br61 | 2.54 | 2.05 1.28 0.78 | 0.08 | 0.00 |
| Br58 | 2.54 | −2.05 −1.28 −0.79 | 0.08 | 0.00 |
| Br63 | 2.55 | −1.01 0.32 2.32 | 0.09 | 0.00 |
| Br60 | 2.55 | 1.04 −2.21 0.72 | 0.09 | 0.00 |
| Br59 | 2.55 | −1.03 2.22 −0.73 | 0.09 | 0.00 |
| Br56 | 2.55 | 1.01 −0.32 −2.32 | 0.10 | 0.00 |
| Li11 | 3.91 | −3.35 −1.05 1.73 | 0.12 | 0.00 |
| Li12 | 3.92 | 0.00 −2.07 3.33 | 0.11 | 0.00 |
| Li10 | 3.92 | 3.36 1.06 −1.74 | 0.12 | 0.00 |
| Li2 | 3.93 | −3.36 1.08 −1.73 | 0.12 | 0.00 |
| Li3 | 3.93 | 3.36 −1.08 1.72 | 0.12 | 0.00 |
| Li9 | 3.93 | 0.00 2.08 −3.34 | 0.11 | 0.00 |
| Br33 | 4.61 | −4.36 1.28 0.77 | 0.05 | 0.00 |

VASP's levels round the last filled one were these, in eV.

```
 spin component 1
 k-point     1 :       0.2300   -0.2300    0.3330
  band No.  band energies     occupation
    257      -0.1059      1.00000
    258      -0.0872      1.00000
    259      -0.0797      1.00000
    260      -0.0473      1.00000
    261      -0.0348      1.00000
    262       0.0075      1.00000
    263       1.5155      0.00000
    264       1.5388      0.00000
    265       1.5610      0.00000
    266       1.8349      0.00000
    267       1.8618      0.00000
    268       1.8854      0.00000
 spin component 2
 k-point     1 :       0.2300   -0.2300    0.3330
  band No.  band energies     occupation
    257      -0.1053      1.00000
    258      -0.0869      1.00000
    259      -0.0800      1.00000
    260      -0.0474      1.00000
    261      -0.0350      1.00000
    262       0.0073      1.00000
    263       1.5153      0.00000
    264       1.5388      0.00000
    265       1.5609      0.00000
    266       1.8303      0.00000
    267       1.8571      0.00000
    268       1.8806      0.00000
```

The mean potential at the atoms differs from the perfect cell's so that +0.072 eV is added to each, and the perfect cell's highest filled level, 0.039 eV, is taken away. The shares are from VASP's projections on the atoms.

| Spin | Band | Level (eV) | Filling | Atoms spanned | Largest shares |
|---|---|---|---|---|---|
| up | 262 | 0.04 | 1.00 | 33.7 | Br51 8%, Br40 7%, Br48 5% |
| up | 263 | 1.55 | 0.00 | 1.7 | Nb81 76%, Br63 4%, Br56 4% |
| up | 264 | 1.57 | 0.00 | 1.7 | Nb81 77%, Br58 4%, Br61 4% |
| up | 265 | 1.59 | 0.00 | 1.7 | Nb81 77%, Br58 4%, Br61 4% |
| down | 262 | 0.04 | 1.00 | 34.2 | Br51 8%, Br40 7%, Br48 5% |
| down | 263 | 1.55 | 0.00 | 1.7 | Nb81 76%, Br56 4%, Br63 4% |
| down | 264 | 1.57 | 0.00 | 1.7 | Nb81 77%, Br61 4%, Br58 4% |
| down | 265 | 1.59 | 0.00 | 1.6 | Nb81 77%, Br58 4%, Br61 4% |

VASP's potentials at the atoms were these, in eV.

```
       1 -30.0522       2 -30.0645       3 -30.0637       4 -30.0554       5 -29.9564
       6 -29.7662       7 -29.7583       8 -29.9506       9 -30.2137      10 -30.0545
      11 -30.0598      12 -30.2196      13 -29.9673      14 -29.7678      15 -29.7674
      16 -29.9607      17 -56.0559      18 -56.0516      19 -55.9802      20 -55.9858
      21 -56.0470      22 -56.0435      23 -55.9903      24 -55.9945      25 -68.9157
      26 -68.5389      27 -68.9080      28 -68.7548      29 -68.4893      30 -68.7764
      31 -68.7422      32 -68.7420      33 -68.7753      34 -68.4919      35 -68.7508
      36 -68.9046      37 -68.5495      38 -68.9138      39 -68.9004      40 -68.4226
      41 -68.8894      42 -68.5506      43 -68.4314      44 -68.5391      45 -68.5490
      46 -68.5449      47 -68.5374      48 -68.4281      49 -68.5488      50 -68.8896
      51 -68.4159      52 -68.8997      53 -68.9111      54 -68.5033      55 -68.9119
      56 -69.2448      57 -68.5118      58 -69.2422      59 -69.2313      60 -69.2464
      61 -69.2191      62 -68.5146      63 -69.2757      64 -68.9053      65 -68.4990
      66 -68.9076      67 -68.8865      68 -68.4254      69 -68.8975      70 -68.5796
      71 -68.4550      72 -68.5772      73 -68.5933      74 -68.5857      75 -68.5758
      76 -68.4498      77 -68.5788      78 -68.9055      79 -68.4215      80 -68.8950
      81 -46.6645      82-111.9949      83-111.7912      84-111.8252
```

The point-charge model gives +0.206 eV for the images. Beyond 5.90 Å the 59 far atoms' potentials differ from the model's by +0.073 V, with a scatter of 0.028 V. So E_corr = 0.206 − (+1)(0.073) = +0.133 eV.

E_defect − E_perfect = −1067.8733 − (−1065.0912) = −2.782 eV.

With the second sampling of k the same atoms gave this.

```
   1 F= -.10679208E+04 E0= -.10679208E+04  d E =-.548901E-14  mag=     0.0000
```

There the difference is −1067.9208 − (−1065.1392) = −2.782 eV. The error bar is √(0.001² + 0.028² + 0.001²), which is rounded to 0.03 eV.

Against the pure elements, with E_F = 0, E_f = −2.782 + (0.133) + (−24.336) − (−24.534) + (+1)(0.099) = −2.35 ± 0.03 eV. It becomes −2.35 + (−3.93) − (−5.93) = −0.35 eV when Br-rich and −2.35 + (−2.79) − (−4.50) = −0.64 eV when Br-poor.

##### Charge 0

VASP printed this energy after each step of the relaxation, in eV, and then these last iterations.

```
   1 F= -.10660945E+04 E0= -.10660945E+04  d E =-.443422E-11  mag=    -1.0040
   1 F= -.10662448E+04 E0= -.10662448E+04  d E =-.258733E-06  mag=     1.0000
   1 F= -.10662505E+04 E0= -.10662505E+04  d E =-.318126E-06  mag=     1.0000
   1 F= -.10664453E+04 E0= -.10664453E+04  d E =-.106645E+04  mag=     1.0000
   2 F= -.10665265E+04 E0= -.10665265E+04  d E =-.106653E+04  mag=     1.0000
   3 F= -.10665435E+04 E0= -.10665435E+04  d E =-.106654E+04  mag=     1.0000
   4 F= -.10665588E+04 E0= -.10665588E+04  d E =-.106656E+04  mag=     1.0000
   5 F= -.10665650E+04 E0= -.10665650E+04  d E =-.106656E+04  mag=     1.0000
   6 F= -.10665667E+04 E0= -.10665667E+04  d E =-.106657E+04  mag=     1.0000
   7 F= -.10665688E+04 E0= -.10665688E+04  d E =-.106657E+04  mag=     1.0000
   1 F= -.10665689E+04 E0= -.10665689E+04  d E =-.117716E-38  mag=     1.0000

       N       E                     dE             d eps       ncg     rms          rms(c)
DAV:   1    -0.106656889323E+04   -0.10666E+04   -0.36419E-04   664   0.488E-02    0.562E-02
DAV:   2    -0.106656890032E+04   -0.70919E-05   -0.96664E-05   640   0.392E-02    0.264E-02
DAV:   3    -0.106656890438E+04   -0.40525E-05   -0.40272E-05   600   0.191E-02    0.307E-02
DAV:   4    -0.106656890721E+04   -0.28362E-05   -0.27763E-05   600   0.201E-02
   1 F= -.10665689E+04 E0= -.10665689E+04  d E =-.117716E-38  mag=     1.0000

  free  energy   TOTEN  =     -1066.56890721 eV
  energy  without entropy=    -1066.56890721  energy(sigma->0) =    -1066.56890721
```

It has 1 electron more than the nominal charges would give. It started from PET-MAD's structure, with the bonds round one or two ions bent to hold the extra charge, slightly shaken. In 11 steps F fell by 0.47 eV, E0 ended at −1066.5689 eV, and the largest force ended at 0.037 eV/Å. The cell's moment is 1.00 μB, against 0.00 without the defect. The last 9 of those steps, a run of their own, and the second sampling of k took 164 min of wall time on 16 CPU cores.

Its atoms are Li 1 to 16, Fe 17 to 24, Br 25 to 80, Nb 81 and Sn 82 to 84. These are the relaxed atoms nearest to the defect, and any others that moved far, with the moments that VASP found in their spheres.

| Atom | From the defect (Å) | Offset x, y, z (Å) | Moved (Å) | Moment (μB) |
|---|---|---|---|---|
| Nb81 (the defect's) | 0.00 | 0.00 0.00 0.00 | 0.03 | 0.01 |
| Br59 | 2.52 | −1.02 2.19 −0.70 | 0.11 | 0.00 |
| Br58 | 2.53 | −2.03 −1.30 −0.76 | 0.11 | 0.00 |
| Br56 | 2.53 | 1.02 −0.36 −2.29 | 0.12 | 0.00 |
| Br61 | 2.54 | 2.06 1.25 0.80 | 0.07 | 0.00 |
| Br63 | 2.56 | −1.00 0.29 2.34 | 0.07 | 0.00 |
| Br60 | 2.58 | 1.04 −2.23 0.76 | 0.07 | 0.00 |
| Li11 | 3.90 | −3.34 −1.06 1.72 | 0.10 | 0.00 |
| Li12 | 3.91 | 0.01 −2.08 3.31 | 0.09 | 0.00 |
| Li3 | 3.92 | 3.35 −1.10 1.72 | 0.11 | 0.00 |
| Li10 | 3.92 | 3.35 1.03 −1.75 | 0.13 | 0.00 |
| Li9 | 3.99 | −0.05 2.05 −3.42 | 0.19 | 0.00 |
| Li2 | 4.00 | −3.37 1.12 −1.84 | 0.22 | 0.00 |
| Br33 | 4.59 | −4.35 1.24 0.76 | 0.06 | 0.00 |
| Fe18 | 6.51 | −3.27 2.96 −4.79 | 0.04 | −3.68 |

VASP's levels round the last filled one were these, in eV.

```
 spin component 1
 k-point     1 :       0.2300   -0.2300    0.3330
  band No.  band energies     occupation
    258      -0.0420      1.00000
    259      -0.0075      1.00000
    260       0.0079      1.00000
    261       0.0515      1.00000
    262       0.0884      1.00000
    263       1.1282      1.00000
    264       1.5413      0.00000
    265       1.5671      0.00000
    266       1.5855      0.00000
    267       1.9895      0.00000
    268       2.0006      0.00000
    269       2.0339      0.00000
 spin component 2
 k-point     1 :       0.2300   -0.2300    0.3330
  band No.  band energies     occupation
    257       0.0002      1.00000
    258       0.0250      1.00000
    259       0.0371      1.00000
    260       0.0549      1.00000
    261       0.3884      1.00000
    262       0.4831      1.00000
    263       1.5464      0.00000
    264       1.5584      0.00000
    265       1.5873      0.00000
    266       1.7247      0.00000
    267       1.7478      0.00000
    268       1.7703      0.00000
```

The mean potential at the atoms differs from the perfect cell's so that +0.029 eV is added to each, and the perfect cell's highest filled level, 0.039 eV, is taken away. The shares are from VASP's projections on the atoms.

| Spin | Band | Level (eV) | Filling | Atoms spanned | Largest shares |
|---|---|---|---|---|---|
| up | 263 | 1.12 | 1.00 | 1.3 | Fe18 88%, Br26 4% |
| up | 264 | 1.53 | 0.00 | 1.7 | Nb81 76%, Br59 5%, Br56 5% |
| up | 265 | 1.56 | 0.00 | 1.6 | Nb81 78%, Br58 5%, Br61 4% |
| up | 266 | 1.58 | 0.00 | 1.6 | Nb81 78%, Br59 5%, Br58 5% |
| down | 261 | 0.38 | 1.00 | 6.5 | Fe18 22%, Br69 18%, Br29 18% |
| down | 262 | 0.47 | 1.00 | 5.8 | Br26 29%, Fe18 23%, Br39 14% |
| down | 263 | 1.54 | 0.00 | 1.9 | Nb81 72%, Br56 4%, Br59 4% |
| down | 264 | 1.55 | 0.00 | 1.8 | Nb81 75%, Br61 4%, Br56 4% |
| down | 265 | 1.58 | 0.00 | 1.7 | Nb81 75%, Br59 5%, Br58 4% |
| down | 266 | 1.71 | 0.00 | 5.7 | Fe17 23%, Fe21 22%, Fe24 20% |

The extra carrier sits on Fe18, 6.5 Å away, so this state is a polaron at a distance from the defect, and a nearer ion might bind it more strongly.

E_defect − E_perfect = −1066.5689 − (−1065.0912) = −1.478 eV.

With the second sampling of k the same atoms gave this.

```
   1 F= -.10666121E+04 E0= -.10666121E+04  d E =-.362342E-13  mag=     1.0000
```

There the difference is −1066.6121 − (−1065.1392) = −1.473 eV. The error bar is √(0.005² + 0.001²), which is rounded to 0.01 eV.

Against the pure elements, with E_F = 0, E_f = −1.478 + (−24.336) − (−24.534) = −1.28 ± 0.01 eV. It becomes −1.28 + (−3.93) − (−5.93) = 0.72 eV when Br-rich and −1.28 + (−2.79) − (−4.50) = 0.44 eV when Br-poor.

##### Charge −1

VASP printed this energy after each step of the relaxation, in eV, and then these last iterations.

```
   1 F= -.10651124E+04 E0= -.10651121E+04  d E =-.537956E-03  mag=    -0.0000
   1 F= -.10652808E+04 E0= -.10652808E+04  d E =-.106528E+04  mag=    -0.0000
   2 F= -.10653028E+04 E0= -.10653028E+04  d E =-.106530E+04  mag=    -0.0000
   3 F= -.10653312E+04 E0= -.10653312E+04  d E =-.106533E+04  mag=    -0.0000
   4 F= -.10653397E+04 E0= -.10653397E+04  d E =-.106534E+04  mag=    -0.0000
   5 F= -.10653436E+04 E0= -.10653436E+04  d E =-.106534E+04  mag=    -0.0000
   6 F= -.10653454E+04 E0= -.10653454E+04  d E =-.106535E+04  mag=    -0.0000
   7 F= -.10653467E+04 E0= -.10653467E+04  d E =-.106535E+04  mag=    -0.0000
   8 F= -.10653469E+04 E0= -.10653469E+04  d E =-.106535E+04  mag=    -0.0000
   1 F= -.10653470E+04 E0= -.10653470E+04  d E =-.190031E-16  mag=    -0.0000

       N       E                     dE             d eps       ncg     rms          rms(c)
DAV:   1    -0.106534703449E+04   -0.10653E+04   -0.31426E-04   720   0.308E-02    0.320E-02
DAV:   2    -0.106534703759E+04   -0.31048E-05   -0.32972E-05   630   0.204E-02    0.220E-02
DAV:   3    -0.106534704196E+04   -0.43682E-05   -0.13023E-05   645   0.979E-03    0.229E-02
DAV:   4    -0.106534703890E+04    0.30629E-05   -0.44571E-06   615   0.848E-03
   1 F= -.10653470E+04 E0= -.10653470E+04  d E =-.190031E-16  mag=    -0.0000

  free  energy   TOTEN  =     -1065.34703890 eV
  energy  without entropy=    -1065.34703890  energy(sigma->0) =    -1065.34703890
```

It has 2 electrons more than the nominal charges would give. It started from the neutral state's atoms. In 10 steps F fell by 0.23 eV, E0 ended at −1065.3470 eV, and the largest force ended at 0.025 eV/Å. The cell's moment is 0.00 μB, against 0.00 without the defect. The relaxation and the second sampling of k took 82 min of wall time on 60 CPU cores.

Its atoms are Li 1 to 16, Fe 17 to 24, Br 25 to 80, Nb 81 and Sn 82 to 84. These are the relaxed atoms nearest to the defect, and any others that moved far, with the moments that VASP found in their spheres.

| Atom | From the defect (Å) | Offset x, y, z (Å) | Moved (Å) | Moment (μB) |
|---|---|---|---|---|
| Nb81 (the defect's) | 0.00 | 0.00 0.00 0.00 | 0.01 | 0.01 |
| Br58 | 2.52 | −2.02 −1.28 −0.78 | 0.10 | 0.00 |
| Br59 | 2.54 | −1.01 2.21 −0.72 | 0.10 | 0.00 |
| Br63 | 2.54 | −0.99 0.32 2.32 | 0.10 | 0.00 |
| Br56 | 2.55 | 1.04 −0.32 −2.31 | 0.10 | 0.00 |
| Br60 | 2.56 | 1.06 −2.21 0.74 | 0.08 | 0.00 |
| Br61 | 2.56 | 2.08 1.27 0.77 | 0.06 | 0.00 |
| Li10 | 3.92 | 3.35 1.05 −1.75 | 0.12 | 0.00 |
| Li3 | 3.93 | 3.36 −1.09 1.72 | 0.12 | 0.00 |
| Li11 | 3.97 | −3.35 −1.11 1.81 | 0.19 | 0.00 |
| Li12 | 3.97 | −0.05 −2.12 3.36 | 0.17 | 0.00 |
| Li9 | 3.98 | −0.05 2.06 −3.41 | 0.18 | 0.00 |
| Li2 | 3.99 | −3.36 1.12 −1.84 | 0.21 | 0.00 |
| Br33 | 4.58 | −4.34 1.25 0.74 | 0.08 | 0.00 |
| Fe21 | 6.51 | −3.25 −2.96 4.80 | 0.04 | 3.68 |

VASP's levels round the last filled one were these, in eV.

```
 spin component 1
 k-point     1 :       0.2300   -0.2300    0.3330
  band No.  band energies     occupation
    258      -0.0234      1.00000
    259       0.0098      1.00000
    260       0.0371      1.00000
    261       0.3131      1.00000
    262       0.4163      1.00000
    263       1.0071      1.00000
    264       1.5232      0.00000
    265       1.5488      0.00000
    266       1.5568      0.00000
    267       1.8687      0.00000
    268       1.8803      0.00000
    269       1.9143      0.00000
 spin component 2
 k-point     1 :       0.2300   -0.2300    0.3330
  band No.  band energies     occupation
    258      -0.0241      1.00000
    259       0.0102      1.00000
    260       0.0563      1.00000
    261       0.2670      1.00000
    262       0.4128      1.00000
    263       1.0475      1.00000
    264       1.5286      0.00000
    265       1.5499      0.00000
    266       1.5596      0.00000
    267       1.8701      0.00000
    268       1.8801      0.00000
    269       1.9240      0.00000
```

The mean potential at the atoms differs from the perfect cell's so that −0.015 eV is added to each, and the perfect cell's highest filled level, 0.039 eV, is taken away. The shares are from VASP's projections on the atoms.

| Spin | Band | Level (eV) | Filling | Atoms spanned | Largest shares |
|---|---|---|---|---|---|
| up | 261 | 0.26 | 1.00 | 6.6 | Fe21 24%, Br25 20%, Br50 18% |
| up | 262 | 0.36 | 1.00 | 5.6 | Br65 29%, Fe21 22%, Br62 17% |
| up | 263 | 0.95 | 1.00 | 1.3 | Fe18 87%, Br26 5% |
| up | 264 | 1.47 | 0.00 | 1.7 | Nb81 77%, Br59 4%, Br60 4% |
| up | 265 | 1.49 | 0.00 | 1.7 | Nb81 77%, Br58 5%, Br61 4% |
| up | 266 | 1.50 | 0.00 | 1.6 | Nb81 78%, Br58 5%, Br59 4% |
| down | 261 | 0.21 | 1.00 | 7.1 | Fe18 21%, Br29 20%, Br66 16% |
| down | 262 | 0.36 | 1.00 | 5.6 | Br26 30%, Fe18 24%, Br39 14% |
| down | 263 | 0.99 | 1.00 | 1.3 | Fe21 88%, Br65 3% |
| down | 264 | 1.47 | 0.00 | 1.7 | Nb81 76%, Br56 4%, Br63 4% |
| down | 265 | 1.50 | 0.00 | 1.7 | Nb81 77%, Br58 5%, Br61 4% |
| down | 266 | 1.51 | 0.00 | 1.7 | Nb81 77%, Br59 4%, Br58 4% |

An extra carrier sits on Fe21, 6.5 Å away, so this state is a polaron at a distance from the defect, and a nearer ion might bind it more strongly.

VASP's potentials at the atoms were these, in eV.

```
       1 -30.0113       2 -29.8924       3 -30.1256       4 -29.9586       5 -30.0357
       6 -29.9167       7 -29.9204       8 -29.9872       9 -30.0294      10 -30.1247
      11 -29.8718      12 -30.0815      13 -29.9885      14 -29.9148      15 -29.9262
      16 -30.0500      17 -56.0720      18 -53.1601      19 -55.9956      20 -55.9510
      21 -53.1285      22 -56.0638      23 -55.9322      24 -55.9529      25 -68.5344
      26 -67.8479      27 -68.6652      28 -68.8168      29 -68.0204      30 -68.8545
      31 -68.8155      32 -68.8068      33 -68.8226      34 -68.5351      35 -68.8140
      36 -68.8666      37 -68.5689      38 -68.9340      39 -68.6294      40 -68.3731
      41 -68.9227      42 -68.7172      43 -68.4631      44 -68.7169      45 -68.7205
      46 -68.7121      47 -68.7130      48 -68.4084      49 -68.7175      50 -68.5262
      51 -68.4824      52 -68.8808      53 -68.9246      54 -68.5278      55 -68.8786
      56 -69.2575      57 -68.5640      58 -69.3240      59 -69.3111      60 -69.2361
      61 -69.2125      62 -67.9453      63 -69.2981      64 -68.7393      65 -67.8514
      66 -68.5451      67 -68.8960      68 -68.4583      69 -68.5521      70 -68.7428
      71 -68.4016      72 -68.7522      73 -68.7488      74 -68.7628      75 -68.7500
      76 -68.4909      77 -68.7436      78 -68.9351      79 -68.3591      80 -68.6704
      81 -46.6278      82-112.0909      83-111.9914      84-112.0229
```

Fe21, 6.5 Å away, lies 2.8 V from the far atoms' median, and its moment has gone from 4.03 to 3.68 μB, so it holds a carrier. So the alignment leaves out Br25, Br27, Br50, Fe21, Br65 and Br80. Fe18, 6.5 Å away, lies 2.8 V from the far atoms' median, and its moment has gone from −4.03 to −3.68 μB, so it holds a carrier. So the alignment leaves out Fe18, Br29, Br39, Br66 and Br69.

The point-charge model gives +0.206 eV for the images. Beyond 5.90 Å the 48 remaining far atoms' potentials differ from the model's by −0.013 V, with a scatter of 0.107 V. So E_corr = 0.206 − (−1)(−0.013) = +0.194 eV.

E_defect − E_perfect = −1065.3470 − (−1065.0912) = −0.256 eV.

With the second sampling of k the same atoms gave this.

```
   1 F= -.10653903E+04 E0= -.10653903E+04  d E =-.143760E-12  mag=    -0.0000
```

There the difference is −1065.3903 − (−1065.1392) = −0.251 eV. The error bar is √(0.005² + 0.107² + 0.001²), which is rounded to 0.11 eV.

Against the pure elements, with E_F = 0, E_f = −0.256 + (0.194) + (−24.336) − (−24.534) + (−1)(0.099) = 0.04 ± 0.11 eV. It becomes 0.04 + (−3.93) − (−5.93) = 2.04 eV when Br-rich and 0.04 + (−2.79) − (−4.50) = 1.75 eV when Br-poor.

##### Its transition levels

Its lowest states cross where E_F = (−1.28 − (−2.35))/1 = 1.07 eV, from +1 to 0 and E_F = (0.04 − (−1.28))/1 = 1.32 eV, from 0 to −1.

#### The Sc-on-Sn substitute, on site Sn1

##### Charge 0

VASP printed this energy after each step of the relaxation, in eV, and then these last iterations.

```
   1 F= -.10539292E+04 E0= -.10539265E+04  d E =-.543296E-02  mag=    -0.9729
   1 F= -.10546891E+04 E0= -.10546862E+04  d E =-.105469E+04  mag=     0.9373
   2 F= -.10547460E+04 E0= -.10547434E+04  d E =-.105475E+04  mag=     0.9896
   3 F= -.10547685E+04 E0= -.10547663E+04  d E =-.105477E+04  mag=     0.9779
   4 F= -.10547800E+04 E0= -.10547783E+04  d E =-.105478E+04  mag=     0.9854
   5 F= -.10547859E+04 E0= -.10547849E+04  d E =-.105479E+04  mag=     0.9936
   6 F= -.10547867E+04 E0= -.10547860E+04  d E =-.105479E+04  mag=     0.9945
   7 F= -.10547917E+04 E0= -.10547908E+04  d E =-.105479E+04  mag=     0.9949
   8 F= -.10547923E+04 E0= -.10547912E+04  d E =-.105479E+04  mag=     0.9949
   9 F= -.10547915E+04 E0= -.10547904E+04  d E =-.105479E+04  mag=     0.9955
  10 F= -.10547907E+04 E0= -.10547896E+04  d E =-.105479E+04  mag=     0.9987
  11 F= -.10547927E+04 E0= -.10547918E+04  d E =-.105479E+04  mag=     0.9956
  12 F= -.10547940E+04 E0= -.10547931E+04  d E =-.105479E+04  mag=     0.9956
  13 F= -.10547950E+04 E0= -.10547940E+04  d E =-.105479E+04  mag=     0.9960
  14 F= -.10547947E+04 E0= -.10547937E+04  d E =-.105479E+04  mag=     0.9942
   1 F= -.10547953E+04 E0= -.10547943E+04  d E =-.193428E-02  mag=     0.9946

       N       E                     dE             d eps       ncg     rms          rms(c)
...
DAV:   2    -0.105484113865E+04    0.25064E-01   -0.15159E-01  1245   0.987E-01    0.143E+00
DAV:   3    -0.105480368759E+04    0.37451E-01   -0.60790E-02  1425   0.619E-01    0.709E-01
DAV:   4    -0.105479640887E+04    0.72787E-02   -0.54183E-02  1485   0.438E-01    0.408E-01
DAV:   5    -0.105479599927E+04    0.40961E-03   -0.82923E-03  1455   0.190E-01    0.330E-01
DAV:   6    -0.105479536516E+04    0.63411E-03   -0.39973E-03  1275   0.128E-01    0.142E-01
DAV:   7    -0.105479525270E+04    0.11246E-03   -0.80677E-04  1020   0.703E-02
   1 F= -.10547953E+04 E0= -.10547943E+04  d E =-.193428E-02  mag=     0.9946

  free  energy   TOTEN  =     -1054.79525270 eV
  energy  without entropy=    -1054.79331842  energy(sigma->0) =    -1054.79428556
```

It started from PET-MAD's structure, with the bonds round one or two ions bent to hold the extra charge, slightly shaken. In 16 steps F fell by 0.87 eV, E0 ended at −1054.7943 eV, and the largest force ended at 0.042 eV/Å. The cell's moment is 0.99 μB, against 0.00 without the defect. The relaxation and the second sampling of k took 14 min of wall time on 60 CPU cores.

Its atoms are Li 1 to 16, Sc 17, Fe 18 to 25, Br 26 to 81 and Sn 82 to 84. These are the relaxed atoms nearest to the defect, and any others that moved far, with the moments that VASP found in their spheres.

| Atom | From the defect (Å) | Offset x, y, z (Å) | Moved (Å) | Moment (μB) |
|---|---|---|---|---|
| Sc17 (the defect's) | 0.00 | 0.00 0.00 0.00 | 0.01 | −0.01 |
| Br59 | 2.63 | −2.15 −1.30 −0.80 | 0.02 | 0.06 |
| Br62 | 2.64 | 2.14 1.31 0.81 | 0.02 | 0.05 |
| Br61 | 2.65 | 1.07 −2.28 0.81 | 0.03 | 0.06 |
| Br60 | 2.65 | −1.07 2.28 −0.82 | 0.04 | 0.06 |
| Br57 | 2.65 | 1.05 −0.28 −2.42 | 0.03 | 0.06 |
| Br64 | 2.65 | −1.04 0.30 2.42 | 0.03 | 0.06 |
| Li11 | 3.72 | −3.18 −1.02 1.63 | 0.09 | 0.00 |
| Li3 | 3.72 | 3.19 −0.97 1.66 | 0.09 | 0.00 |
| Li10 | 3.73 | 3.18 1.04 −1.64 | 0.08 | 0.00 |
| Li12 | 3.75 | 0.01 −1.96 3.19 | 0.07 | 0.00 |
| Li2 | 3.75 | −3.20 1.01 −1.66 | 0.07 | 0.00 |
| Li9 | 3.77 | 0.00 2.00 −3.20 | 0.05 | 0.00 |
| Br31 | 4.64 | 4.39 −1.29 −0.79 | 0.01 | 0.03 |

VASP's levels round the last filled one were these, in eV.

```
 spin component 1
 k-point     1 :       0.2300   -0.2300    0.3330
  band No.  band energies     occupation
    258      -0.1308      1.00000
    259      -0.1230      1.00000
    260      -0.1056      1.00000
    261      -0.0918      1.00000
    262      -0.0352      0.99999
    263      -0.0140      0.99723
    264       1.7589      0.00000
    265       1.7925      0.00000
    266       1.8113      0.00000
    267       1.8337      0.00000
    268       1.8457      0.00000
    269       1.8613      0.00000
 spin component 2
 k-point     1 :       0.2300   -0.2300    0.3330
  band No.  band energies     occupation
    257      -0.1239      1.00000
    258      -0.0985      1.00000
    259      -0.0909      1.00000
    260      -0.0738      1.00000
    261      -0.0559      1.00000
    262      -0.0021      0.97346
    263       0.0520      0.02932
    264       1.7444      0.00000
    265       1.7779      0.00000
    266       1.7954      0.00000
    267       1.8185      0.00000
    268       1.8300      0.00000
```

The mean potential at the atoms differs from the perfect cell's so that +0.071 eV is added to each, and the perfect cell's highest filled level, 0.039 eV, is taken away. The shares are from VASP's projections on the atoms.

| Spin | Band | Level (eV) | Filling | Atoms spanned | Largest shares |
|---|---|---|---|---|---|
| up | 263 | 0.02 | 1.00 | 35.1 | Br61 8%, Br62 6%, Br64 5% |
| up | 264 | 1.79 | 0.00 | 5.2 | Fe24 25%, Fe23 22%, Fe19 21% |
| down | 262 | 0.03 | 0.97 | 27.2 | Br62 9%, Br59 7%, Br64 7% |
| down | 263 | 0.08 | 0.03 | 24.2 | Br60 8%, Br57 8%, Br64 7% |

The orbital that holds the hole, or part of it, spans 24.2 atoms and lies near the valence band's edge, so the hole has gone to the band. From this start the defect doesn't localise that carrier, so this isn't counted as a charge state of its own. The carrier is taken as free, which leaves out any weaker binding.

##### Charge −1

VASP printed this energy after each step of the relaxation, in eV, and then these last iterations.

```
   1 F= -.10545196E+04 E0= -.10545196E+04  d E =-.149295E-36  mag=     0.0000
   1 F= -.10546161E+04 E0= -.10546161E+04  d E =-.105462E+04  mag=     0.0000
   2 F= -.10546688E+04 E0= -.10546688E+04  d E =-.105467E+04  mag=    -0.0000
   3 F= -.10546983E+04 E0= -.10546983E+04  d E =-.105470E+04  mag=    -0.0000
   4 F= -.10547041E+04 E0= -.10547041E+04  d E =-.105470E+04  mag=    -0.0000
   5 F= -.10547082E+04 E0= -.10547082E+04  d E =-.105471E+04  mag=     0.0000
   6 F= -.10547081E+04 E0= -.10547081E+04  d E =-.105471E+04  mag=    -0.0000
   7 F= -.10547081E+04 E0= -.10547081E+04  d E =-.105471E+04  mag=    -0.0000
   8 F= -.10547073E+04 E0= -.10547073E+04  d E =-.105471E+04  mag=     0.0000
   9 F= -.10547092E+04 E0= -.10547092E+04  d E =-.105471E+04  mag=    -0.0000
  10 F= -.10547083E+04 E0= -.10547083E+04  d E =-.105471E+04  mag=    -0.0000
  11 F= -.10547099E+04 E0= -.10547099E+04  d E =-.105471E+04  mag=    -0.0000
  12 F= -.10547093E+04 E0= -.10547093E+04  d E =-.105471E+04  mag=     0.0000
   1 F= -.10547101E+04 E0= -.10547101E+04  d E =-.566876E-44  mag=     0.0000

       N       E                     dE             d eps       ncg     rms          rms(c)
DAV:   1    -0.105474918933E+04   -0.10547E+04   -0.12265E+00  1170   0.216E+00    0.235E+00
DAV:   2    -0.105473570367E+04    0.13486E-01   -0.90847E-02  1215   0.758E-01    0.121E+00
DAV:   3    -0.105471587689E+04    0.19827E-01   -0.30238E-02  1260   0.393E-01    0.585E-01
DAV:   4    -0.105471038404E+04    0.54929E-02   -0.25719E-02  1290   0.295E-01    0.259E-01
DAV:   5    -0.105471013682E+04    0.24722E-03   -0.67389E-03  1605   0.164E-01    0.195E-01
DAV:   6    -0.105471007508E+04    0.61739E-04   -0.37158E-04   645   0.669E-02
   1 F= -.10547101E+04 E0= -.10547101E+04  d E =-.566876E-44  mag=     0.0000

  free  energy   TOTEN  =     -1054.71007508 eV
  energy  without entropy=    -1054.71007508  energy(sigma->0) =    -1054.71007508
```

At this charge every ion could keep its nominal one. It started from the perfect crystal's positions, slightly shaken. In 14 steps F fell by 0.19 eV, E0 ended at −1054.7101 eV, and the largest force ended at 0.037 eV/Å. The cell's moment is 0.00 μB, against 0.00 without the defect. The relaxation and the second sampling of k took 15 min of wall time on 60 CPU cores.

Its atoms are Li 1 to 16, Sc 17, Fe 18 to 25, Br 26 to 81 and Sn 82 to 84. These are the relaxed atoms nearest to the defect, and any others that moved far, with the moments that VASP found in their spheres.

| Atom | From the defect (Å) | Offset x, y, z (Å) | Moved (Å) | Moment (μB) |
|---|---|---|---|---|
| Sc17 (the defect's) | 0.00 | 0.00 0.00 0.00 | 0.00 | 0.00 |
| Br59 | 2.64 | −2.14 −1.31 −0.80 | 0.02 | 0.00 |
| Br62 | 2.64 | 2.14 1.32 0.80 | 0.02 | 0.00 |
| Br61 | 2.65 | 1.09 −2.28 0.79 | 0.03 | 0.01 |
| Br60 | 2.65 | −1.09 2.28 −0.79 | 0.03 | −0.01 |
| Br57 | 2.65 | 1.05 −0.29 −2.42 | 0.02 | 0.00 |
| Br64 | 2.65 | −1.06 0.29 2.42 | 0.03 | 0.00 |
| Li12 | 3.67 | 0.01 −1.94 3.11 | 0.14 | 0.00 |
| Li9 | 3.67 | −0.01 1.95 −3.11 | 0.14 | 0.00 |
| Li10 | 3.67 | 3.15 1.00 −1.60 | 0.13 | 0.00 |
| Li11 | 3.68 | −3.16 −1.00 1.60 | 0.13 | 0.00 |
| Li3 | 3.68 | 3.16 −0.97 1.61 | 0.13 | 0.00 |
| Li2 | 3.69 | −3.17 0.97 −1.62 | 0.13 | 0.00 |
| Br31 | 4.67 | 4.41 −1.31 −0.80 | 0.02 | 0.00 |

VASP's levels round the last filled one were these, in eV.

```
 spin component 1
 k-point     1 :       0.2300   -0.2300    0.3330
  band No.  band energies     occupation
    258      -0.0268      1.00000
    259      -0.0008      1.00000
    260       0.0200      1.00000
    261       0.0437      1.00000
    262       0.0835      1.00000
    263       0.1326      1.00000
    264       1.7431      0.00000
    265       1.7778      0.00000
    266       1.7953      0.00000
    267       1.8165      0.00000
    268       1.8322      0.00000
    269       1.8481      0.00000
 spin component 2
 k-point     1 :       0.2300   -0.2300    0.3330
  band No.  band energies     occupation
    258      -0.0271      1.00000
    259       0.0003      1.00000
    260       0.0198      1.00000
    261       0.0442      1.00000
    262       0.0835      1.00000
    263       0.1323      1.00000
    264       1.7415      0.00000
    265       1.7754      0.00000
    266       1.7937      0.00000
    267       1.8144      0.00000
    268       1.8306      0.00000
    269       1.8464      0.00000
```

The mean potential at the atoms differs from the perfect cell's so that +0.051 eV is added to each, and the perfect cell's highest filled level, 0.039 eV, is taken away. The shares are from VASP's projections on the atoms.

| Spin | Band | Level (eV) | Filling | Atoms spanned | Largest shares |
|---|---|---|---|---|---|
| up | 263 | 0.15 | 1.00 | 16.2 | Br62 10%, Br59 10%, Br57 10% |
| up | 264 | 1.76 | 0.00 | 5 | Fe24 28%, Fe20 23%, Fe19 18% |
| down | 263 | 0.14 | 1.00 | 16.2 | Br59 11%, Br62 10%, Br64 10% |
| down | 264 | 1.75 | 0.00 | 5.1 | Fe25 26%, Fe21 24%, Fe22 19% |

VASP's potentials at the atoms were these, in eV.

```
       1 -30.0740       2 -29.7364       3 -29.7305       4 -30.0776       5 -30.1767
       6 -30.0217       7 -30.0134       8 -30.1711       9 -29.8716      10 -29.7341
      11 -29.7504      12 -29.8822      13 -30.1688      14 -30.0313      15 -30.0375
      16 -30.1702      17 -54.0663      18 -56.0555      19 -56.0562      20 -56.1002
      21 -56.1050      22 -56.0677      23 -56.0604      24 -56.1187      25 -56.1164
      26 -68.9929      27 -68.5230      28 -68.9964      29 -68.6571      30 -68.5108
      31 -68.6558      32 -68.6520      33 -68.6555      34 -68.6607      35 -68.5104
      36 -68.6610      37 -69.0034      38 -68.5289      39 -68.9893      40 -69.0161
      41 -68.5861      42 -68.9988      43 -68.8306      44 -68.5583      45 -68.8206
      46 -68.8265      47 -68.8280      48 -68.8216      49 -68.5499      50 -68.8315
      51 -68.9960      52 -68.5804      53 -69.0109      54 -68.9937      55 -68.5161
      56 -68.9816      57 -67.9627      58 -68.5179      59 -67.9161      60 -67.9493
      61 -67.9565      62 -67.9210      63 -68.5331      64 -67.9649      65 -68.9833
      66 -68.5339      67 -68.9966      68 -69.0032      69 -68.5947      70 -68.9838
      71 -68.8068      72 -68.5823      73 -68.7814      74 -68.7830      75 -68.7831
      76 -68.7808      77 -68.5766      78 -68.8104      79 -68.9858      80 -68.5959
      81 -69.0024      82-111.9347      83-112.0980      84-112.0610
```

The point-charge model gives +0.206 eV for the images. Beyond 5.90 Å the 59 far atoms' potentials differ from the model's by +0.063 V, with a scatter of 0.026 V. So E_corr = 0.206 − (−1)(0.063) = +0.269 eV.

E_defect − E_perfect = −1054.7101 − (−1065.0912) = 10.381 eV.

With the second sampling of k the same atoms gave this.

```
   1 F= -.10547597E+04 E0= -.10547597E+04  d E =-.141238E-18  mag=     0.0000
```

There the difference is −1054.7597 − (−1065.1392) = 10.380 eV. The error bar is √(0.002² + 0.026² + 0.001²), which is rounded to 0.03 eV.

Against the pure elements, with E_F = 0, E_f = 10.381 + (0.269) + (−24.336) − (−11.085) + (−1)(0.099) = −2.70 ± 0.03 eV. It becomes −2.70 + (−3.93) − (−7.85) = 1.22 eV when Br-rich and −2.70 + (−2.79) − (−6.99) = 1.50 eV when Br-poor.

##### Its transition levels

Only charge −1 counts as a state of its own, so no level is found.

#### The Mg-on-Fe substitute, on site Fe1

##### Charge +1

VASP printed this energy after each step of the relaxation, in eV, and then these last iterations.

```
   1 F= -.10574117E+04 E0= -.10574042E+04  d E =-.149904E-01  mag=    -4.2212
   1 F= -.10574175E+04 E0= -.10574103E+04  d E =-.105742E+04  mag=    -4.2688
   2 F= -.10574199E+04 E0= -.10574131E+04  d E =-.105742E+04  mag=    -4.3571
   3 F= -.10574211E+04 E0= -.10574147E+04  d E =-.105742E+04  mag=    -4.4675
   4 F= -.10574217E+04 E0= -.10574157E+04  d E =-.105742E+04  mag=    -4.5457
   1 F= -.10574221E+04 E0= -.10574168E+04  d E =-.107031E-01  mag=    -4.6553

       N       E                     dE             d eps       ncg     rms          rms(c)
DAV:   1    -0.105742217093E+04   -0.10574E+04   -0.34364E-04   675   0.403E-02    0.949E-02
DAV:   2    -0.105742215156E+04    0.19366E-04   -0.60177E-05   660   0.327E-02    0.580E-02
DAV:   3    -0.105742214159E+04    0.99726E-05   -0.34665E-05   660   0.187E-02    0.319E-02
DAV:   4    -0.105742214349E+04   -0.18983E-05   -0.26791E-05   660   0.124E-02
   1 F= -.10574221E+04 E0= -.10574168E+04  d E =-.107031E-01  mag=    -4.6553

  free  energy   TOTEN  =     -1057.42214349 eV
  energy  without entropy=    -1057.41144043  energy(sigma->0) =    -1057.41679196
```

It started from the neutral state's atoms. In 6 steps F fell by 0.01 eV, E0 ended at −1057.4168 eV, and the largest force ended at 0.035 eV/Å. The cell's moment is −4.68 μB, against 0.00 without the defect. The relaxation and the second sampling of k took 12 min of wall time on 60 CPU cores.

Its atoms are Li 1 to 16, Mg 17, Fe 18 to 24, Br 25 to 80 and Sn 81 to 84. These are the relaxed atoms nearest to the defect, and any others that moved far, with the moments that VASP found in their spheres.

| Atom | From the defect (Å) | Offset x, y, z (Å) | Moved (Å) | Moment (μB) |
|---|---|---|---|---|
| Mg17 (the defect's) | 0.00 | 0.00 0.00 0.00 | 0.37 | 0.00 |
| Br27 | 2.58 | −1.21 0.41 2.24 | 0.18 | 0.10 |
| Br80 | 2.58 | 1.22 −2.19 0.64 | 0.18 | 0.10 |
| Br62 | 2.64 | 0.86 0.07 −2.50 | 0.30 | 0.34 |
| Br65 | 2.64 | −0.84 2.23 −1.15 | 0.29 | 0.35 |
| Br50 | 2.65 | −2.21 −1.20 −0.83 | 0.13 | 0.09 |
| Br25 | 2.66 | 2.21 1.29 0.71 | 0.13 | 0.08 |
| Li5 | 3.61 | −0.01 −1.88 3.08 | 0.06 | 0.00 |
| Fe24 | 3.71 | −3.27 −0.92 1.48 | 0.02 | 4.01 |
| Fe21 | 3.71 | 3.27 −0.91 1.50 | 0.02 | 4.01 |
| Li4 | 3.91 | −3.26 1.03 −1.90 | 0.12 | 0.00 |
| Li12 | 3.92 | 3.28 1.25 −1.76 | 0.14 | 0.00 |
| Li11 | 4.35 | 0.01 2.31 −3.69 | 0.34 | 0.00 |
| Br43 | 4.42 | 2.29 −0.55 3.74 | 0.05 | 0.11 |

VASP's levels round the last filled one were these, in eV.

```
 spin component 1
 k-point     1 :       0.2300   -0.2300    0.3330
  band No.  band energies     occupation
    253      -0.0885      1.00000
    254      -0.0781      1.00000
    255      -0.0601      1.00000
    256      -0.0483      1.00000
    257      -0.0204      0.99457
    258      -0.0030      0.90638
    259       0.0247      0.26100
    260       1.8288      0.00000
    261       1.8660      0.00000
    262       1.8796      0.00000
    263       1.9060      0.00000
    264       1.9153      0.00000
 spin component 2
 k-point     1 :       0.2300   -0.2300    0.3330
  band No.  band energies     occupation
    258      -0.0881      1.00000
    259      -0.0775      1.00000
    260      -0.0713      1.00000
    261      -0.0510      1.00000
    262      -0.0258      0.99830
    263       0.0016      0.83975
    264       0.5535      0.00000
    265       1.8783      0.00000
    266       1.9036      0.00000
    267       1.9309      0.00000
    268       1.9456      0.00000
    269       1.9749      0.00000
```

The mean potential at the atoms differs from the perfect cell's so that +0.026 eV is added to each, and the perfect cell's highest filled level, 0.039 eV, is taken away. The shares are from VASP's projections on the atoms.

| Spin | Band | Level (eV) | Filling | Atoms spanned | Largest shares |
|---|---|---|---|---|---|
| up | 258 | −0.02 | 0.91 | 27.3 | Br50 8%, Br71 8%, Br40 6% |
| up | 259 | 0.01 | 0.26 | 34.2 | Br40 7%, Br68 6%, Br71 5% |
| down | 263 | −0.01 | 0.84 | 41.1 | Br26 5%, Br37 5%, Br51 4% |
| down | 264 | 0.54 | 0.00 | 2.5 | Br65 45%, Br62 45% |

The orbital that holds the hole, or part of it, spans 41.1 atoms and lies near the valence band's edge, so the hole has gone to the band. From this start the defect doesn't localise that carrier, so this isn't counted as a charge state of its own. The carrier is taken as free, which leaves out any weaker binding.

##### Charge 0

VASP printed this energy after each step of the relaxation, in eV, and then these last iterations.

```
   1 F= -.10564518E+04 E0= -.10564483E+04  d E =-.702811E-02  mag=    -4.0026
   1 F= -.10570388E+04 E0= -.10570348E+04  d E =-.105704E+04  mag=    -5.9976
   2 F= -.10571873E+04 E0= -.10571854E+04  d E =-.105719E+04  mag=    -5.9961
   3 F= -.10572656E+04 E0= -.10572645E+04  d E =-.105727E+04  mag=    -5.9971
   4 F= -.10572953E+04 E0= -.10572948E+04  d E =-.105730E+04  mag=    -5.9976
   5 F= -.10573187E+04 E0= -.10573185E+04  d E =-.105732E+04  mag=    -5.9994
   6 F= -.10573334E+04 E0= -.10573334E+04  d E =-.105733E+04  mag=    -6.0011
   7 F= -.10573389E+04 E0= -.10573389E+04  d E =-.105734E+04  mag=    -6.0014
   8 F= -.10573487E+04 E0= -.10573487E+04  d E =-.105735E+04  mag=    -6.0015
   9 F= -.10573453E+04 E0= -.10573453E+04  d E =-.105735E+04  mag=    -6.0001
  10 F= -.10573650E+04 E0= -.10573650E+04  d E =-.105737E+04  mag=    -5.9998
  11 F= -.10573679E+04 E0= -.10573679E+04  d E =-.105737E+04  mag=    -6.0002
  12 F= -.10573777E+04 E0= -.10573777E+04  d E =-.105738E+04  mag=    -6.0000
  13 F= -.10573781E+04 E0= -.10573781E+04  d E =-.105738E+04  mag=    -6.0004
  14 F= -.10573800E+04 E0= -.10573800E+04  d E =-.105738E+04  mag=    -6.0003
  15 F= -.10573802E+04 E0= -.10573802E+04  d E =-.105738E+04  mag=    -6.0002
  16 F= -.10573832E+04 E0= -.10573832E+04  d E =-.105738E+04  mag=    -6.0000
  17 F= -.10573838E+04 E0= -.10573838E+04  d E =-.105738E+04  mag=    -6.0001
  18 F= -.10573846E+04 E0= -.10573846E+04  d E =-.105738E+04  mag=    -6.0000
   1 F= -.10573855E+04 E0= -.10573855E+04  d E =-.348275E-29  mag=    -6.0000

       N       E                     dE             d eps       ncg     rms          rms(c)
DAV:   1    -0.105750953420E+04   -0.10575E+04   -0.33068E+00  1260   0.308E+00    0.385E+00
DAV:   2    -0.105746373977E+04    0.45794E-01   -0.25289E-01  1230   0.111E+00    0.197E+00
DAV:   3    -0.105740303446E+04    0.60705E-01   -0.82882E-02  1230   0.519E-01    0.101E+00
DAV:   4    -0.105738358961E+04    0.19445E-01   -0.10837E-01  1200   0.528E-01    0.372E-01
DAV:   5    -0.105738547086E+04   -0.18813E-02   -0.22209E-02  1395   0.271E-01    0.421E-01
DAV:   6    -0.105738547323E+04   -0.23709E-05   -0.15613E-03  1185   0.915E-02
   1 F= -.10573855E+04 E0= -.10573855E+04  d E =-.348275E-29  mag=    -6.0000

  free  energy   TOTEN  =     -1057.38547323 eV
  energy  without entropy=    -1057.38547323  energy(sigma->0) =    -1057.38547323
```

It has 1 hole more than the nominal charges would give. It started from PET-MAD's structure, with the bonds round one or two ions bent to hold the extra charge, slightly shaken. In 20 steps F fell by 0.93 eV, E0 ended at −1057.3855 eV, and the largest force ended at 0.050 eV/Å. The cell's moment is −6.00 μB, against 0.00 without the defect. The relaxation and the second sampling of k took 14 min of wall time on 60 CPU cores.

Its atoms are Li 1 to 16, Mg 17, Fe 18 to 24, Br 25 to 80 and Sn 81 to 84. These are the relaxed atoms nearest to the defect, and any others that moved far, with the moments that VASP found in their spheres.

| Atom | From the defect (Å) | Offset x, y, z (Å) | Moved (Å) | Moment (μB) |
|---|---|---|---|---|
| Mg17 (the defect's) | 0.00 | 0.00 0.00 0.00 | 0.38 | 0.00 |
| Br27 | 2.58 | −1.22 0.41 2.24 | 0.19 | 0.10 |
| Br80 | 2.58 | 1.22 −2.18 0.65 | 0.19 | 0.10 |
| Br50 | 2.64 | −2.20 −1.20 −0.84 | 0.13 | 0.09 |
| Br25 | 2.65 | 2.20 1.30 0.71 | 0.13 | 0.09 |
| Br62 | 2.65 | 0.86 0.07 −2.50 | 0.30 | −0.34 |
| Br65 | 2.65 | −0.86 2.23 −1.16 | 0.27 | −0.34 |
| Li5 | 3.60 | −0.01 −1.88 3.07 | 0.07 | 0.00 |
| Fe24 | 3.73 | −3.28 −0.95 1.50 | 0.05 | 4.04 |
| Fe21 | 3.73 | 3.28 −0.91 1.53 | 0.05 | 4.04 |
| Li4 | 3.90 | −3.26 1.02 −1.89 | 0.13 | 0.00 |
| Li12 | 3.92 | 3.28 1.24 −1.75 | 0.15 | 0.00 |
| Li11 | 4.36 | 0.01 2.31 −3.69 | 0.33 | 0.00 |
| Br43 | 4.42 | 2.27 −0.54 3.75 | 0.06 | 0.14 |

VASP's levels round the last filled one were these, in eV.

```
 spin component 1
 k-point     1 :       0.2300   -0.2300    0.3330
  band No.  band energies     occupation
    253      -0.0643      1.00000
    254      -0.0518      1.00000
    255      -0.0337      1.00000
    256      -0.0016      1.00000
    257       0.0313      1.00000
    258       0.0394      1.00000
    259       0.5248      0.00000
    260       1.8339      0.00000
    261       1.8698      0.00000
    262       1.8868      0.00000
    263       1.9113      0.00000
    264       1.9219      0.00000
 spin component 2
 k-point     1 :       0.2300   -0.2300    0.3330
  band No.  band energies     occupation
    259      -0.0625      1.00000
    260      -0.0460      1.00000
    261      -0.0396      1.00000
    262      -0.0189      1.00000
    263      -0.0018      1.00000
    264       0.0429      1.00000
    265       1.9571      0.00000
    266       1.9813      0.00000
    267       2.0057      0.00000
    268       2.0323      0.00000
    269       2.0515      0.00000
    270       2.1222      0.00000
```

The mean potential at the atoms differs from the perfect cell's so that +0.004 eV is added to each, and the perfect cell's highest filled level, 0.039 eV, is taken away. The shares are from VASP's projections on the atoms.

| Spin | Band | Level (eV) | Filling | Atoms spanned | Largest shares |
|---|---|---|---|---|---|
| up | 258 | 0.00 | 1.00 | 19.7 | Br71 13%, Br68 10%, Br50 7% |
| up | 259 | 0.49 | 0.00 | 2.6 | Br65 44%, Br62 44% |
| down | 264 | 0.01 | 1.00 | 34.1 | Br68 6%, Br71 6%, Br37 6% |
| down | 265 | 1.92 | 0.00 | 3.1 | Fe18 47%, Fe21 27%, Fe24 14% |

E_defect − E_perfect = −1057.3855 − (−1065.0912) = 7.706 eV.

With the second sampling of k the same atoms gave this.

```
   1 F= -.10574307E+04 E0= -.10574307E+04  d E =-.896855E-33  mag=    -6.0009
```

There the difference is −1057.4307 − (−1065.1392) = 7.709 eV. The error bar is √(0.003² + 0.001²), which is rounded to 0.01 eV.

Against the pure elements, with E_F = 0, E_f = 7.706 + (−12.580) − (−4.028) = −0.85 ± 0.01 eV. It becomes −0.85 + (−3.38) − (−5.14) = 0.91 eV when Br-rich and −0.85 + (−2.53) − (−4.57) = 1.19 eV when Br-poor.

##### Charge −1

VASP printed this energy after each step of the relaxation, in eV, and then these last iterations.

```
   1 F= -.10568071E+04 E0= -.10568071E+04  d E =-.171057E-11  mag=    -5.0000
   1 F= -.10570953E+04 E0= -.10570953E+04  d E =-.105710E+04  mag=    -5.0008
   2 F= -.10571260E+04 E0= -.10571260E+04  d E =-.105713E+04  mag=    -4.9994
   3 F= -.10571423E+04 E0= -.10571423E+04  d E =-.105714E+04  mag=    -4.9982
   4 F= -.10571480E+04 E0= -.10571480E+04  d E =-.105715E+04  mag=    -4.9985
   5 F= -.10571533E+04 E0= -.10571533E+04  d E =-.105715E+04  mag=    -5.0007
   6 F= -.10571503E+04 E0= -.10571503E+04  d E =-.105715E+04  mag=    -4.9950
   7 F= -.10571555E+04 E0= -.10571555E+04  d E =-.105716E+04  mag=    -5.0009
   8 F= -.10571468E+04 E0= -.10571468E+04  d E =-.105715E+04  mag=    -4.9998
   9 F= -.10571567E+04 E0= -.10571567E+04  d E =-.105716E+04  mag=    -5.0003
  10 F= -.10571568E+04 E0= -.10571568E+04  d E =-.105716E+04  mag=    -4.9998
  11 F= -.10571573E+04 E0= -.10571573E+04  d E =-.105716E+04  mag=    -4.9997
   1 F= -.10571573E+04 E0= -.10571573E+04  d E =-.186215E-36  mag=    -5.0000

       N       E                     dE             d eps       ncg     rms          rms(c)
...
DAV:   4    -0.105715786620E+04    0.12372E-01   -0.58429E-02  1170   0.445E-01    0.288E-01
DAV:   5    -0.105715883070E+04   -0.96450E-03   -0.18533E-02  1380   0.247E-01    0.353E-01
DAV:   6    -0.105715843106E+04    0.39964E-03   -0.12375E-03  1170   0.915E-02    0.195E-01
DAV:   7    -0.105715768930E+04    0.74177E-03   -0.63693E-04   915   0.768E-02    0.122E-01
DAV:   8    -0.105715733151E+04    0.35778E-03   -0.14998E-03  1170   0.938E-02    0.624E-02
DAV:   9    -0.105715731496E+04    0.16550E-04   -0.63973E-04  1005   0.509E-02
   1 F= -.10571573E+04 E0= -.10571573E+04  d E =-.186215E-36  mag=    -5.0000

  free  energy   TOTEN  =     -1057.15731496 eV
  energy  without entropy=    -1057.15731496  energy(sigma->0) =    -1057.15731496
```

At this charge every ion could keep its nominal one. It started from the perfect crystal's positions, slightly shaken. In 13 steps F fell by 0.35 eV, E0 ended at −1057.1573 eV, and the largest force ended at 0.030 eV/Å. The cell's moment is −5.00 μB, against 0.00 without the defect. The relaxation and the second sampling of k took 16 min of wall time on 60 CPU cores.

Its atoms are Li 1 to 16, Mg 17, Fe 18 to 24, Br 25 to 80 and Sn 81 to 84. These are the relaxed atoms nearest to the defect, and any others that moved far, with the moments that VASP found in their spheres.

| Atom | From the defect (Å) | Offset x, y, z (Å) | Moved (Å) | Moment (μB) |
|---|---|---|---|---|
| Mg17 (the defect's) | 0.00 | 0.00 0.00 0.00 | 0.01 | 0.00 |
| Br62 | 2.57 | 1.06 −0.39 −2.31 | 0.11 | 0.01 |
| Br65 | 2.57 | −1.05 2.24 −0.68 | 0.10 | 0.00 |
| Br25 | 2.67 | 2.22 1.13 0.96 | 0.10 | 0.10 |
| Br50 | 2.67 | −2.22 −1.36 −0.58 | 0.10 | 0.10 |
| Br27 | 2.73 | −1.19 0.21 2.45 | 0.09 | 0.12 |
| Br80 | 2.75 | 1.20 −2.30 0.91 | 0.10 | 0.11 |
| Li11 | 3.52 | 0.00 1.85 −2.99 | 0.14 | 0.00 |
| Li4 | 3.63 | −3.17 0.98 −1.48 | 0.11 | 0.00 |
| Li12 | 3.64 | 3.18 0.87 −1.54 | 0.11 | 0.00 |
| Fe24 | 3.84 | −3.23 −1.11 1.77 | 0.04 | 4.04 |
| Fe21 | 3.85 | 3.23 −1.08 1.78 | 0.04 | 4.04 |
| Li5 | 3.86 | 0.00 −2.02 3.29 | 0.05 | 0.00 |
| Br63 | 4.62 | 2.22 3.27 −2.38 | 0.02 | 0.00 |

VASP's levels round the last filled one were these, in eV.

```
 spin component 1
 k-point     1 :       0.2300   -0.2300    0.3330
  band No.  band energies     occupation
    254       0.0021      1.00000
    255       0.0384      1.00000
    256       0.0556      1.00000
    257       0.0902      1.00000
    258       0.1313      1.00000
    259       0.2281      1.00000
    260       1.7330      0.00000
    261       1.7673      0.00000
    262       1.7852      0.00000
    263       1.8055      0.00000
    264       1.8187      0.00000
    265       1.8364      0.00000
 spin component 2
 k-point     1 :       0.2300   -0.2300    0.3330
  band No.  band energies     occupation
    259      -0.0171      1.00000
    260       0.0057      1.00000
    261       0.0471      1.00000
    262       0.1040      1.00000
    263       0.1266      1.00000
    264       0.2261      1.00000
    265       2.0147      0.00000
    266       2.0295      0.00000
    267       2.0641      0.00000
    268       2.0872      0.00000
    269       2.1116      0.00000
    270       2.1654      0.00000
```

The mean potential at the atoms differs from the perfect cell's so that −0.009 eV is added to each, and the perfect cell's highest filled level, 0.039 eV, is taken away. The shares are from VASP's projections on the atoms.

| Spin | Band | Level (eV) | Filling | Atoms spanned | Largest shares |
|---|---|---|---|---|---|
| up | 259 | 0.18 | 1.00 | 4.7 | Br65 34%, Br62 30%, Br54 4% |
| up | 260 | 1.68 | 0.00 | 5.2 | Fe20 23%, Fe23 23%, Fe22 22% |
| up | 261 | 1.72 | 0.00 | 4.8 | Fe20 24%, Fe22 23%, Fe23 23% |
| down | 264 | 0.18 | 1.00 | 4.3 | Br65 36%, Br62 32%, Br54 4% |
| down | 265 | 1.97 | 0.00 | 3.4 | Fe18 44%, Fe21 23%, Fe24 21% |

VASP's potentials at the atoms were these, in eV.

```
       1 -30.1221       2 -29.9218       3 -29.8311       4 -29.8033       5 -29.9364
       6 -29.8453       7 -29.9467       8 -30.1268       9 -30.1186      10 -29.9315
      11 -29.5661      12 -29.8026      13 -29.8716      14 -29.8439      15 -29.9558
      16 -30.1294      17 -42.9049      18 -55.8958      19 -56.0888      20 -56.1043
      21 -55.8549      22 -56.0947      23 -56.0990      24 -55.8541      25 -68.4054
      26 -68.5555      27 -68.4920      28 -68.6808      29 -68.5673      30 -68.6541
      31 -68.6842      32 -68.6190      33 -68.6310      34 -68.3520      35 -68.6401
      36 -69.0082      37 -68.3734      38 -69.0246      39 -69.0074      40 -68.2748
      41 -69.0158      42 -68.6917      43 -68.3547      44 -68.6961      45 -68.6808
      46 -68.7220      47 -68.6917      48 -68.5783      49 -68.7071      50 -68.3911
      51 -68.5713      52 -68.7329      53 -68.7854      54 -68.5639      55 -68.7437
      56 -68.6874      57 -68.5656      58 -68.6331      59 -68.6861      60 -68.6340
      61 -68.6687      62 -67.5603      63 -68.6376      64 -69.0214      65 -67.5677
      66 -69.0115      67 -69.0021      68 -68.3601      69 -68.9988      70 -68.6911
      71 -68.2788      72 -68.7051      73 -68.6679      74 -68.7302      75 -68.7039
      76 -68.5728      77 -68.7131      78 -68.7640      79 -68.5629      80 -68.4926
      81-111.9303      82-111.9612      83-111.9365      84-111.9709
```

The point-charge model gives +0.206 eV for the images. Beyond 5.90 Å the 59 far atoms' potentials differ from the model's by −0.010 V, with a scatter of 0.043 V. So E_corr = 0.206 − (−1)(−0.010) = +0.196 eV.

E_defect − E_perfect = −1057.1573 − (−1065.0912) = 7.934 eV.

With the second sampling of k the same atoms gave this.

```
   1 F= -.10572004E+04 E0= -.10572004E+04  d E =-.873262E-11  mag=    -4.9999
```

There the difference is −1057.2004 − (−1065.1392) = 7.939 eV. The error bar is √(0.005² + 0.043² + 0.000²), which is rounded to 0.04 eV.

Against the pure elements, with E_F = 0, E_f = 7.934 + (0.196) + (−12.580) − (−4.028) + (−1)(0.099) = −0.52 ± 0.04 eV. It becomes −0.52 + (−3.38) − (−5.14) = 1.23 eV when Br-rich and −0.52 + (−2.53) − (−4.57) = 1.52 eV when Br-poor.

##### Its transition levels

Its lowest states cross where E_F = (−0.52 − (−0.85))/1 = 0.33 eV, from 0 to −1.

#### The H interstitial, from void 4

##### Charge +1

VASP printed this energy after each step of the relaxation, in eV, and then these last iterations.

```
   1 F= -.10693375E+04 E0= -.10693375E+04  d E =-.714632E-22  mag=     0.0000
   1 F= -.10694391E+04 E0= -.10694391E+04  d E =-.106944E+04  mag=    -0.0015
   2 F= -.10695099E+04 E0= -.10695099E+04  d E =-.106951E+04  mag=     0.0024
   3 F= -.10695228E+04 E0= -.10695228E+04  d E =-.106952E+04  mag=    -0.0028
   4 F= -.10695287E+04 E0= -.10695287E+04  d E =-.106953E+04  mag=     0.0001
   5 F= -.10694382E+04 E0= -.10694382E+04  d E =-.106944E+04  mag=     0.0037
   6 F= -.10695313E+04 E0= -.10695313E+04  d E =-.106953E+04  mag=     0.0002
   7 F= -.10695349E+04 E0= -.10695349E+04  d E =-.106953E+04  mag=    -0.0003
   8 F= -.10695341E+04 E0= -.10695341E+04  d E =-.106953E+04  mag=     0.0007
   9 F= -.10695367E+04 E0= -.10695367E+04  d E =-.106954E+04  mag=     0.0004
  10 F= -.10695370E+04 E0= -.10695370E+04  d E =-.106954E+04  mag=     0.0001
   1 F= -.10695373E+04 E0= -.10695373E+04  d E =-.197296E-26  mag=    -0.0000

       N       E                     dE             d eps       ncg     rms          rms(c)
DAV:   1    -0.106955353511E+04   -0.10696E+04   -0.59728E-01  1140   0.133E+00    0.155E+00
DAV:   2    -0.106954901692E+04    0.45182E-02   -0.44008E-02  1215   0.469E-01    0.794E-01
DAV:   3    -0.106954025418E+04    0.87627E-02   -0.11072E-02  1170   0.213E-01    0.403E-01
DAV:   4    -0.106953719271E+04    0.30615E-02   -0.15236E-02  1170   0.210E-01    0.155E-01
DAV:   5    -0.106953738513E+04   -0.19242E-03   -0.40991E-03  1410   0.116E-01    0.168E-01
DAV:   6    -0.106953733769E+04    0.47437E-04   -0.15673E-04   660   0.384E-02
   1 F= -.10695373E+04 E0= -.10695373E+04  d E =-.197296E-26  mag=    -0.0000

  free  energy   TOTEN  =     -1069.53733769 eV
  energy  without entropy=    -1069.53733769  energy(sigma->0) =    -1069.53733769
```

At this charge every ion could keep its nominal one. It started from PET-MAD's structure, slightly shaken. In 12 steps F fell by 0.20 eV, E0 ended at −1069.5373 eV, and the largest force ended at 0.023 eV/Å. The cell's moment is 0.00 μB, against 0.00 without the defect. The relaxation and the second sampling of k took 12 min of wall time on 60 CPU cores.

Its atoms are H 1, Li 2 to 17, Fe 18 to 25, Br 26 to 81 and Sn 82 to 85. These are the relaxed atoms nearest to the defect, and any others that moved far, with the moments that VASP found in their spheres.

| Atom | From the defect (Å) | Offset x, y, z (Å) | Moved (Å) | Moment (μB) |
|---|---|---|---|---|
| H1 (the defect's) | 0.00 | 0.00 0.00 0.00 |  | 0.00 |
| Br41 | 1.57 | −0.52 0.72 1.29 | 0.20 | 0.06 |
| Br52 | 1.92 | 0.63 −0.93 −1.55 | 0.13 | −0.09 |
| Br79 | 3.27 | −0.43 2.80 −1.63 | 0.04 | 0.18 |
| Br70 | 3.31 | 0.53 −2.95 1.41 | 0.04 | −0.18 |
| Br53 | 3.43 | 2.85 1.90 −0.14 | 0.02 | 0.17 |
| Br40 | 3.43 | −2.75 −2.05 −0.08 | 0.03 | −0.17 |
| Fe21 | 3.62 | −1.62 3.17 0.63 | 0.23 | 4.03 |
| Li14 | 3.68 | 1.84 2.13 2.37 | 0.18 | 0.00 |
| Fe20 | 3.75 | 1.69 −3.22 −0.91 | 0.12 | −4.04 |
| Li17 | 3.80 | −1.66 −2.25 −2.57 | 0.09 | 0.00 |
| Br81 | 4.14 | −3.67 1.90 −0.18 | 0.05 | 0.18 |
| Br71 | 4.21 | 2.75 −0.24 3.17 | 0.02 | 0.00 |
| Br68 | 4.29 | 3.78 −2.03 −0.05 | 0.04 | −0.18 |

VASP's levels round the last filled one were these, in eV.

```
 spin component 1
 k-point     1 :       0.2300   -0.2300    0.3330
  band No.  band energies     occupation
    259      -0.0478      1.00000
    260      -0.0286      1.00000
    261      -0.0195      1.00000
    262       0.0119      1.00000
    263       0.0191      1.00000
    264       0.0550      1.00000
    265       1.8393      0.00000
    266       1.8800      0.00000
    267       1.8899      0.00000
    268       1.9101      0.00000
    269       1.9544      0.00000
    270       1.9783      0.00000
 spin component 2
 k-point     1 :       0.2300   -0.2300    0.3330
  band No.  band energies     occupation
    259      -0.0496      1.00000
    260      -0.0297      1.00000
    261      -0.0202      1.00000
    262       0.0112      1.00000
    263       0.0188      1.00000
    264       0.0535      1.00000
    265       1.6875      0.00000
    266       1.7102      0.00000
    267       1.7549      0.00000
    268       1.7961      0.00000
    269       1.8642      0.00000
    270       1.9063      0.00000
```

The mean potential at the atoms differs from the perfect cell's so that 0.000 eV is added to each, and the perfect cell's highest filled level, 0.039 eV, is taken away. The shares are from VASP's projections on the atoms.

| Spin | Band | Level (eV) | Filling | Atoms spanned | Largest shares |
|---|---|---|---|---|---|
| up | 264 | 0.02 | 1.00 | 35.3 | Br55 6%, Br27 6%, Br80 6% |
| up | 265 | 1.80 | 0.00 | 2.5 | Fe20 60%, Fe23 14%, Fe19 8% |
| down | 264 | 0.01 | 1.00 | 33.5 | Br27 7%, Br30 6%, Br80 5% |
| down | 265 | 1.65 | 0.00 | 1.8 | Fe21 74%, Fe22 11%, Fe18 4% |
| down | 266 | 1.67 | 0.00 | 1.6 | Fe21 79%, Fe18 5%, Fe22 4% |
| down | 267 | 1.72 | 0.00 | 2.3 | Fe21 64%, Fe18 8%, Fe22 8% |

VASP's potentials at the atoms were these, in eV.

```
       1 -39.2669       2 -29.8921       3 -29.7004       4 -29.7335       5 -29.9390
       6 -30.0210       7 -29.9702       8 -29.9101       9 -29.9530      10 -29.9007
      11 -29.7007      12 -29.7248      13 -29.9694      14 -30.0822      15 -29.8070
      16 -29.7880      17 -30.0072      18 -55.9768      19 -55.9243      20 -56.0792
      21 -56.2167      22 -56.0013      23 -55.9297      24 -55.9421      25 -55.9972
      26 -69.1405      27 -68.3794      28 -68.8861      29 -68.5118      30 -68.3703
      31 -68.5023      32 -68.5061      33 -68.5177      34 -68.5008      35 -68.4351
      36 -68.5157      37 -68.8245      38 -68.4278      39 -68.9450      40 -68.8350
      41 -69.5573      42 -68.8446      43 -68.6196      44 -68.6181      45 -68.6263
      46 -68.6036      47 -68.5931      48 -68.6503      49 -68.4653      50 -68.6051
      51 -68.9319      52 -68.9023      53 -68.8934      54 -68.8818      55 -68.3788
      56 -68.9675      57 -68.5240      58 -68.3676      59 -68.5035      60 -68.5114
      61 -68.5319      62 -68.5024      63 -68.4290      64 -68.5270      65 -68.8585
      66 -68.4628      67 -68.8316      68 -68.8588      69 -68.4318      70 -68.9052
      71 -68.6214      72 -68.4635      73 -68.6329      74 -68.6763      75 -68.6387
      76 -68.6209      77 -68.3911      78 -68.6060      79 -69.0177      80 -68.3855
      81 -68.9462      82-111.7501      83-111.8597      84-111.7582      85-111.8626
```

The point-charge model gives +0.206 eV for the images. Beyond 5.90 Å the 50 far atoms' potentials differ from the model's by +0.024 V, with a scatter of 0.070 V. So E_corr = 0.206 − (+1)(0.024) = +0.182 eV.

E_defect − E_perfect = −1069.5373 − (−1065.0912) = −4.446 eV.

With the second sampling of k the same atoms gave this.

```
   1 F= -.10695824E+04 E0= -.10695824E+04  d E =-.484517E-27  mag=    -0.0001
```

There the difference is −1069.5824 − (−1065.1392) = −4.443 eV. The error bar is √(0.003² + 0.070² + 0.001²), which is rounded to 0.07 eV.

Against the pure elements, with E_F = 0, E_f = −4.446 + (0.182) − (−3.397) + (+1)(0.099) = −0.77 ± 0.07 eV. It becomes −0.77 − (−0.54) = −0.23 eV when Br-rich and −0.77 − (−0.26) = −0.51 eV when Br-poor.

##### Charge 0

VASP printed this energy after each step of the relaxation, in eV, and then these last iterations.

```
   1 F= -.10680539E+04 E0= -.10680539E+04  d E =-.140943E-23  mag=    -1.0012
   1 F= -.10682158E+04 E0= -.10682158E+04  d E =-.106822E+04  mag=    -0.9995
   2 F= -.10683146E+04 E0= -.10683146E+04  d E =-.106831E+04  mag=    -1.0005
   3 F= -.10683996E+04 E0= -.10683996E+04  d E =-.106840E+04  mag=    -1.0009
   4 F= -.10684397E+04 E0= -.10684397E+04  d E =-.106844E+04  mag=    -1.0001
   5 F= -.10684512E+04 E0= -.10684512E+04  d E =-.106845E+04  mag=    -0.9996
   6 F= -.10684588E+04 E0= -.10684588E+04  d E =-.106846E+04  mag=    -0.9999
   7 F= -.10684620E+04 E0= -.10684620E+04  d E =-.106846E+04  mag=    -1.0002
   8 F= -.10684639E+04 E0= -.10684639E+04  d E =-.106846E+04  mag=    -0.9998
   9 F= -.10684640E+04 E0= -.10684640E+04  d E =-.106846E+04  mag=    -0.9999
   1 F= -.10684645E+04 E0= -.10684645E+04  d E =-.322031E-23  mag=    -1.0000

       N       E                     dE             d eps       ncg     rms          rms(c)
DAV:   1    -0.106850464554E+04   -0.10685E+04   -0.13986E+00  1140   0.211E+00    0.241E+00
DAV:   2    -0.106849238093E+04    0.12265E-01   -0.10675E-01  1260   0.825E-01    0.124E+00
DAV:   3    -0.106847174114E+04    0.20640E-01   -0.27384E-02  1275   0.399E-01    0.644E-01
DAV:   4    -0.106846453738E+04    0.72038E-02   -0.32873E-02  1230   0.328E-01    0.294E-01
DAV:   5    -0.106846457410E+04   -0.36720E-04   -0.95440E-03  1515   0.210E-01    0.248E-01
DAV:   6    -0.106846449992E+04    0.74178E-04   -0.37343E-04   735   0.616E-02
   1 F= -.10684645E+04 E0= -.10684645E+04  d E =-.322031E-23  mag=    -1.0000

  free  energy   TOTEN  =     -1068.46449992 eV
  energy  without entropy=    -1068.46449992  energy(sigma->0) =    -1068.46449992
```

It has 1 electron more than the nominal charges would give. It started from PET-MAD's structure, with the bonds round one or two ions bent to hold the extra charge, slightly shaken. In 11 steps F fell by 0.41 eV, E0 ended at −1068.4645 eV, and the largest force ended at 0.033 eV/Å. The cell's moment is −1.00 μB, against 0.00 without the defect. The relaxation and the second sampling of k took 11 min of wall time on 60 CPU cores.

Its atoms are H 1, Li 2 to 17, Fe 18 to 25, Br 26 to 81 and Sn 82 to 85. These are the relaxed atoms nearest to the defect, and any others that moved far, with the moments that VASP found in their spheres.

| Atom | From the defect (Å) | Offset x, y, z (Å) | Moved (Å) | Moment (μB) |
|---|---|---|---|---|
| H1 (the defect's) | 0.00 | 0.00 0.00 0.00 |  | 0.00 |
| Br41 | 1.50 | −0.49 0.69 1.24 | 0.21 | 0.02 |
| Br52 | 2.09 | 0.64 −1.00 −1.72 | 0.06 | −0.11 |
| Br70 | 3.28 | 0.52 −2.97 1.27 | 0.04 | −0.18 |
| Br79 | 3.34 | −0.41 2.80 −1.76 | 0.06 | 0.13 |
| Br53 | 3.43 | 2.86 1.88 −0.25 | 0.05 | 0.17 |
| Br40 | 3.44 | −2.76 −2.05 −0.21 | 0.02 | −0.17 |
| Li14 | 3.60 | 1.82 2.19 2.21 | 0.19 | 0.00 |
| Fe21 | 3.62 | −1.64 3.19 0.51 | 0.24 | 3.67 |
| Fe20 | 3.80 | 1.68 −3.23 −1.08 | 0.09 | −4.03 |
| Li17 | 3.88 | −1.65 −2.25 −2.69 | 0.07 | 0.00 |
| Br71 | 4.12 | 2.75 −0.24 3.05 | 0.03 | 0.00 |
| Br81 | 4.23 | −3.76 1.91 −0.33 | 0.09 | 0.12 |
| Br68 | 4.29 | 3.77 −2.05 −0.19 | 0.02 | −0.18 |
| Li7 | 4.54 | −1.70 1.15 4.05 | 0.30 | 0.00 |

VASP's levels round the last filled one were these, in eV.

```
 spin component 1
 k-point     1 :       0.2300   -0.2300    0.3330
  band No.  band energies     occupation
    259      -0.0106      1.00000
    260       0.0297      1.00000
    261       0.0715      1.00000
    262       0.0901      1.00000
    263       0.1269      1.00000
    264       0.3889      1.00000
    265       1.7524      0.00000
    266       1.7901      0.00000
    267       1.8045      0.00000
    268       1.8207      0.00000
    269       1.8551      0.00000
    270       1.8772      0.00000
 spin component 2
 k-point     1 :       0.2300   -0.2300    0.3330
  band No.  band energies     occupation
    260      -0.0055      1.00000
    261       0.0135      1.00000
    262       0.0298      1.00000
    263       0.0590      1.00000
    264       0.0796      1.00000
    265       0.8931      1.00000
    266       2.0234      0.00000
    267       2.0391      0.00000
    268       2.0708      0.00000
    269       2.0985      0.00000
    270       2.1164      0.00000
    271       2.1914      0.00000
```

The mean potential at the atoms differs from the perfect cell's so that −0.043 eV is added to each, and the perfect cell's highest filled level, 0.039 eV, is taken away. The shares are from VASP's projections on the atoms.

| Spin | Band | Level (eV) | Filling | Atoms spanned | Largest shares |
|---|---|---|---|---|---|
| up | 264 | 0.31 | 1.00 | 6.7 | Fe21 22%, Br81 18%, Br56 18% |
| up | 265 | 1.67 | 0.00 | 3.1 | Fe20 52%, Fe23 16%, Fe19 11% |
| up | 266 | 1.71 | 0.00 | 3 | Fe20 53%, Fe23 15%, Fe19 13% |
| down | 265 | 0.81 | 1.00 | 1.3 | Fe21 89%, Br56 3% |
| down | 266 | 1.94 | 0.00 | 2.5 | Fe25 59%, Fe18 21%, Fe22 10% |

E_defect − E_perfect = −1068.4645 − (−1065.0912) = −3.373 eV.

With the second sampling of k the same atoms gave this.

```
   1 F= -.10684166E+04 E0= -.10684166E+04  d E =-.793272E-14  mag=    -1.0000
```

There the difference is −1068.4166 − (−1065.1392) = −3.277 eV. The error bar is √(0.096² + 0.001²), which is rounded to 0.10 eV.

Against the pure elements, with E_F = 0, E_f = −3.373 − (−3.397) = 0.02 ± 0.10 eV. It becomes 0.02 − (−0.54) = 0.56 eV when Br-rich and 0.02 − (−0.26) = 0.28 eV when Br-poor.

##### Charge −1

VASP printed this energy after each step of the relaxation, in eV, and then these last iterations.

```
   1 F= -.10668813E+04 E0= -.10668813E+04  d E =-.223010E-26  mag=     0.0000
   1 F= -.10671768E+04 E0= -.10671768E+04  d E =-.106718E+04  mag=    -0.0000
   2 F= -.10672472E+04 E0= -.10672472E+04  d E =-.106725E+04  mag=    -0.0000
   1 F= -.10672476E+04 E0= -.10672476E+04  d E =-.770481E-21  mag=    -0.0000
   1 F= -.10671697E+04 E0= -.10671697E+04  d E =-.364313E-15  mag=     0.0013
   1 F= -.10671912E+04 E0= -.10671912E+04  d E =-.106719E+04  mag=    -0.0000
   2 F= -.10672343E+04 E0= -.10672343E+04  d E =-.106723E+04  mag=    -0.0000
   3 F= -.10672441E+04 E0= -.10672441E+04  d E =-.106724E+04  mag=    -0.0000
   4 F= -.10672525E+04 E0= -.10672525E+04  d E =-.106725E+04  mag=     0.0000
   5 F= -.10672576E+04 E0= -.10672576E+04  d E =-.106726E+04  mag=     0.0000
   6 F= -.10672584E+04 E0= -.10672584E+04  d E =-.106726E+04  mag=     0.0000
   7 F= -.10672581E+04 E0= -.10672581E+04  d E =-.106726E+04  mag=    -0.0000
   8 F= -.10672589E+04 E0= -.10672589E+04  d E =-.106726E+04  mag=     0.0000
   9 F= -.10672596E+04 E0= -.10672596E+04  d E =-.106726E+04  mag=     0.0000
  10 F= -.10672604E+04 E0= -.10672604E+04  d E =-.106726E+04  mag=     0.0000
  11 F= -.10672612E+04 E0= -.10672612E+04  d E =-.106726E+04  mag=     0.0000
   1 F= -.10672616E+04 E0= -.10672616E+04  d E =-.388451E-16  mag=     0.0000

       N       E                     dE             d eps       ncg     rms          rms(c)
DAV:   1    -0.106729834967E+04   -0.10673E+04   -0.12752E+00  1136   0.198E+00    0.238E+00
DAV:   2    -0.106728627928E+04    0.12070E-01   -0.89315E-02  1208   0.743E-01    0.120E+00
DAV:   3    -0.106726697198E+04    0.19307E-01   -0.29543E-02  1184   0.366E-01    0.584E-01
DAV:   4    -0.106726138704E+04    0.55849E-02   -0.29905E-02  1144   0.293E-01    0.252E-01
DAV:   5    -0.106726156986E+04   -0.18281E-03   -0.71746E-03  1520   0.177E-01    0.230E-01
DAV:   6    -0.106726157280E+04   -0.29447E-05   -0.25702E-04   600   0.506E-02
   1 F= -.10672616E+04 E0= -.10672616E+04  d E =-.388451E-16  mag=     0.0000

  free  energy   TOTEN  =     -1067.26157280 eV
  energy  without entropy=    -1067.26157280  energy(sigma->0) =    -1067.26157280
```

It has 2 electrons more than the nominal charges would give. It started from PET-MAD's structure, with the bonds round one or two ions bent to hold the extra charge, slightly shaken. In 17 steps F fell by 0.38 eV, E0 ended at −1067.2616 eV, and the largest force ended at 0.026 eV/Å. The cell's moment is 0.00 μB, against 0.00 without the defect. The last 13 of those steps, a run of their own, and the second sampling of k took 36 min of wall time on 16 CPU cores.

Its atoms are H 1, Li 2 to 17, Fe 18 to 25, Br 26 to 81 and Sn 82 to 85. These are the relaxed atoms nearest to the defect, and any others that moved far, with the moments that VASP found in their spheres.

| Atom | From the defect (Å) | Offset x, y, z (Å) | Moved (Å) | Moment (μB) |
|---|---|---|---|---|
| H1 (the defect's) | 0.00 | 0.00 0.00 0.00 |  | 0.00 |
| Br41 | 1.65 | −0.51 0.73 1.38 | 0.24 | 0.03 |
| Br52 | 1.78 | 0.53 −0.84 −1.48 | 0.20 | −0.03 |
| Br79 | 3.33 | −0.41 2.87 −1.63 | 0.14 | 0.14 |
| Br70 | 3.35 | 0.48 −2.94 1.53 | 0.08 | −0.14 |
| Br53 | 3.44 | 2.85 1.92 −0.07 | 0.06 | 0.17 |
| Br40 | 3.44 | −2.80 −1.99 0.03 | 0.06 | −0.17 |
| Fe21 | 3.58 | −1.61 3.12 0.75 | 0.15 | 3.67 |
| Li14 | 3.64 | 1.74 2.14 2.38 | 0.10 | 0.00 |
| Li17 | 3.65 | −1.66 −2.19 −2.41 | 0.07 | 0.00 |
| Fe20 | 3.71 | 1.67 −3.21 −0.81 | 0.15 | −3.67 |
| Br81 | 4.22 | −3.75 1.93 −0.10 | 0.06 | 0.12 |
| Br71 | 4.25 | 2.72 −0.22 3.26 | 0.03 | 0.00 |
| Br78 | 4.28 | −2.69 0.16 −3.32 | 0.05 | 0.00 |

VASP's levels round the last filled one were these, in eV.

```
 spin component 1
 k-point     1 :       0.2300   -0.2300    0.3330
  band No.  band energies     occupation
    260      -0.0122      1.00000
    261       0.0152      1.00000
    262       0.0458      1.00000
    263       0.1000      1.00000
    264       0.3776      1.00000
    265       0.9047      1.00000
    266       1.9536      0.00000
    267       1.9675      0.00000
    268       1.9998      0.00000
    269       2.0313      0.00000
    270       2.0472      0.00000
    271       2.1088      0.00000
 spin component 2
 k-point     1 :       0.2300   -0.2300    0.3330
  band No.  band energies     occupation
    260       0.0101      1.00000
    261       0.0172      1.00000
    262       0.0489      1.00000
    263       0.2025      1.00000
    264       0.3313      1.00000
    265       0.9282      1.00000
    266       1.9260      0.00000
    267       1.9408      0.00000
    268       1.9727      0.00000
    269       1.9893      0.00000
    270       2.0154      0.00000
    271       2.0776      0.00000
```

The mean potential at the atoms differs from the perfect cell's so that −0.083 eV is added to each, and the perfect cell's highest filled level, 0.039 eV, is taken away. The shares are from VASP's projections on the atoms.

| Spin | Band | Level (eV) | Filling | Atoms spanned | Largest shares |
|---|---|---|---|---|---|
| up | 264 | 0.26 | 1.00 | 5.9 | Br44 28%, Fe21 24%, Br79 14% |
| up | 265 | 0.78 | 1.00 | 1.2 | Fe20 89%, Br65 3% |
| up | 266 | 1.83 | 0.00 | 3.1 | Fe24 48%, Fe19 27%, Fe23 14% |
| down | 264 | 0.21 | 1.00 | 6.9 | Fe20 22%, Br65 17%, Br68 17% |
| down | 265 | 0.81 | 1.00 | 1.3 | Fe21 86%, Br44 6% |
| down | 266 | 1.80 | 0.00 | 3.4 | Fe25 43%, Fe22 25%, Fe18 19% |

VASP's potentials at the atoms were these, in eV.

```
       1 -38.8450       2 -29.9107       3 -29.8510       4 -29.8719       5 -29.9394
       6 -29.9237       7 -29.9036       8 -29.9668       9 -29.9197      10 -29.9755
      11 -29.8395      12 -29.8472      13 -29.9757      14 -30.1084      15 -29.9034
      16 -29.8880      17 -30.0079      18 -55.9373      19 -55.9192      20 -53.1854
      21 -53.2383      22 -55.9410      23 -55.8717      24 -55.9596      25 -55.9816
      26 -68.6412      27 -68.4212      28 -68.8637      29 -68.6536      30 -68.3364
      31 -68.6645      32 -68.6514      33 -68.6529      34 -68.6586      35 -68.3924
      36 -68.6611      37 -68.8427      38 -68.4364      39 -68.6260      40 -68.8421
      41 -69.0017      42 -68.8042      43 -68.6957      44 -67.8285      45 -68.7281
      46 -68.6956      47 -68.6900      48 -68.7445      49 -68.0141      50 -68.6951
      51 -68.8465      52 -68.6343      53 -68.8690      54 -68.8188      55 -68.3065
      56 -68.6652      57 -68.6621      58 -68.3973      59 -68.6486      60 -68.6557
      61 -68.6620      62 -68.6487      63 -68.4348      64 -68.6558      65 -68.5130
      66 -68.3798      67 -68.8145      68 -68.5129      69 -68.4408      70 -68.7091
      71 -68.7028      72 -68.4754      73 -68.7035      74 -68.7573      75 -68.7409
      76 -68.7002      77 -68.4299      78 -68.6956      79 -68.6476      80 -68.4218
      81 -68.6255      82-111.9300      83-111.9868      84-111.9216      85-111.9802
```

Fe20, 3.7 Å away, lies 2.7 V from the far atoms' median, and its moment has gone from −4.03 to −3.67 μB, so it holds a carrier. So the alignment leaves out Br39. Fe21, 3.6 Å away, lies 2.6 V from the far atoms' median, and its moment has gone from 4.03 to 3.67 μB, so it holds a carrier. So the alignment leaves out Br26.

The point-charge model gives +0.206 eV for the images. Beyond 5.90 Å the 46 remaining far atoms' potentials differ from the model's by −0.072 V, with a scatter of 0.080 V. So E_corr = 0.206 − (−1)(−0.072) = +0.134 eV.

E_defect − E_perfect = −1067.2616 − (−1065.0912) = −2.170 eV.

With the second sampling of k the same atoms gave this.

```
   1 F= -.10673233E+04 E0= -.10673233E+04  d E =-.359611E-14  mag=    -0.0000
```

There the difference is −1067.3233 − (−1065.1392) = −2.184 eV. The error bar is √(0.014² + 0.080² + 0.001²), which is rounded to 0.08 eV.

Against the pure elements, with E_F = 0, E_f = −2.170 + (0.134) − (−3.397) + (−1)(0.099) = 1.26 ± 0.08 eV. It becomes 1.26 − (−0.54) = 1.80 eV when Br-rich and 1.26 − (−0.26) = 1.52 eV when Br-poor.

##### Its transition levels

Its lowest states cross where E_F = (0.02 − (−0.77))/1 = 0.79 eV, from +1 to 0 and E_F = (1.26 − (0.02))/1 = 1.24 eV, from 0 to −1.

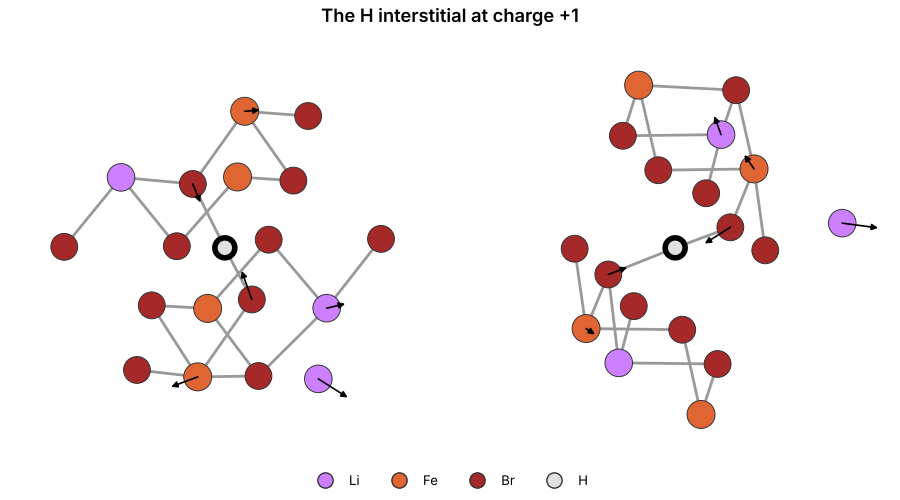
The relaxed atoms within 4.7 Å of the H interstitial at charge +1, in two views. The defect's own atom has a thick black ring. An arrow starts at an atom's new place and shows the move that brought it there, 4 times enlarged, where that is over 0.1 Å.

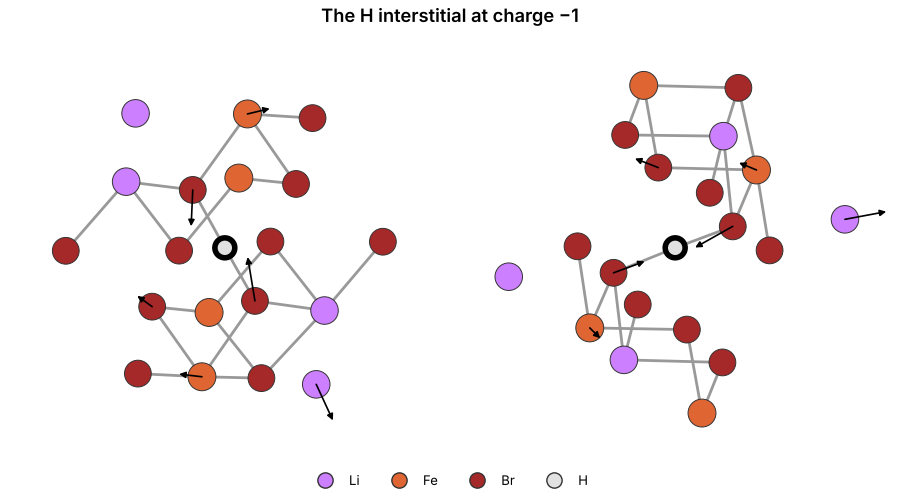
The relaxed atoms within 4.7 Å of the H interstitial at charge −1, in two views. The defect's own atom has a thick black ring. An arrow starts at an atom's new place and shows the move that brought it there, 5 times enlarged, where that is over 0.1 Å.

### All the dopants' energies

| Dopant | Charge | Br-rich (eV) | Br-poor (eV) | Error bar (eV) |
|---|---|---|---|---|
| Se-on-Br substitute | +1 | 1.63 | 1.34 | 0.05 |
| Se-on-Br substitute | 0 | 1.84 | 1.56 | 0.01 |
| Se-on-Br substitute | −1 | 2.94 | 2.65 | 0.05 |
| Zn-on-Li substitute | +1 | −0.23 | −0.52 | 0.05 |
| Zn-on-Li substitute | 0 | 0.59 | 0.31 | 0.01 |
| Zn-on-Li substitute | −1 | 1.92 | 1.64 | 0.11 |
| Ti-on-Fe substitute | +1 | −0.37 | −0.66 | 0.05 |
| Ti-on-Fe substitute | 0 | 0.57 | 0.28 | 0.01 |
| Nb-on-Sn substitute | +1 | −0.35 | −0.64 | 0.03 |
| Nb-on-Sn substitute | 0 | 0.72 | 0.44 | 0.01 |
| Nb-on-Sn substitute | −1 | 2.04 | 1.75 | 0.11 |
| Sc-on-Sn substitute | −1 | 1.22 | 1.50 | 0.03 |
| Mg-on-Fe substitute | 0 | 0.91 | 1.19 | 0.01 |
| Mg-on-Fe substitute | −1 | 1.23 | 1.52 | 0.04 |
| H interstitial | +1 | −0.23 | −0.51 | 0.07 |
| H interstitial | 0 | 0.56 | 0.28 | 0.10 |
| H interstitial | −1 | 1.80 | 1.52 | 0.08 |

These are for a Fermi level at the valence band's top. A value that stays negative at the crystal's own Fermi level means that the dopant would alloy with it, or form a compound that wasn't counted.

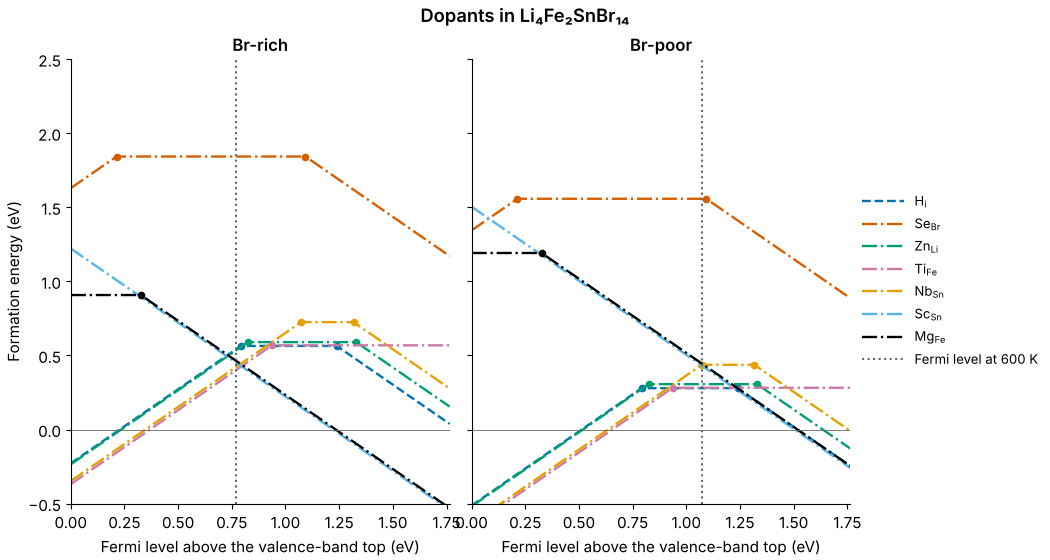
Each dopant's formation energy against the Fermi level, in the lowest of the charge states that gave an energy, under Br-rich and Br-poor conditions. A line's slope is the charge, and a dot is a transition level. Each dopant is as rich as its element and the binaries that were calculated allow, and its subscript is the site that it takes, or i between the sites. The dotted line is the Fermi level at which the undoped crystal is neutral at 600 K. Lines above 2.5 eV or below −0.5 eV are cut off.

| Dopant | Transition levels (eV above the valence band's top) |
|---|---|
| Se-on-Br substitute | (+1/0) at 0.21 ± 0.05; (0/−1) at 1.09 ± 0.05 |
| Zn-on-Li substitute | (+1/0) at 0.82 ± 0.05; (0/−1) at 1.33 ± 0.11; at 0 the electron is mainly on a host Fe |
| Ti-on-Fe substitute | (+1/0) at 0.94 ± 0.05 (no energy for charge −1); at 0 the electron is mainly on a host Fe |
| Nb-on-Sn substitute | (+1/0) at 1.07 ± 0.03; (0/−1) at 1.32 ± 0.11; at 0 the electron is mainly on a host Fe |
| Sc-on-Sn substitute | −1 throughout, of the charges tried |
| Mg-on-Fe substitute | (0/−1) at 0.33 ± 0.04 |
| H interstitial | (+1/0) at 0.79 ± 0.12; (0/−1) at 1.24 ± 0.14; at 0 the electron is mainly on a host Fe |

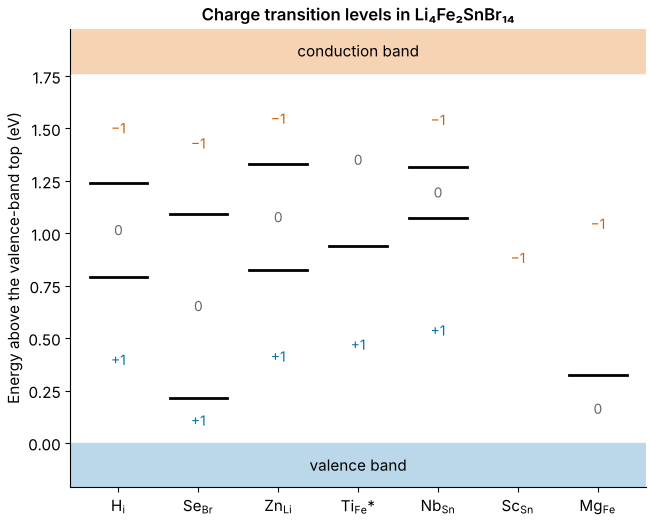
Each dopant's transition levels in the gap, as black bars, with the charge that it takes for a Fermi level between them. Only some charges were tried, so a level can be missing, most of all for a dear defect. One without a bar keeps one of those charges across the gap, and a range too narrow for a label has none. A star marks one for which some charge gave no energy, so that its levels may be incomplete or misplaced.

### What doping would give

For each dopant the neutrality of the crystal was solved again, with 1.0×10¹⁸ of its atoms per cm³ put in whether or not they would dissolve. The native defects reach equilibrium with them at 600 K, and all are then frozen and cooled to 300 K. Where native defects are cheap they take up a dopant's charge, and the carriers stay near the undoped crystal's, which has 2.4×10⁶ holes and 5.2×10⁴ electrons per cm³ when Br-rich and 1.4×10³ holes and 9.3×10⁷ electrons per cm³ when Br-poor. Electrons are taken to trap themselves, by 0.29 ± 0.06 eV, and those that have aren't counted as free.

| Dopant | Condition | Fermi level at 600 K (eV) | Commonest native defect (cm⁻³) | Fermi level at 300 K (eV) | Free holes (cm⁻³) | Free electrons (cm⁻³) | Self-trapped carriers (cm⁻³) | The sought free carrier, middle 68% of 150 draws from the error bars |
|---|---|---|---|---|---|---|---|---|
| Se-on-Br substitute | Br-rich | 0.77 | Li vacancy, 3.7×10¹⁷ | 0.82 | 2.3×10⁶ | 5.4×10⁴ | 3.7×10¹⁰ | holes, 4.9×10⁵ to 5.4×10⁶ |
| Se-on-Br substitute | Br-poor | 1.07 | Fe-on-Li antisite, 6.8×10²⁰ | 1.01 | 1.4×10³ | 8.9×10⁷ | 6.1×10¹³ | holes, 4.5×10² to 3.3×10³ |
| Zn-on-Li substitute | Br-rich | 0.80 | Li vacancy, 6.7×10¹⁷ | 0.82 | 3.1×10⁶ | 4.1×10⁴ | 2.8×10¹⁰ | electrons, 1.3×10⁴ to 1.2×10⁵ |
| Zn-on-Li substitute | Br-poor | 1.07 | Fe-on-Li antisite, 6.8×10²⁰ | 1.02 | 1.4×10³ | 9.3×10⁷ | 6.3×10¹³ | electrons, 4.1×10⁷ to 3.7×10⁸ |
| Ti-on-Fe substitute | Br-rich | 0.81 | Li vacancy, 8.5×10¹⁷ | 0.87 | 4.0×10⁵ | 3.2×10⁵ | 2.1×10¹¹ | electrons, 9.1×10⁴ to 8.1×10⁵ |
| Ti-on-Fe substitute | Br-poor | 1.07 | Fe-on-Li antisite, 6.8×10²⁰ | 1.02 | 1.3×10³ | 9.9×10⁷ | 6.7×10¹³ | electrons, 5.4×10⁷ to 7.5×10⁸ |
| Nb-on-Sn substitute | Br-rich | 0.82 | Li vacancy, 9.0×10¹⁷ | 0.86 | 5.4×10⁵ | 2.4×10⁵ | 1.6×10¹¹ | electrons, 8.7×10⁴ to 1.6×10⁶ |
| Nb-on-Sn substitute | Br-poor | 1.07 | Fe-on-Li antisite, 6.8×10²⁰ | 1.06 | 2.1×10² | 5.9×10⁸ | 4.0×10¹⁴ | electrons, 7.6×10⁷ to 1.6×10⁹ |
| Sc-on-Sn substitute | Br-rich | 0.72 | Li interstitial, 7.2×10¹⁷ | 0.79 | 7.0×10⁶ | 1.8×10⁴ | 1.2×10¹⁰ | holes, 1.6×10⁶ to 2.4×10⁷ |
| Sc-on-Sn substitute | Br-poor | 1.07 | Fe-on-Li antisite, 6.8×10²⁰ | 0.99 | 3.4×10³ | 3.7×10⁷ | 2.5×10¹³ | holes, 5.8×10² to 7.9×10³ |
| Mg-on-Fe substitute | Br-rich | 0.72 | Li interstitial, 7.2×10¹⁷ | 0.79 | 7.1×10⁶ | 1.8×10⁴ | 1.2×10¹⁰ | holes, 1.6×10⁶ to 2.2×10⁷ |
| Mg-on-Fe substitute | Br-poor | 1.07 | Fe-on-Li antisite, 6.8×10²⁰ | 0.99 | 3.4×10³ | 3.7×10⁷ | 2.5×10¹³ | holes, 4.5×10² to 8.7×10³ |
| H interstitial | Br-rich | 0.79 | Li vacancy, 6.0×10¹⁷ | 0.80 | 6.2×10⁶ | 2.0×10⁴ | 1.4×10¹⁰ | electrons, 6.6×10³ to 2.9×10⁵ |
| H interstitial | Br-poor | 1.07 | Fe-on-Li antisite, 6.8×10²⁰ | 1.02 | 1.4×10³ | 9.3×10⁷ | 6.3×10¹³ | electrons, 4.2×10⁷ to 3.4×10⁸ |

### Limits

Each dopant was tried on one site, from one start for each charge, and all of hydrogen's charges started from its neutral structure. One that would rather sit elsewhere, or pair with a native defect, could compensate itself, and that wasn't tested. The error bars leave out the cell's size and the functional. The levels and the carriers lack the Ti-on-Fe substitute at −1, for which no run reached a usable energy. A missing state could change that dopant's free carriers either way.

